# Simulated properties of Cs5NaSb2O8, polymorph F1 (part 1 of 2)

The nominal charges in Cs5NaSb2O8 are Cs +1, Na +1, Sb +5 and O -2. A structure search gave the polymorphs and their orderings their names. “The learned potential” is the interatomic potential of that search. PET-MAD and PET-OMat are open learned potentials, and are named wherever they're used. Our DFT code, like VASP, is a plane-wave DFT code. These logs supplement a report on the compound, whose other calculations supply the inputs that aren't derived here.

F1-3, one ordering of polymorph F1, as relaxed in r²SCAN+rVV10 with no U, in fractional coordinates:
P-1; a 8.753, b 8.765, c 9.321, α 91.1, β 90.4, γ 90.2
Cs 2i 0.509 0.999 0.750
Cs 2i 0.700 0.701 0.488
Cs 2i 0.299 0.702 0.995
Cs 2i 0.003 0.496 0.250
Cs 2i 0.993 0.997 0.749
Na 2i 0.514 0.506 0.752
Sb 2i 0.757 0.243 0.501
Sb 2i 0.242 0.242 0.001
O 2i 0.325 0.678 0.327
O 2i 0.654 0.653 0.145
O 2i 0.314 0.313 0.182
O 2i 0.663 0.339 0.344
O 2i 0.725 0.970 0.016
O 2i 0.275 0.970 0.510
O 2i 0.970 0.725 0.012
O 2i 0.029 0.725 0.502
Cs has 5 to 9 O at 2.89–3.88 Å (uncounted ones from 3.58); Na has 4 O at 2.25–2.27 Å; Sb has 4 O at 1.89 Å.
By those neighbours, the Cs polyhedra share corners, edges and faces with one another and form a three-dimensional network; no two Na share an anion; no two Sb share an anion. All the bonds between cations and anions together form a three-dimensional network.

F1-4, one ordering of polymorph F1, as relaxed in r²SCAN+rVV10 with no U, in fractional coordinates:
P-1; a 8.741, b 8.757, c 9.340, α 91.0, β 90.2, γ 90.1
Cs 2i 0.509 0.999 0.250
Cs 2i 0.301 0.299 0.010
Cs 2i 0.300 0.702 0.493
Cs 2i 0.998 0.502 0.250
Cs 2i 0.007 0.001 0.751
Na 2i 0.487 0.497 0.749
Sb 2i 0.242 0.242 0.501
Sb 2i 0.242 0.757 0.000
O 2i 0.663 0.341 0.845
O 2i 0.658 0.655 0.648
O 2i 0.677 0.321 0.174
O 2i 0.275 0.970 0.011
O 2i 0.683 0.685 0.321
O 2i 0.275 0.030 0.486
O 2i 0.029 0.725 0.003
O 2i 0.029 0.274 0.491
Cs has 5 to 9 O at 2.88–3.92 Å (uncounted ones from 3.47); Na has 4 O at 2.25–2.26 Å; Sb has 4 O at 1.89 Å.
By those neighbours, the Cs polyhedra share corners, edges and faces with one another and form a three-dimensional network; no two Na share an anion; no two Sb share an anion. All the bonds between cations and anions together form a three-dimensional network.

F1-1, one ordering of polymorph F1, as relaxed in r²SCAN+rVV10 with no U, in fractional coordinates:
P-1; a 8.752, b 8.769, c 9.320, α 91.2, β 90.1, γ 90.1
Cs 2i 0.700 0.202 0.989
Cs 2i 0.701 0.798 0.508
Cs 2i 0.007 0.501 0.750
Cs 2i 0.997 0.001 0.250
Cs 2i 0.510 0.500 0.250
Na 2i 0.486 0.998 0.749
Sb 2i 0.758 0.257 0.499
Sb 2i 0.758 0.743 0.001
O 2i 0.275 0.470 0.013
O 2i 0.275 0.531 0.485
O 2i 0.320 0.182 0.823
O 2i 0.660 0.843 0.848
O 2i 0.316 0.815 0.680
O 2i 0.657 0.155 0.648
O 2i 0.971 0.775 0.994
O 2i 0.970 0.225 0.509
Cs has 5 to 9 O at 2.89–3.92 Å (uncounted ones from 3.48); Na has 4 O at 2.25–2.27 Å; Sb has 4 O at 1.89 Å.
By those neighbours, the Cs polyhedra share corners, edges and faces with one another and form a three-dimensional network; no two Na share an anion; no two Sb share an anion. All the bonds between cations and anions together form a three-dimensional network.

A calculation below may use another cell or other axes, or relax the structure again.

## Elastic constants of Cs5NaSb2O8, polymorph F1

The elastic tensor says how hard the crystal is to deform in each way, and so whether it is mechanically stable, how stiff a polycrystal or a film of it would be, and how fast sound travels in it. It is found here by straining the cell a little, relaxing the atoms and reading the stress.

The values are for this polymorph's structure F1-1.

### The set-up

The calculations are in VASP, with the projector augmented-wave method, plane waves up to 600 eV and r²SCAN+rVV10. The cell has 32 atoms, and its k-mesh is 2×2×2, centred on Γ. There is no spin polarisation or spin–orbit coupling. Every distorted cell keeps that mesh and the same Fourier grids, of which the finer is 240×240×240, so that the errors of the grids cancel between cells. VASP calculates one fixed geometry at a time, which is called a point, and a quasi-Newton optimiser outside it moves the atoms between points, with a first guess at the curvatures that it corrects as it goes. The first point of a run starts from rough orbitals in PBE.

These settings move the minimum a little, so the cell was relaxed again, from where an earlier relaxation had ended, and then the atoms alone. The points' volumes were 714.97, 729.36, 714.98, 714.90, 714.96, 715.02, 715.52, 715.33, 715.08, 715.00, 714.85, 714.85, 714.85, 714.85, 714.85, 714.85, 714.85, 714.85, 714.85, 714.85 and 714.85 Å³. The second is a deliberate change, which tests the stress against the energy. A soft crystal's stress depends strongly on where its atoms sit, so the limit on forces is 3 meV/Å, or 6 after eight points. VASP's input for the last of these points was:

```
ENCUT = 600
PREC = Normal
LASPH = True
GGA_COMPAT = False
LMAXMIX = 6
LREAL = False
ISIF = 2
ALGO = Normal
EDIFF = 1.6e-06
NELM = 100
NELMIN = 14
NBANDS = 159
ISMEAR = 0
SIGMA = 0.03
NGXF = 240
NGYF = 240
NGZF = 240
NGX = 60
NGY = 60
NGZ = 60
AMIX = 0.4
AMIX_MAG = 0.6
BMIX_MAG = 0.3
AMIN = 0.1
METAGGA = R2SCAN
LUSE_VDW = True
IVDW_NL = 2
BPARAM = 11.95
CPARAM = 0.0093
```

At the first point the electrons settled in these cycles, whose columns are the step, the energy in eV, its change, the change of the band energy, the number of evaluations, and the residuals of the orbitals and of the density:

```
DAV:   1    -0.519985937980E+03   -0.51999E+03   -0.12296E+01  4485   0.307E+01    0.805E+00
DAV:   2    -0.519284553125E+03    0.70138E+00   -0.32675E+00  4890   0.259E+01    0.374E+00
DAV:   3    -0.519290185578E+03   -0.56325E-02   -0.48969E-01  5025   0.307E+00    0.228E+00
DAV:   4    -0.519285512541E+03    0.46730E-02   -0.44467E-02  5115   0.213E+00    0.157E+00
DAV:   5    -0.519284276055E+03    0.12365E-02   -0.79637E-03  4470   0.620E-01    0.277E-01
DAV:   6    -0.519284431988E+03   -0.15593E-03   -0.17720E-03  4935   0.261E-01    0.714E-02
DAV:   7    -0.519284475064E+03   -0.43075E-04   -0.18199E-04  5085   0.754E-02    0.310E-02
DAV:   8    -0.519284474594E+03    0.46993E-06   -0.25696E-05  4545   0.352E-02    0.680E-03
DAV:   9    -0.519284471059E+03    0.35346E-05   -0.18473E-06  2460   0.225E-02    0.499E-03
DAV:  10    -0.519284467667E+03    0.33925E-05   -0.28461E-06  2775   0.168E-02    0.224E-03
DAV:  11    -0.519284466216E+03    0.14509E-05   -0.45992E-07  2160   0.111E-02
```

For each point the next listing has VASP's last cycle, its energy in eV and its stress, and then the largest force. The stress is in kbar, in the order xx, yy, zz, xy, yz, zx, and is positive in compression. Below, stresses are multiplied by −0.1, to be in GPa and positive in tension, and are put in the order xx, yy, zz, yz, xz, xy.

```
point 1
DAV:  11    -0.519284466216E+03    0.14509E-05   -0.45992E-07  2160   0.111E-02
   1 F= -.51928447E+03 E0= -.51928447E+03  d E =-.363215E-28
  in kB      -0.65402    -0.49368     0.00852     0.04782     0.06235     0.01769
  largest force 34.5 meV/Å
point 2
DAV:  12    -0.519255964311E+03    0.47675E-06   -0.73193E-07  2130   0.118E-02
   1 F= -.51925596E+03 E0= -.51925596E+03  d E =-.571884E-17
  in kB      -6.94676    -6.87902    -6.50685     0.06638     0.05377     0.02527
  largest force 36.4 meV/Å
point 3
DAV:  11    -0.519286271475E+03    0.14169E-05   -0.10823E-06  2295   0.184E-02
   1 F= -.51928627E+03 E0= -.51928627E+03  d E =-.125298E-23
  in kB      -1.03646    -1.06360    -1.00171     0.02520     0.12246    -0.00064
  largest force 8.1 meV/Å
point 4
DAV:  10    -0.519287562071E+03    0.12944E-05   -0.19888E-06  2430   0.160E-02
   1 F= -.51928756E+03 E0= -.51928756E+03  d E =-.724387E-24
  in kB      -1.20827    -1.51907    -1.92738    -0.07991     0.16859     0.01730
  largest force 50.5 meV/Å
point 5
DAV:  10    -0.519288228305E+03    0.35116E-06   -0.15641E-06  2370   0.170E-02
   1 F= -.51928823E+03 E0= -.51928823E+03  d E =-.309772E-23
  in kB      -1.24851    -1.28937    -1.59994    -0.05191     0.05607     0.02377
  largest force 31.2 meV/Å
point 6
DAV:   7    -0.519288527678E+03   -0.19412E-06   -0.30000E-06  2490   0.180E-02
   1 F= -.51928853E+03 E0= -.51928853E+03  d E =-.520029E-23
  in kB      -1.27695    -1.17864    -1.12240     0.03254    -0.08964    -0.02191
  largest force 20.6 meV/Å
point 7
DAV:  12    -0.519236118553E+03    0.17836E-06   -0.58759E-06  3060   0.268E-02
   1 F= -.51923612E+03 E0= -.51923612E+03  d E =-.655780E-22
  in kB       1.43109     2.42534     5.67105     1.08044    -1.85646    -0.28943
  largest force 462.2 meV/Å
point 8
DAV:  11    -0.519286595655E+03    0.10172E-05   -0.64165E-06  2940   0.191E-02
   1 F= -.51928660E+03 E0= -.51928660E+03  d E =-.357028E-23
  in kB      -0.34395    -0.11051     0.81563     0.11930    -0.25837    -0.02936
  largest force 93.6 meV/Å
point 9
DAV:  12    -0.519288221934E+03   -0.79086E-07   -0.10514E-06  2025   0.178E-02
   1 F= -.51928822E+03 E0= -.51928822E+03  d E =-.232944E-22
  in kB      -0.68692    -0.52749    -0.03399     0.08894    -0.16283    -0.03931
  largest force 53.5 meV/Å
point 10
DAV:  10    -0.519288571263E+03    0.13845E-05   -0.58450E-06  2925   0.194E-02
   1 F= -.51928857E+03 E0= -.51928857E+03  d E =-.557738E-22
  in kB      -0.80567    -0.72907    -0.35743     0.05518    -0.11883    -0.01871
  largest force 37.2 meV/Å
point 11
DAV:  10    -0.519288750815E+03    0.41825E-06   -0.11332E-06  2010   0.117E-02
   1 F= -.51928875E+03 E0= -.51928875E+03  d E =-.144326E-21
  in kB      -0.93978    -0.93746    -0.90343     0.02677     0.01426    -0.00555
  largest force 7.6 meV/Å
point 12
DAV:   5    -0.519288750924E+03    0.35769E-07   -0.89683E-07  1665   0.143E-02
   1 F= -.51928875E+03 E0= -.51928875E+03  d E =-.197447E-21
  in kB      -0.87744    -0.87870    -0.86271     0.02583     0.02332    -0.00197
  largest force 6.6 meV/Å
point 13
DAV:  10    -0.519288683832E+03   -0.46763E-07   -0.81516E-07  2085   0.107E-02
   1 F= -.51928868E+03 E0= -.51928868E+03  d E =-.378963E-21
  in kB      -1.06548    -1.03321    -1.09295     0.02670     0.15992     0.12156
  largest force 15.9 meV/Å
point 14
DAV:   8    -0.519288872776E+03    0.11188E-05   -0.18393E-06  2460   0.130E-02
   1 F= -.51928887E+03 E0= -.51928887E+03  d E =-.363072E-21
  in kB      -1.04078    -1.04252    -1.02846     0.02191     0.11433     0.05538
  largest force 6.8 meV/Å
point 15
DAV:  14    -0.519288006613E+03    0.95402E-07   -0.19752E-06  2190   0.105E-02
   1 F= -.51928801E+03 E0= -.51928801E+03  d E =-.421507E-21
  in kB      -1.01906    -1.27368    -1.13811     0.03072     0.19190     0.01904
  largest force 18.2 meV/Å
point 16
DAV:  14    -0.519288838965E+03   -0.63741E-07   -0.69106E-07  1920   0.166E-02
   1 F= -.51928884E+03 E0= -.51928884E+03  d E =-.386277E-21
  in kB      -0.97753    -1.00326    -0.95297     0.03604     0.14890     0.04969
  largest force 4.6 meV/Å
point 17
DAV:  14    -0.519288899467E+03   -0.42677E-07   -0.44713E-07  1650   0.943E-03
   1 F= -.51928890E+03 E0= -.51928890E+03  d E =-.452383E-21
  in kB      -0.95290    -1.03326    -0.95497     0.04793     0.15950     0.07376
  largest force 7.5 meV/Å
point 18
DAV:  14    -0.519288884178E+03   -0.14115E-07   -0.23017E-07  1680   0.758E-03
   1 F= -.51928888E+03 E0= -.51928888E+03  d E =-.649903E-21
  in kB      -0.99190    -0.99829    -0.95400     0.05662     0.20596     0.08090
  largest force 3.4 meV/Å
point 19
DAV:  14    -0.519288901784E+03   -0.42681E-07   -0.37102E-07  1680   0.100E-02
   1 F= -.51928890E+03 E0= -.51928890E+03  d E =-.573022E-21
  in kB      -0.95623    -1.00348    -0.92908     0.05486     0.18335     0.08415
  largest force 6.8 meV/Å
point 20
DAV:  14    -0.519288911110E+03   -0.20649E-07   -0.15770E-07  1665   0.639E-03
   1 F= -.51928891E+03 E0= -.51928891E+03  d E =-.554823E-21
  in kB      -0.96482    -0.98639    -0.94422     0.06255     0.21577     0.08902
  largest force 4.4 meV/Å
point 21
DAV:  14    -0.519288911213E+03   -0.41437E-08   -0.39891E-08  1575   0.368E-03
   1 F= -.51928891E+03 E0= -.51928891E+03  d E =-.565291E-21
  in kB      -0.97326    -0.99515    -0.95279     0.06231     0.21564     0.08914
  largest force 3.7 meV/Å
```

The last point's cell, and its atoms' positions in Å and forces in eV/Å, follow. The atoms are in the order 16 O, 2 Na, 4 Sb and 10 Cs.

```
  volume of cell :      714.85
      direct lattice vectors                 reciprocal lattice vectors
     8.740717982  0.009827977  0.007613522     0.114406076  0.000324208  0.000731608
    -0.024989439  8.744862461  0.032517953    -0.000130045  0.114346185  0.001694022
    -0.059408983 -0.138609737  9.351570627    -0.000092691 -0.000397877  0.106927423

 POSITION                                       TOTAL-FORCE (eV/Angst)
 -----------------------------------------------------------------------------------
      2.82542      5.84893      3.12434         0.000508      0.001082      0.000045
      5.75629      5.75929      1.46535        -0.000365      0.002730     -0.002418
      2.78508      2.77641      1.64733        -0.001402      0.000662     -0.001477
      5.80471      2.88129      3.18559         0.000345      0.000636      0.000032
      2.85161      5.73479      6.20611        -0.000345     -0.000636     -0.000032
      5.87124      5.83968      7.74437         0.001402     -0.000662      0.001477
      2.90003      2.85679      7.92635         0.000365     -0.002730      0.002418
      5.83089      2.76715      6.26736        -0.000508     -0.001082     -0.000045
      6.31735      8.49934      0.12412        -0.000270     -0.000031     -0.001714
      2.34594      8.42632      4.75800        -0.000308     -0.000032      0.000140
      6.31038      0.18976      4.63370         0.000308      0.000032     -0.000140
      2.33897      0.11674      9.26758         0.000270      0.000031      0.001714
      8.47382      6.35389      0.09697        -0.001412      0.000293      0.000801
      0.20057      6.27418      4.70221        -0.000185     -0.000193      0.000108
      8.45575      2.34190      4.68949         0.000185      0.000193     -0.000108
      0.18250      2.26220      9.29473         0.001412     -0.000293     -0.000801
      4.37468      4.30289      7.04340         0.000038     -0.000026     -0.000916
      4.28164      4.31319      2.34831        -0.000038      0.000026      0.000916
      6.59058      2.05514      4.69110        -0.001005     -0.000803     -0.002717
      2.10606      2.11698      0.01182         0.001511      0.000539     -0.000977
      6.55026      6.49910      9.37988        -0.001511     -0.000539      0.000977
      2.06574      6.56094      4.70061         0.001005      0.000803      0.002717
      4.34531      8.63874      7.04949        -0.000307      0.001127      0.000125
      6.06732      6.05853      4.64145        -0.000112     -0.000056     -0.000115
      2.54427      5.99077      9.35443         0.000183     -0.000055      0.000052
      6.11205      2.62532      0.03727        -0.000183      0.000055     -0.000052
      2.58900      2.55755      4.75025         0.000112      0.000056      0.000115
     -0.01582      4.31645      2.35399        -0.000347      0.000431      0.000268
      8.63699      8.63316      7.04846         0.000043      0.000514     -0.000266
      4.31101     -0.02266      2.34222         0.000307     -0.001127     -0.000125
      0.01933     -0.01708      2.34324        -0.000043     -0.000514      0.000266
      8.67214      4.29963      7.03771         0.000347     -0.000431     -0.000268
 -----------------------------------------------------------------------------------
    total drift:                                0.000000      0.000000     -0.000000
```

This is the unstrained structure of polymorph F1. Reduced by its symmetry, with the conventional cell in Å and degrees and one atom of each site, it is:

```
P-1; a 8.741, b 8.745, c 9.353, α 90.6, β 90.3, γ 90.1
Cs 2i 0.505 0.999 0.750
Cs 2i 0.699 0.700 0.493
Cs 2i 0.300 0.701 0.998
Cs 2i 0.001 0.498 0.250
Cs 2i 0.996 0.998 0.749
Na 2i 0.507 0.503 0.751
Sb 2i 0.758 0.242 0.500
Sb 2i 0.242 0.242 0.000
O 2i 0.327 0.674 0.331
O 2i 0.661 0.660 0.154
O 2i 0.321 0.320 0.175
O 2i 0.667 0.334 0.339
O 2i 0.726 0.971 0.009
O 2i 0.275 0.971 0.505
O 2i 0.972 0.726 0.007
O 2i 0.028 0.725 0.500
Cs has 4 or 8 O at 2.88–3.43 Å; Na has 4 O at 2.25–2.26 Å; Sb has 4 O at 1.89 Å.
```

Tensors and directions refer to the frame that has x along a. In it the conventional cell's vectors, in Å, are:

```
a = 8.7407 0.0098 0.0076
b = -0.0250 8.7449 0.0325
c = -0.0594 -0.1386 9.3516
```

### The strained cells

Hooke's law in Voigt's notation is σ = C ε, where the indices 1 to 6 stand for xx, yy, zz, yz, xz and xy, and a shear is the engineering strain, twice the tensor's entry. The symmetry of this cell leaves 21 independent constants. Each strain gives six stresses, and 6 strains fix them all. Each is taken with both signs, and half the difference of the two stresses is used, which cancels the stress at rest and the term of second order. In each run the first point has the atoms carried along by the strain, and the later ones relax them at a fixed cell. The last geometry is calculated again, from its own orbitals, since the stress settles later than the energy. The forces' change between such repeats is their noise, and can take them a little over the limit.

Strain 1 is ε₁ = 1%.

```
point 1
DAV:  11    -0.519260556119E+03    0.99533E-06   -0.57247E-07  2250   0.148E-02
   1 F= -.51926056E+03 E0= -.51926056E+03  d E =-.337515E-32
  in kB     -13.57275    -3.46042    -4.74226     0.05154     0.35260     0.06160
  largest force 435.5 meV/Å
point 2
DAV:  10    -0.519278736178E+03   -0.51280E-06   -0.12206E-05  3615   0.174E-02
   1 F= -.51927874E+03 E0= -.51927874E+03  d E =-.160673E-23
  in kB      -5.67644    -3.14372    -3.71494     0.09989     0.25051     0.20592
  largest force 18.8 meV/Å
point 3
DAV:  10    -0.519278620923E+03    0.10462E-05   -0.20592E-06  2250   0.123E-02
   1 F= -.51927862E+03 E0= -.51927862E+03  d E =-.519224E-22
  in kB      -5.41401    -3.08268    -3.55083     0.08251     0.31307     0.07138
  largest force 10.2 meV/Å
point 4
DAV:  10    -0.519278858398E+03    0.32935E-06   -0.93081E-07  2055   0.136E-02
   1 F= -.51927886E+03 E0= -.51927886E+03  d E =-.131741E-21
  in kB      -5.51969    -3.09716    -3.56535     0.09609     0.26948     0.16410
  largest force 6.6 meV/Å
point 5
DAV:  14    -0.519278759085E+03    0.22737E-07   -0.28216E-07  1650   0.801E-03
   1 F= -.51927876E+03 E0= -.51927876E+03  d E =-.218268E-21
  in kB      -5.48232    -3.05778    -3.48727     0.09231     0.29487     0.09141
  largest force 13.7 meV/Å
point 6
DAV:  14    -0.519278861854E+03   -0.24826E-07   -0.27820E-07  1680   0.876E-03
   1 F= -.51927886E+03 E0= -.51927886E+03  d E =-.424603E-21
  in kB      -5.54386    -3.09418    -3.56836     0.09799     0.27973     0.13697
  largest force 1.5 meV/Å
point 7
DAV:  14    -0.519278827670E+03   -0.16229E-07   -0.20079E-07  1650   0.841E-03
   1 F= -.51927883E+03 E0= -.51927883E+03  d E =-.701788E-21
  in kB      -5.58055    -3.10366    -3.57826     0.09612     0.28943     0.12165
  largest force 7.6 meV/Å
point 8
DAV:  14    -0.519278858503E+03   -0.15250E-07   -0.13160E-07  1680   0.687E-03
   1 F= -.51927886E+03 E0= -.51927886E+03  d E =-.137983E-20
  in kB      -5.57704    -3.10569    -3.58544     0.09774     0.28908     0.13784
  largest force 1.1 meV/Å
point 9
DAV:  14    -0.519278858574E+03   -0.11471E-07   -0.73599E-08  1605   0.425E-03
   1 F= -.51927886E+03 E0= -.51927886E+03  d E =-.237675E-20
  in kB      -5.57246    -3.10110    -3.57966     0.09756     0.28924     0.13822
  largest force 5.3 meV/Å
```

The last point's cell, positions and forces are:

```
  volume of cell :      721.99
      direct lattice vectors                 reciprocal lattice vectors
     8.828125200  0.009828000  0.007613500     0.113273342  0.000324207  0.000731609
    -0.025239300  8.744862500  0.032518000    -0.000128758  0.114346185  0.001694022
    -0.060003100 -0.138609700  9.351570600    -0.000091773 -0.000397877  0.106927423

 POSITION                                       TOTAL-FORCE (eV/Angst)
 -----------------------------------------------------------------------------------
      2.85451      5.84415      3.12762         0.000130      0.000260      0.000122
      5.81188      5.76633      1.47005        -0.000560     -0.000072     -0.000047
      2.81526      2.78579      1.64384        -0.000396      0.000413     -0.000157
      5.86648      2.88258      3.18169        -0.000460     -0.000111     -0.000262
      2.87640      5.73350      6.21001         0.000460      0.000111      0.000262
      5.92762      5.83029      7.74786         0.000396     -0.000413      0.000157
      2.93100      2.84975      7.92165         0.000560      0.000072      0.000047
      5.88837      2.77193      6.26408        -0.000130     -0.000260     -0.000122
      6.37907      8.50047      0.11755        -0.000235      0.000177     -0.000469
      2.37218      8.42600      4.75696         0.000193      0.000004     -0.000009
      6.37070      0.19008      4.63474        -0.000193     -0.000004      0.000009
      2.36381      0.11561      9.27415         0.000235     -0.000177      0.000469
      8.53331      6.35160      0.09859         0.000052     -0.000135     -0.000112
      0.22563      6.27379      4.70205         0.000071     -0.000138      0.000292
      8.51725      2.34229      4.68966        -0.000071      0.000138     -0.000292
      0.20957      2.26448      9.29311        -0.000052      0.000135      0.000112
      4.41402      4.30055      7.04117         0.000240      0.000002      0.000025
      4.32887      4.31553      2.35054        -0.000240     -0.000002     -0.000025
      6.64997      2.05642      4.68952        -0.002573     -0.000760      0.000163
      2.13537      2.11765      0.01137         0.001719      0.002031      0.004598
      6.60751      6.49843      9.38033        -0.001719     -0.002031     -0.004598
      2.09291      6.55966      4.70218         0.002573      0.000760     -0.000163
      4.38571      8.63985      7.04992         0.000088      0.000271     -0.000009
      6.15299      6.05841      4.64342         0.000261     -0.000138     -0.000019
      2.54456      5.98807      9.35733         0.000062     -0.000154     -0.000223
      6.19833      2.62801      0.03437        -0.000062      0.000154      0.000223
      2.58990      2.55767      4.74828        -0.000261      0.000138      0.000019
     -0.01140      4.31557      2.35432         0.000238      0.000110     -0.000028
      8.72530      8.63515      7.04911        -0.000269      0.000344      0.000000
      4.35717     -0.02376      2.34179        -0.000088     -0.000271      0.000009
      0.01758     -0.01907      2.34259         0.000269     -0.000344     -0.000000
      8.75428      4.30051      7.03738        -0.000238     -0.000110      0.000028
 -----------------------------------------------------------------------------------
    total drift:                               -0.000000      0.000000     -0.000000
```

Strain 1 reversed is ε₁ = −1%.

```
point 1
DAV:  11    -0.519258718499E+03    0.13738E-05   -0.39704E-07  2280   0.118E-02
   1 F= -.51925872E+03 E0= -.51925872E+03  d E =-.163063E-15
  in kB      12.83456     1.63309     3.06346     0.07839     0.06603     0.13835
  largest force 480.2 meV/Å
point 2
DAV:  10    -0.519277521547E+03   -0.65410E-06   -0.47560E-06  2940   0.141E-02
   1 F= -.51927752E+03 E0= -.51927752E+03  d E =-.560217E-12
  in kB       4.82865     1.17023     1.94974     0.05830     0.15597     0.14214
  largest force 56.4 meV/Å
point 3
DAV:  10    -0.519277535813E+03   -0.77453E-07   -0.70259E-06  3120   0.176E-02
   1 F= -.51927754E+03 E0= -.51927754E+03  d E =-.110645E-30
  in kB       4.10711     1.17440     1.85498     0.05016     0.19452     0.09918
  largest force 9.5 meV/Å
point 4
DAV:  18    -0.519277777362E+03   -0.11945E-06   -0.10345E-06  1680   0.172E-02
   1 F= -.51927778E+03 E0= -.51927778E+03  d E =-.337090E-27
  in kB       4.03757     1.16461     1.82137     0.07944     0.17463     0.16242
  largest force 17.1 meV/Å
point 5
DAV:  14    -0.519241554655E+03    0.20042E-07   -0.80544E-07  2010   0.117E-02
   1 F= -.51924155E+03 E0= -.51924155E+03  d E =-.755455E-23
  in kB       3.30814     0.27766     0.80240     0.16424    -0.15822     1.10862
  largest force 113.3 meV/Å
point 6
DAV:  14    -0.519277204391E+03    0.12860E-05   -0.10841E-05  3855   0.189E-02
   1 F= -.51927720E+03 E0= -.51927720E+03  d E =-.401753E-25
  in kB       4.26712     1.27134     1.96993     0.09373     0.17525     0.28193
  largest force 11.0 meV/Å
point 7
DAV:  15    -0.519277734998E+03   -0.13873E-05   -0.86942E-07  1650   0.142E-02
   1 F= -.51927773E+03 E0= -.51927773E+03  d E =-.197935E-24
  in kB       4.19892     1.34442     1.95381     0.05601     0.13770     0.18272
  largest force 20.3 meV/Å
point 8
DAV:  14    -0.519277731548E+03   -0.22203E-07   -0.22132E-07  1680   0.781E-03
   1 F= -.51927773E+03 E0= -.51927773E+03  d E =-.316110E-24
  in kB       4.22869     1.20439     1.88424     0.05726     0.13620     0.17670
  largest force 10.3 meV/Å
point 9
DAV:  14    -0.519277777483E+03   -0.12187E-07   -0.25566E-07  1680   0.864E-03
   1 F= -.51927778E+03 E0= -.51927778E+03  d E =-.482886E-24
  in kB       4.08331     1.20710     1.85981     0.06490     0.14237     0.19517
  largest force 8.1 meV/Å
point 10
DAV:  14    -0.519277796740E+03   -0.10580E-06   -0.24173E-07  1680   0.885E-03
   1 F= -.51927780E+03 E0= -.51927780E+03  d E =-.471669E-24
  in kB       4.10069     1.20879     1.85972     0.06787     0.14096     0.19985
  largest force 4.4 meV/Å
point 11
DAV:  14    -0.519277796748E+03   -0.65120E-09   -0.23808E-08  1575   0.287E-03
   1 F= -.51927780E+03 E0= -.51927780E+03  d E =-.493457E-24
  in kB       4.10645     1.21285     1.86425     0.06757     0.13969     0.20100
  largest force 2.8 meV/Å
```

The last point's cell, positions and forces are:

```
  volume of cell :      707.70
      direct lattice vectors                 reciprocal lattice vectors
     8.653310800  0.009828000  0.007613500     0.115561693  0.000324207  0.000731608
    -0.024739500  8.744862500  0.032518000    -0.000131359  0.114346185  0.001694022
    -0.058814900 -0.138609700  9.351570600    -0.000093627 -0.000397877  0.106927423

 POSITION                                       TOTAL-FORCE (eV/Angst)
 -----------------------------------------------------------------------------------
      2.79535      5.86001      3.12069        -0.000494     -0.000295      0.000095
      5.69782      5.76298      1.46730         0.000983     -0.000545     -0.000367
      2.75483      2.77619      1.64539         0.002211     -0.001705     -0.000015
      5.74200      2.88306      3.19009        -0.000204     -0.000856      0.000517
      2.82776      5.73302      6.20162         0.000204      0.000856     -0.000517
      5.81492      5.83989      7.74631        -0.002211      0.001705      0.000015
      2.87194      2.85311      7.92440        -0.000983      0.000545      0.000367
      5.77441      2.75607      6.27101         0.000494      0.000295     -0.000095
      6.25566      8.49953      0.12288         0.000194      0.000218      0.000927
      2.31883      8.42782      4.76406         0.000268     -0.000063     -0.000544
      6.25093      0.18826      4.62764        -0.000268      0.000063      0.000544
      2.31410      0.11655      9.26882        -0.000194     -0.000218     -0.000927
      8.41290      6.35584      0.09941        -0.002017     -0.000289     -0.000800
      0.17581      6.27421      4.70452         0.001992      0.000313      0.000230
      8.39395      2.34187      4.68718        -0.001992     -0.000313     -0.000230
      0.15686      2.26024      9.29229         0.002017      0.000289      0.000800
      4.33629      4.29986      7.04173         0.001010      0.000525     -0.000467
      4.23347      4.31622      2.34997        -0.001010     -0.000525      0.000467
      6.53116      2.05261      4.69044         0.001552     -0.000454      0.001562
      2.07788      2.11566      0.01048        -0.001618      0.000855     -0.000430
      6.49188      6.50042      9.38122         0.001618     -0.000855      0.000430
      2.03860      6.56347      4.70127        -0.001552      0.000454     -0.001562
      4.30453      8.64070      7.04974         0.000104     -0.001228     -0.000190
      5.98238      6.05906      4.64167         0.000526     -0.000228      0.000708
      2.54429      5.99162      9.35042        -0.000141     -0.000476     -0.000644
      6.02546      2.62447      0.04128         0.000141      0.000476      0.000644
      2.58737      2.55702      4.75003        -0.000526      0.000228     -0.000708
     -0.01905      4.31792      2.35404        -0.000421     -0.000039      0.000031
      8.54812      8.63443      7.04909        -0.000160     -0.000251     -0.000139
      4.26523     -0.02462      2.34196        -0.000104      0.001228      0.000190
      0.02163     -0.01835      2.34262         0.000160      0.000251      0.000139
      8.58880      4.29816      7.03766         0.000421      0.000039     -0.000031
 -----------------------------------------------------------------------------------
    total drift:                               -0.000000      0.000000     -0.000000
```

Strain 2 is ε₂ = 1%.

```
point 1
DAV:  11    -0.519260347404E+03    0.11650E-05   -0.51202E-07  2175   0.133E-02
   1 F= -.51926035E+03 E0= -.51926035E+03  d E =-.184012E-19
  in kB      -3.45073   -13.59175    -4.76903     0.07138     0.14740     0.15759
  largest force 434.6 meV/Å
point 2
DAV:  10    -0.519278386699E+03   -0.17296E-06   -0.70571E-06  3285   0.188E-02
   1 F= -.51927839E+03 E0= -.51927839E+03  d E =-.126748E-27
  in kB      -3.07691    -5.73991    -3.71602     0.10506     0.22538     0.21417
  largest force 16.4 meV/Å
point 3
DAV:  10    -0.519278321908E+03   -0.30305E-06   -0.35614E-06  2700   0.161E-02
   1 F= -.51927832E+03 E0= -.51927832E+03  d E =-.169951E-22
  in kB      -3.05114    -5.50681    -3.59403     0.07173     0.18891     0.13508
  largest force 8.2 meV/Å
point 4
DAV:  10    -0.519278468141E+03   -0.30348E-07   -0.69876E-07  1980   0.108E-02
   1 F= -.51927847E+03 E0= -.51927847E+03  d E =-.562475E-21
  in kB      -3.03901    -5.57260    -3.58441     0.09332     0.18799     0.20365
  largest force 5.0 meV/Å
point 5
DAV:  14    -0.519278471055E+03   -0.18961E-07   -0.23908E-07  1680   0.858E-03
   1 F= -.51927847E+03 E0= -.51927847E+03  d E =-.165355E-20
  in kB      -3.06788    -5.61437    -3.61162     0.09857     0.18511     0.19488
  largest force 5.7 meV/Å
point 6
DAV:  14    -0.519278471727E+03   -0.10579E-07   -0.19123E-07  1680   0.725E-03
   1 F= -.51927847E+03 E0= -.51927847E+03  d E =-.278301E-20
  in kB      -3.04728    -5.60162    -3.59553     0.09273     0.18890     0.19076
  largest force 5.0 meV/Å
point 7
DAV:  14    -0.519278473637E+03   -0.75488E-08   -0.47270E-07  1680   0.110E-02
   1 F= -.51927847E+03 E0= -.51927847E+03  d E =-.457925E-20
  in kB      -3.06495    -5.61247    -3.61189     0.09740     0.18023     0.22049
  largest force 4.8 meV/Å
point 8
DAV:  14    -0.519278473250E+03   -0.36751E-07   -0.38161E-07  1665   0.928E-03
   1 F= -.51927847E+03 E0= -.51927847E+03  d E =-.399030E-23
  in kB      -3.07410    -5.62590    -3.61722     0.09013     0.18359     0.18706
  largest force 6.8 meV/Å
point 9
DAV:  14    -0.519278453950E+03   -0.76769E-07   -0.32299E-07  1680   0.914E-03
   1 F= -.51927845E+03 E0= -.51927845E+03  d E =-.756709E-23
  in kB      -3.06095    -5.61941    -3.60801     0.10161     0.19791     0.19616
  largest force 4.9 meV/Å
point 10
DAV:  14    -0.519278454055E+03   -0.88439E-08   -0.46989E-08  1620   0.441E-03
   1 F= -.51927845E+03 E0= -.51927845E+03  d E =-.123083E-22
  in kB      -3.05876    -5.61881    -3.60520     0.10208     0.19995     0.19746
  largest force 2.2 meV/Å
```

The last point's cell, positions and forces are:

```
  volume of cell :      721.99
      direct lattice vectors                 reciprocal lattice vectors
     8.740718000  0.009926300  0.007613500     0.114406076  0.000320997  0.000731609
    -0.024989400  8.832311100  0.032518000    -0.000130046  0.113214045  0.001694022
    -0.059409000 -0.139995800  9.351570600    -0.000092691 -0.000393938  0.106927423

 POSITION                                       TOTAL-FORCE (eV/Angst)
 -----------------------------------------------------------------------------------
      2.82527      5.91434      3.11806        -0.000042      0.000573      0.000159
      5.75479      5.81735      1.46261         0.000109      0.000148      0.000648
      2.79149      2.80464      1.65025        -0.000925      0.001158     -0.001300
      5.80034      2.91647      3.19203        -0.000454      0.000356      0.000491
      2.85598      5.78577      6.19967         0.000454     -0.000356     -0.000491
      5.86483      5.89760      7.74145         0.000925     -0.001158      0.001300
      2.90153      2.88489      7.92909        -0.000109     -0.000148     -0.000648
      5.83105      2.78790      6.27364         0.000042     -0.000573     -0.000159
      6.31601      8.56041      0.12145        -0.000458     -0.000428      0.000334
      2.34787      8.48681      4.76172        -0.000480     -0.000501      0.000476
      6.30845      0.21543      4.62998         0.000480      0.000501     -0.000476
      2.34031      0.14183      9.27025         0.000458      0.000428     -0.000334
      8.47252      6.41403      0.09254         0.000187      0.000628      0.000695
      0.20079      6.33549      4.70369         0.000312     -0.001154      0.000119
      8.45553      2.36675      4.68801        -0.000312      0.001154     -0.000119
      0.18380      2.28821      9.29917        -0.000187     -0.000628     -0.000695
      4.37501      4.34020      7.04170        -0.000569      0.001499     -0.000690
      4.28131      4.36204      2.35000         0.000569     -0.001499      0.000690
      6.58916      2.08248      4.69258        -0.001511     -0.001193     -0.000971
      2.10835      2.14556      0.01540        -0.000518      0.000016     -0.001962
      6.54796      6.55668      9.37630         0.000518     -0.000016      0.001962
      2.06716      6.61976      4.69912         0.001511      0.001193      0.000971
      4.34689      8.72589      7.04971         0.000499     -0.000555      0.000054
      6.06669      6.14440      4.64202         0.000086      0.000059     -0.000752
      2.54534      6.07501      9.34939         0.000328      0.000197     -0.000414
      6.11098      2.62723      0.04231        -0.000328     -0.000197      0.000414
      2.58963      2.55784      4.74968        -0.000086     -0.000059      0.000752
     -0.01735      4.36270      2.35421         0.000631     -0.000364      0.000036
      8.63966      8.72259      7.04891        -0.000359     -0.000297     -0.000232
      4.30943     -0.02365      2.34199        -0.000499      0.000555     -0.000054
      0.01666     -0.02035      2.34280         0.000359      0.000297      0.000232
      8.67367      4.33954      7.03749        -0.000631      0.000364     -0.000036
 -----------------------------------------------------------------------------------
    total drift:                                0.000000     -0.000000      0.000000
```

Strain 2 reversed is ε₂ = −1%.

```
point 1
DAV:  11    -0.519258747620E+03    0.30057E-06   -0.55868E-07  2310   0.124E-02
   1 F= -.51925875E+03 E0= -.51925875E+03  d E =-.163837E-20
  in kB       1.61907    12.78984     3.04288     0.05775     0.31577     0.01536
  largest force 479.9 meV/Å
point 2
DAV:  10    -0.519277598027E+03   -0.50361E-06   -0.45704E-06  2925   0.142E-02
   1 F= -.51927760E+03 E0= -.51927760E+03  d E =-.108796E-30
  in kB       1.22005     4.79426     1.96695     0.05228     0.20130     0.08765
  largest force 54.7 meV/Å
point 3
DAV:  11    -0.519277360578E+03   -0.19186E-06   -0.58795E-07  2070   0.102E-02
   1 F= -.51927736E+03 E0= -.51927736E+03  d E =-.923245E-27
  in kB       1.18638     3.93056     1.83161     0.06120     0.36608    -0.01685
  largest force 15.5 meV/Å
point 4
DAV:  11    -0.519277981622E+03    0.22867E-06   -0.72539E-07  2070   0.133E-02
   1 F= -.51927798E+03 E0= -.51927798E+03  d E =-.216042E-25
  in kB       1.24532     4.02443     1.87724     0.06305     0.26797     0.05479
  largest force 8.0 meV/Å
point 5
DAV:  14    -0.519277992033E+03   -0.26317E-07   -0.32028E-07  1680   0.951E-03
   1 F= -.51927799E+03 E0= -.51927799E+03  d E =-.211028E-24
  in kB       1.23521     4.01767     1.89483     0.06606     0.35136     0.04247
  largest force 13.2 meV/Å
point 6
DAV:  14    -0.519278028873E+03    0.82255E-08   -0.22717E-07  1650   0.864E-03
   1 F= -.51927803E+03 E0= -.51927803E+03  d E =-.324517E-24
  in kB       1.23302     4.08594     1.89603     0.05995     0.33682     0.03863
  largest force 6.2 meV/Å
point 7
DAV:  14    -0.519278041623E+03   -0.50884E-07   -0.38849E-07  1680   0.104E-02
   1 F= -.51927804E+03 E0= -.51927804E+03  d E =-.444251E-24
  in kB       1.23447     4.09032     1.88702     0.06359     0.37482     0.03258
  largest force 8.6 meV/Å
point 8
DAV:  14    -0.519278038156E+03   -0.29777E-07   -0.97877E-08  1665   0.552E-03
   1 F= -.51927804E+03 E0= -.51927804E+03  d E =-.537932E-24
  in kB       1.25652     4.07961     1.91149     0.05484     0.38715     0.00146
  largest force 3.2 meV/Å
point 9
DAV:  14    -0.519278053515E+03   -0.75983E-07   -0.18415E-06  2025   0.920E-03
   1 F= -.51927805E+03 E0= -.51927805E+03  d E =-.549354E-24
  in kB       1.28400     4.09707     1.94433     0.05970     0.42686    -0.00460
  largest force 5.4 meV/Å
point 10
DAV:  14    -0.519278053546E+03    0.84037E-09   -0.29780E-08  1650   0.297E-03
   1 F= -.51927805E+03 E0= -.51927805E+03  d E =-.570556E-24
  in kB       1.24470     4.05631     1.90310     0.06043     0.42196    -0.00268
  largest force 2.6 meV/Å
```

The last point's cell, positions and forces are:

```
  volume of cell :      707.70
      direct lattice vectors                 reciprocal lattice vectors
     8.740718000  0.009729700  0.007613500     0.114406076  0.000327482  0.000731609
    -0.024989400  8.657413900  0.032518000    -0.000130045  0.115501197  0.001694022
    -0.059409000 -0.137223600  9.351570600    -0.000092691 -0.000401896  0.106927423

 POSITION                                       TOTAL-FORCE (eV/Angst)
 -----------------------------------------------------------------------------------
      2.83054      5.77839      3.13882         0.000911      0.000913      0.001605
      5.75475      5.71186      1.47204        -0.000165      0.000569      0.000570
      2.78090      2.75510      1.64158         0.000756      0.000196     -0.001058
      5.81747      2.84051      3.17056         0.001375     -0.000471     -0.000423
      2.83885      5.68941      6.22114        -0.001375      0.000471      0.000423
      5.87542      5.77482      7.75012        -0.000756     -0.000196      0.001058
      2.90157      2.81806      7.91966         0.000165     -0.000569     -0.000570
      5.82578      2.75153      6.25288        -0.000911     -0.000913     -0.001605
      6.31982      8.43982      0.11701         0.000160     -0.000559     -0.000300
      2.34481      8.36660      4.75063         0.000052     -0.000700      0.001325
      6.31150      0.16332      4.64107        -0.000052      0.000700     -0.001325
      2.33650      0.09010      9.27470        -0.000160      0.000559      0.000300
      8.47332      6.29200      0.10245        -0.000288     -0.000117      0.000064
      0.19931      6.21494      4.69805         0.000150      0.000253     -0.000593
      8.45701      2.31498      4.69366        -0.000150     -0.000253      0.000593
      0.18300      2.23792      9.28925         0.000288      0.000117     -0.000064
      4.36792      4.26604      7.04090         0.001045     -0.001399     -0.000744
      4.28840      4.26388      2.35081        -0.001045      0.001399      0.000744
      6.59288      2.02674      4.68738        -0.001371     -0.000271     -0.002145
      2.04562      1.95043      9.36071         0.001293      0.000053     -0.001179
      6.61070      6.57949      0.03099        -0.001293     -0.000053      0.001179
      2.06344      6.50318      4.70432         0.001371      0.000271      0.002145
      4.33993      8.55505      7.05008        -0.000848      0.000275     -0.000061
      6.06790      5.97310      4.64518         0.000140      0.000043     -0.000139
      2.54338      5.90397      9.36448         0.000007     -0.000113      0.000509
      6.11294      2.62595      0.02722        -0.000007      0.000113     -0.000509
      2.58842      2.55682      4.74652        -0.000140     -0.000043      0.000139
     -0.01579      4.27005      2.35431        -0.000162     -0.000177     -0.000029
      8.63675      8.54549      7.04906        -0.000218     -0.000395     -0.000187
      4.31639     -0.02513      2.34162         0.000848     -0.000275      0.000061
      0.01957     -0.01557      2.34264         0.000218      0.000395      0.000187
      8.67211      4.25987      7.03739         0.000162      0.000177      0.000029
 -----------------------------------------------------------------------------------
    total drift:                                0.000000      0.000000     -0.000000
```

Strain 3 is ε₃ = 1%.

```
point 1
DAV:  11    -0.519263457823E+03    0.71819E-06   -0.39657E-07  2280   0.113E-02
   1 F= -.51926346E+03 E0= -.51926346E+03  d E =-.103134E-22
  in kB      -4.72788    -4.76612   -12.41100     0.07741     0.17582     0.06752
  largest force 344.8 meV/Å
point 2
DAV:  10    -0.519278327407E+03    0.63218E-06   -0.78011E-07  2115   0.114E-02
   1 F= -.51927833E+03 E0= -.51927833E+03  d E =-.129370E-22
  in kB      -3.67730    -3.74853    -5.93726     0.07014     0.28721     0.20120
  largest force 17.8 meV/Å
point 3
DAV:  10    -0.519278250658E+03    0.31120E-06   -0.17414E-06  2265   0.110E-02
   1 F= -.51927825E+03 E0= -.51927825E+03  d E =-.253705E-22
  in kB      -3.58584    -3.63934    -5.65038     0.08636     0.38207     0.15551
  largest force 8.6 meV/Å
point 4
DAV:  10    -0.519278437523E+03    0.67983E-07   -0.14003E-06  2205   0.105E-02
   1 F= -.51927844E+03 E0= -.51927844E+03  d E =-.403294E-22
  in kB      -3.56226    -3.65055    -5.71822     0.08653     0.33436     0.19910
  largest force 3.9 meV/Å
point 5
DAV:  14    -0.519278445634E+03   -0.25630E-07   -0.31111E-07  1680   0.927E-03
   1 F= -.51927845E+03 E0= -.51927845E+03  d E =-.542321E-22
  in kB      -3.59897    -3.66959    -5.74390     0.08339     0.36369     0.20602
  largest force 2.9 meV/Å
point 6
DAV:  14    -0.519278446223E+03   -0.24618E-07   -0.14567E-07  1680   0.763E-03
   1 F= -.51927845E+03 E0= -.51927845E+03  d E =-.642130E-22
  in kB      -3.60131    -3.68547    -5.75251     0.10192     0.40054     0.22642
  largest force 4.1 meV/Å
point 7
DAV:  14    -0.519278458732E+03   -0.36918E-07   -0.32322E-07  1680   0.847E-03
   1 F= -.51927846E+03 E0= -.51927846E+03  d E =-.790683E-22
  in kB      -3.60163    -3.68276    -5.75175     0.09776     0.37504     0.21696
  largest force 5.9 meV/Å
point 8
DAV:  14    -0.519278451394E+03   -0.24345E-07   -0.18764E-07  1680   0.775E-03
   1 F= -.51927845E+03 E0= -.51927845E+03  d E =-.983442E-22
  in kB      -3.60926    -3.67850    -5.75190     0.09647     0.40162     0.23871
  largest force 3.4 meV/Å
point 9
DAV:  14    -0.519278460217E+03   -0.19088E-07   -0.26820E-07  1665   0.923E-03
   1 F= -.51927846E+03 E0= -.51927846E+03  d E =-.100466E-21
  in kB      -3.59117    -3.66710    -5.73365     0.09932     0.41211     0.23702
  largest force 5.5 meV/Å
point 10
DAV:  14    -0.519278460309E+03   -0.66357E-08   -0.49059E-08  1590   0.422E-03
   1 F= -.51927846E+03 E0= -.51927846E+03  d E =-.108192E-21
  in kB      -3.58826    -3.66428    -5.72995     0.09935     0.41205     0.23716
  largest force 3.2 meV/Å
```

The last point's cell, positions and forces are:

```
  volume of cell :      721.99
      direct lattice vectors                 reciprocal lattice vectors
     8.740718000  0.009828000  0.007689600     0.114406076  0.000324207  0.000724365
    -0.024989400  8.744862500  0.032843200    -0.000130046  0.114346185  0.001677249
    -0.059409000 -0.138609700  9.445086300    -0.000092690 -0.000397878  0.105868736

 POSITION                                       TOTAL-FORCE (eV/Angst)
 -----------------------------------------------------------------------------------
      2.82902      5.84482      3.17217        -0.000367      0.000455     -0.000235
      5.75844      5.76677      1.47710        -0.001102     -0.000034     -0.000455
      2.79440      2.78945      1.64241        -0.000143     -0.000029      0.000041
      5.80411      2.87957      3.22727         0.000060      0.000362     -0.000232
      2.85221      5.73651      6.25835        -0.000060     -0.000362      0.000232
      5.86192      5.82663      7.84321         0.000143      0.000029     -0.000041
      2.89788      2.84931      8.00852         0.001102      0.000034      0.000455
      5.82730      2.77126      6.31344         0.000367     -0.000455      0.000235
      6.31256      8.49717      0.11562        -0.000123      0.000097      0.000042
      2.35121      8.42508      4.80201        -0.000046     -0.000121      0.000457
      6.30511      0.19100      4.68361         0.000046      0.000121     -0.000457
      2.34376      0.11891      9.37000         0.000123     -0.000097     -0.000042
      8.47080      6.34794      0.09387        -0.000413     -0.000121      0.000657
      0.20304      6.26971      4.75016        -0.000214     -0.000339     -0.000138
      8.45328      2.34637      4.73546         0.000214      0.000339      0.000138
      0.18552      2.26814      9.39175         0.000413      0.000121     -0.000657
      4.36733      4.29848      7.10827         0.000523      0.000092     -0.000695
      4.28899      4.31760      2.37735        -0.000523     -0.000092      0.000695
      6.58786      2.05673      4.73731         0.001507      0.000521     -0.001089
      2.10949      2.12017      0.01207         0.002784     -0.000806      0.001285
      6.54683      6.49591      9.47355        -0.002784      0.000806     -0.001285
      2.06846      6.55936      4.74831        -0.001507     -0.000521      0.001089
      4.33977      8.64130      7.12074         0.000266     -0.000019      0.000033
      6.06743      6.05821      4.70077         0.000144      0.000180     -0.000297
      2.54610      5.98793      9.45222         0.000338     -0.000370     -0.000176
      6.11022      2.62815      0.03340        -0.000338      0.000370      0.000176
      2.58889      2.55787      4.78485        -0.000144     -0.000180      0.000297
     -0.01868      4.31923      2.37783         0.000378     -0.000169      0.000046
      8.64164      8.63653      7.12053        -0.000124     -0.000334      0.000429
      4.31655     -0.02522      2.36487        -0.000266      0.000019     -0.000033
      0.01468     -0.02045      2.36509         0.000124      0.000334     -0.000429
      8.67500      4.29685      7.10779        -0.000378      0.000169     -0.000046
 -----------------------------------------------------------------------------------
    total drift:                                0.000000      0.000000      0.000000
```

Strain 3 reversed is ε₃ = −1%.

```
point 1
DAV:  11    -0.519261224022E+03    0.78896E-06   -0.47886E-07  2190   0.103E-02
   1 F= -.51926122E+03 E0= -.51926122E+03  d E =-.424228E-13
  in kB       3.06263     3.05438    11.35032     0.04472     0.28137     0.12797
  largest force 369.4 meV/Å
point 2
DAV:  10    -0.519276360727E+03   -0.68709E-06   -0.26439E-06  2505   0.119E-02
   1 F= -.51927636E+03 E0= -.51927636E+03  d E =-.802131E-12
  in kB       2.07500     2.02728     5.02315     0.05626     0.14954     0.14600
  largest force 37.9 meV/Å
point 3
DAV:  10    -0.519276302493E+03   -0.10959E-06   -0.12589E-05  3615   0.158E-02
   1 F= -.51927630E+03 E0= -.51927630E+03  d E =-.397255E-11
  in kB       1.83972     1.82833     4.37659     0.03406     0.15351     0.00831
  largest force 13.1 meV/Å
point 4
DAV:  11    -0.519276597728E+03    0.10030E-05   -0.15293E-06  2085   0.136E-02
   1 F= -.51927660E+03 E0= -.51927660E+03  d E =-.148177E-31
  in kB       1.88374     1.88087     4.44864     0.04514     0.09677     0.09613
  largest force 9.5 meV/Å
point 5
DAV:  14    -0.519276562691E+03   -0.42870E-07   -0.25741E-07  1650   0.844E-03
   1 F= -.51927656E+03 E0= -.51927656E+03  d E =-.431717E-29
  in kB       1.84712     1.85502     4.45935     0.04258     0.11257     0.05958
  largest force 3.0 meV/Å
point 6
DAV:  14    -0.519276578796E+03    0.12969E-07   -0.18914E-07  1650   0.699E-03
   1 F= -.51927658E+03 E0= -.51927658E+03  d E =-.523868E-27
  in kB       1.87272     1.86625     4.46927     0.04073     0.08221     0.06120
  largest force 2.2 meV/Å
point 7
DAV:  14    -0.519276589521E+03   -0.72643E-07   -0.52410E-07  1650   0.135E-02
   1 F= -.51927659E+03 E0= -.51927659E+03  d E =-.690071E-26
  in kB       1.84346     1.83384     4.43205     0.04188     0.08880     0.06863
  largest force 8.0 meV/Å
point 8
DAV:  14    -0.519276587191E+03   -0.37569E-07   -0.39076E-07  1665   0.875E-03
   1 F= -.51927659E+03 E0= -.51927659E+03  d E =-.593924E-25
  in kB       1.86043     1.86036     4.45420     0.03627     0.09064     0.06399
  largest force 8.4 meV/Å
point 9
DAV:  14    -0.519276579045E+03   -0.94587E-08   -0.13816E-07  1680   0.625E-03
   1 F= -.51927658E+03 E0= -.51927658E+03  d E =-.297151E-24
  in kB       1.85876     1.87960     4.46163     0.03896     0.09104     0.08340
  largest force 5.2 meV/Å
point 10
DAV:  14    -0.519276579104E+03   -0.68212E-08   -0.66318E-08  1680   0.410E-03
   1 F= -.51927658E+03 E0= -.51927658E+03  d E =-.584392E-24
  in kB       1.84713     1.86845     4.45081     0.03877     0.09184     0.08446
  largest force 5.4 meV/Å
```

The last point's cell, positions and forces are:

```
  volume of cell :      707.70
      direct lattice vectors                 reciprocal lattice vectors
     8.740718000  0.009828000  0.007537400     0.114406076  0.000324207  0.000738999
    -0.024989400  8.744862500  0.032192800    -0.000130046  0.114346185  0.001711133
    -0.059409000 -0.138609700  9.258054900    -0.000092691 -0.000397877  0.108007498

 POSITION                                       TOTAL-FORCE (eV/Angst)
 -----------------------------------------------------------------------------------
      2.82264      5.85594      3.07783        -0.000366     -0.000103      0.000291
      5.75392      5.75803      1.45774        -0.001173      0.000559      0.000376
      2.77978      2.77100      1.64824        -0.000982      0.000835     -0.000492
      5.80740      2.88431      3.14408        -0.001150     -0.000799     -0.000149
      2.84892      5.73177      6.15371         0.001150      0.000799      0.000149
      5.87654      5.84508      7.64954         0.000982     -0.000835      0.000492
      2.90240      2.85805      7.84004         0.001173     -0.000559     -0.000376
      5.83368      2.76014      6.21995         0.000366      0.000103     -0.000291
      6.32273      8.50138      0.12567        -0.000241      0.000311      0.000037
      2.34105      8.42890      4.71571        -0.000695     -0.000068      0.000405
      6.31527      0.18718      4.58208         0.000695      0.000068     -0.000405
      2.33359      0.11470      9.17211         0.000241     -0.000311     -0.000037
      8.47569      6.35847      0.09844        -0.000123      0.000010      0.001576
      0.19758      6.28059      4.65433         0.000327     -0.000399      0.000412
      8.45874      2.33549      4.64346        -0.000327      0.000399     -0.000412
      0.18063      2.25761      9.19935         0.000123     -0.000010     -0.001576
      4.37994      4.30425      6.97075         0.000446     -0.000250      0.000016
      4.27638      4.31184      2.32704        -0.000446      0.000250     -0.000016
      6.59380      2.05187      4.64392        -0.003040     -0.003535     -0.002800
      2.10369      2.11459      0.01191         0.002270      0.000512     -0.002481
      6.55263      6.50149      9.28587        -0.002270     -0.000512      0.002481
      2.06251      6.56421      4.65387         0.003040      0.003535      0.002800
      4.34916      8.63918      6.97932         0.000282     -0.000030      0.000137
      6.06839      6.06011      4.58606        -0.000028     -0.000027     -0.000825
      2.54366      5.99133      9.25645         0.000227      0.000028      0.000894
      6.11266      2.62475      0.04133        -0.000227     -0.000028     -0.000894
      2.58793      2.55597      4.71172         0.000028      0.000027      0.000825
     -0.01450      4.31529      2.33072         0.001457      0.000030      0.000006
      8.63355      8.63192      6.97889        -0.000474      0.000594     -0.000111
      4.30716     -0.02310      2.31846        -0.000282      0.000030     -0.000137
      0.02277     -0.01584      2.31889         0.000474     -0.000594      0.000111
      8.67082      4.30079      6.96707        -0.001457     -0.000030     -0.000006
 -----------------------------------------------------------------------------------
    total drift:                                0.000000      0.000000     -0.000000
```

Strain 4 is ε₄ = 1.5%.

```
point 1
DAV:  11    -0.519270708817E+03    0.13241E-05   -0.53951E-07  2175   0.143E-02
   1 F= -.51927071E+03 E0= -.51927071E+03  d E =-.266354E-20
  in kB      -0.65911    -1.04788    -0.85931     0.16717    -5.69882     0.10912
  largest force 302.7 meV/Å
point 2
DAV:  10    -0.519284049687E+03    0.57666E-06   -0.17068E-06  2310   0.146E-02
   1 F= -.51928405E+03 E0= -.51928405E+03  d E =-.104117E-24
  in kB      -1.06898    -1.07036    -1.09062     0.17135    -1.81635     0.05087
  largest force 32.4 meV/Å
point 3
DAV:  14    -0.519285898605E+03   -0.97292E-06   -0.13389E-05  4065   0.191E-02
   1 F= -.51928590E+03 E0= -.51928590E+03  d E =-.545581E-21
  in kB      -1.02860    -1.66895    -1.44275     0.22535    -0.43837    -0.07692
  largest force 95.3 meV/Å
point 4
DAV:  10    -0.519288163710E+03    0.76352E-06   -0.74831E-07  2055   0.142E-02
   1 F= -.51928816E+03 E0= -.51928816E+03  d E =-.725370E-21
  in kB      -1.26307    -1.63413    -1.75956     0.31585    -0.08454    -0.03558
  largest force 89.1 meV/Å
point 5
DAV:  14    -0.519288826689E+03   -0.74902E-07   -0.24079E-07  1740   0.954E-03
   1 F= -.51928883E+03 E0= -.51928883E+03  d E =-.138483E-21
  in kB      -0.97449    -1.05409    -0.71603     0.31494    -0.49258    -0.05297
  largest force 21.8 meV/Å
point 6
DAV:  14    -0.519289123646E+03    0.15287E-07   -0.39329E-07  1710   0.130E-02
   1 F= -.51928912E+03 E0= -.51928912E+03  d E =-.284030E-21
  in kB      -0.88820    -1.11651    -0.70215     0.34451    -0.24285     0.00125
  largest force 20.4 meV/Å
point 7
DAV:  14    -0.519278402273E+03    0.70744E-07   -0.46969E-07  2025   0.108E-02
   1 F= -.51927840E+03 E0= -.51927840E+03  d E =-.270361E-20
  in kB      -1.37698    -2.82521    -2.72066     0.29828     1.53938     0.40267
  largest force 150.1 meV/Å
point 8
DAV:  14    -0.519288865561E+03    0.15326E-06   -0.70500E-07  2040   0.103E-02
   1 F= -.51928887E+03 E0= -.51928887E+03  d E =-.520023E-21
  in kB      -0.88054    -1.00617    -0.65073     0.44119     0.25490     0.05746
  largest force 19.3 meV/Å
point 9
DAV:  14    -0.519289187860E+03    0.35325E-08   -0.58558E-07  1740   0.154E-02
   1 F= -.51928919E+03 E0= -.51928919E+03  d E =-.493225E-21
  in kB      -0.86544    -1.10873    -0.72127     0.36782    -0.06488     0.04072
  largest force 10.6 meV/Å
point 10
DAV:  14    -0.519288960832E+03    0.11278E-07   -0.31174E-07  1680   0.114E-02
   1 F= -.51928896E+03 E0= -.51928896E+03  d E =-.677197E-21
  in kB      -0.79639    -1.13802    -0.73755     0.34271    -0.02013     0.13849
  largest force 22.8 meV/Å
point 11
DAV:  14    -0.519289210267E+03    0.88257E-08   -0.41873E-07  1740   0.901E-03
   1 F= -.51928921E+03 E0= -.51928921E+03  d E =-.530615E-21
  in kB      -0.89558    -1.13436    -0.79642     0.36179    -0.07677     0.05439
  largest force 4.1 meV/Å
point 12
DAV:  14    -0.519289174235E+03   -0.21380E-07   -0.20696E-07  1665   0.766E-03
   1 F= -.51928917E+03 E0= -.51928917E+03  d E =-.570987E-21
  in kB      -0.95509    -1.16424    -0.86118     0.35842    -0.07367     0.03971
  largest force 8.1 meV/Å
point 13
DAV:  14    -0.519289217428E+03   -0.38756E-06   -0.13679E-06  1770   0.124E-02
   1 F= -.51928922E+03 E0= -.51928922E+03  d E =-.482108E-21
  in kB      -0.89145    -1.11320    -0.74232     0.35185    -0.09513     0.07004
  largest force 12.0 meV/Å
point 14
DAV:  14    -0.519289195154E+03   -0.17979E-07   -0.15826E-07  1650   0.745E-03
   1 F= -.51928920E+03 E0= -.51928920E+03  d E =-.545626E-21
  in kB      -0.91156    -1.14179    -0.78059     0.37296    -0.07177     0.06861
  largest force 8.9 meV/Å
point 15
DAV:  14    -0.519289205780E+03   -0.11772E-07   -0.19167E-07  1650   0.788E-03
   1 F= -.51928921E+03 E0= -.51928921E+03  d E =-.558437E-21
  in kB      -0.90778    -1.12736    -0.77519     0.36086    -0.09354     0.07312
  largest force 3.6 meV/Å
point 16
DAV:  14    -0.519289205896E+03   -0.49076E-08   -0.46578E-08  1575   0.363E-03
   1 F= -.51928921E+03 E0= -.51928921E+03  d E =-.558310E-21
  in kB      -0.91434    -1.13518    -0.78144     0.36064    -0.09365     0.07343
  largest force 3.6 meV/Å
```

The last point's cell, positions and forces are:

```
  volume of cell :      714.81
      direct lattice vectors                 reciprocal lattice vectors
     8.740718000  0.009885100  0.007687200     0.114406076  0.000318738  0.000729218
    -0.024989400  8.745106400  0.098104500    -0.000130046  0.114339911  0.000836472
    -0.059409000 -0.068472900  9.350531000    -0.000092690 -0.001199901  0.106936422

 POSITION                                       TOTAL-FORCE (eV/Angst)
 -----------------------------------------------------------------------------------
      2.89204      5.79610      3.25809         0.000229      0.000246     -0.000336
      5.81902      5.84940      1.60160        -0.000387      0.000494     -0.000792
      2.85200      2.86987      1.58883        -0.000072      0.000995      0.000782
      5.87642      2.82212      3.11711        -0.000219      0.000846      0.001410
      2.77990      5.86440      6.33921         0.000219     -0.000846     -0.001410
      5.80432      5.81665      7.86750         0.000072     -0.000995     -0.000782
      2.83730      2.83712      7.85472         0.000387     -0.000494      0.000792
      5.76428      2.89042      6.19823        -0.000229     -0.000246      0.000336
      6.26084      8.43531      9.44715        -0.000108      0.000093     -0.000635
      2.34558      8.46541      4.73222        -0.000325     -0.000165      0.000886
      6.31074      0.22111      4.72410         0.000325      0.000165     -0.000886
      2.39548      0.25121      0.00917         0.000108     -0.000093      0.000635
      8.47578      6.35715      0.09919        -0.000053      0.000021      0.000746
      0.20007      6.31155      4.70213        -0.000220     -0.000656     -0.000257
      8.45625      2.37497      4.75420         0.000220      0.000656      0.000257
      0.18054      2.32937      9.35713         0.000053     -0.000021     -0.000746
      4.29362      4.35644      7.06131        -0.000372     -0.000218      0.000183
      4.36270      4.33007      2.39502         0.000372      0.000218     -0.000183
      6.59210      2.08695      4.70337        -0.000988      0.003440     -0.000530
      2.10575      2.11588      0.02635         0.000950     -0.000985     -0.001777
      6.55057      6.57063      9.42997        -0.000950      0.000985      0.001777
      2.06422      6.59957      4.75296         0.000988     -0.003440      0.000530
      4.28682      8.69284      7.11581        -0.001395      0.000279      0.000361
      6.07099      6.09463      4.74146        -0.000389     -0.000192      0.001000
      2.60810      6.12236      0.10390        -0.000117      0.000059      0.001836
      6.04822      2.56416      9.35242         0.000117     -0.000059     -0.001836
      2.58533      2.59189      4.71487         0.000389      0.000192     -0.001000
      8.71053      4.34390      2.39292        -0.000584      0.000060      0.000724
     -0.05799      8.67610      7.11115         0.000513      0.000493     -0.000061
      4.36950     -0.00633      2.34051         0.001395     -0.000279     -0.000361
      8.71431      0.01042      2.34518        -0.000513     -0.000493      0.000061
     -0.05421      4.34262      7.06340         0.000584     -0.000060     -0.000724
 -----------------------------------------------------------------------------------
    total drift:                               -0.000000     -0.000000     -0.000000
```

Strain 4 reversed is ε₄ = −1.5%.

```
point 1
DAV:  11    -0.519267855806E+03    0.55743E-06   -0.48778E-07  2130   0.135E-02
   1 F= -.51926786E+03 E0= -.51926786E+03  d E =-.231298E-31
  in kB      -1.10106    -0.80926    -0.71439    -0.03741     6.10870     0.06203
  largest force 304.5 meV/Å
point 2
DAV:  10    -0.519280829295E+03    0.32764E-06   -0.18561E-06  2310   0.144E-02
   1 F= -.51928083E+03 E0= -.51928083E+03  d E =-.389980E-24
  in kB      -1.03536    -1.10459    -1.34660    -0.00992     2.14542     0.23570
  largest force 34.1 meV/Å
point 3
DAV:  16    -0.519280782997E+03   -0.10623E-05   -0.70222E-07  1995   0.134E-02
   1 F= -.51928078E+03 E0= -.51928078E+03  d E =-.900785E-22
  in kB      -0.87494    -1.27878    -1.58747    -0.03992     1.35577     0.12216
  largest force 74.6 meV/Å
point 4
DAV:  10    -0.519282839935E+03    0.71556E-06   -0.14413E-05  3765   0.181E-02
   1 F= -.51928284E+03 E0= -.51928284E+03  d E =-.629095E-22
  in kB      -0.95910    -0.89804    -1.31802    -0.04061     1.75007     0.22046
  largest force 22.1 meV/Å
point 5
DAV:  14    -0.519282851424E+03    0.67012E-08   -0.41433E-07  1680   0.924E-03
   1 F= -.51928285E+03 E0= -.51928285E+03  d E =-.681075E-22
  in kB      -0.98719    -0.78494    -1.24341    -0.08025     1.75398     0.18924
  largest force 5.8 meV/Å
point 6
DAV:  14    -0.519282878343E+03   -0.27940E-07   -0.21725E-07  1680   0.804E-03
   1 F= -.51928288E+03 E0= -.51928288E+03  d E =-.903229E-22
  in kB      -0.99001    -0.74622    -1.25508    -0.07550     1.67447     0.23018
  largest force 6.3 meV/Å
point 7
DAV:  14    -0.519281028520E+03   -0.88643E-07   -0.44664E-07  1935   0.104E-02
   1 F= -.51928103E+03 E0= -.51928103E+03  d E =-.235075E-21
  in kB      -0.94812    -0.66711    -1.53884     0.04279     1.14979     0.48978
  largest force 28.3 meV/Å
point 8
DAV:  14    -0.519282801537E+03   -0.31087E-07   -0.37560E-07  1830   0.126E-02
   1 F= -.51928280E+03 E0= -.51928280E+03  d E =-.126367E-21
  in kB      -0.94494    -0.65176    -1.20485    -0.05574     1.53496     0.29862
  largest force 9.4 meV/Å
point 9
DAV:  14    -0.519282929933E+03    0.35502E-06   -0.12740E-06  1710   0.178E-02
   1 F= -.51928293E+03 E0= -.51928293E+03  d E =-.139192E-21
  in kB      -0.95112    -0.72849    -1.14971    -0.05695     1.65855     0.26658
  largest force 11.5 meV/Å
point 10
DAV:  14    -0.519282806501E+03   -0.46177E-07   -0.46811E-07  1695   0.113E-02
   1 F= -.51928281E+03 E0= -.51928281E+03  d E =-.294839E-21
  in kB      -0.96382    -0.87129    -1.21101    -0.04604     1.74625     0.26346
  largest force 6.9 meV/Å
point 11
DAV:  14    -0.519282922950E+03   -0.10517E-07   -0.28423E-07  1650   0.917E-03
   1 F= -.51928292E+03 E0= -.51928292E+03  d E =-.229201E-21
  in kB      -0.95126    -0.76830    -1.20897    -0.06091     1.66844     0.26423
  largest force 5.5 meV/Å
point 12
DAV:  14    -0.519282923070E+03   -0.18845E-07   -0.62975E-08  1680   0.397E-03
   1 F= -.51928292E+03 E0= -.51928292E+03  d E =-.243143E-21
  in kB      -0.95395    -0.77105    -1.21012    -0.06086     1.66895     0.26435
  largest force 7.2 meV/Å
```

The last point's cell, positions and forces are:

```
  volume of cell :      714.81
      direct lattice vectors                 reciprocal lattice vectors
     8.740718000  0.009770900  0.007539800     0.114406076  0.000329713  0.000734081
    -0.024989400  8.744618600 -0.033068500    -0.000130046  0.114365323  0.002551762
    -0.059409000 -0.208746500  9.352610200    -0.000092691  0.000404101  0.106930453

 POSITION                                       TOTAL-FORCE (eV/Angst)
 -----------------------------------------------------------------------------------
      2.78207      5.87088      3.03178        -0.000829      0.000198      0.001350
      5.71221      5.71252      1.36924         0.000461      0.000297     -0.000394
      2.74676      2.72614      1.66395         0.000152     -0.000391     -0.001257
      5.75604      2.90407      3.22182         0.000703     -0.000694      0.000852
      2.90028      5.64157      6.10526        -0.000703      0.000694     -0.000852
      5.90956      5.81950      7.66313        -0.000152      0.000391      0.001257
      2.94411      2.83312      7.95784        -0.000461     -0.000297      0.000394
      5.87425      2.67477      6.29530         0.000829     -0.000198     -0.001350
      6.31413      8.49404      0.11772        -0.000067     -0.000056     -0.000601
      2.34740      8.38595      4.75791         0.000016     -0.000676     -0.000907
      6.30892      0.15970      4.56917        -0.000016      0.000676      0.000907
      2.34219      0.05160      9.20936         0.000067      0.000056      0.000601
      8.46707      6.34596      0.08661         0.000228     -0.000310     -0.000283
      0.20443      6.23288      4.69540         0.000200      0.000121     -0.000291
      8.45189      2.31277      4.63168        -0.000200     -0.000121      0.000291
      0.18925      2.19968      9.24047        -0.000228      0.000310      0.000283
      4.42010      4.24688      7.01235         0.000104     -0.000102      0.000026
      4.23622      4.29877      2.31473        -0.000104      0.000102     -0.000026
      6.58767      2.02320      4.67131        -0.002000      0.000929      0.001636
      2.05084      1.91080      9.34319         0.003661      0.004152      0.004626
      6.60548      6.63484     -0.01611        -0.003661     -0.004152     -0.004626
      2.06865      6.52244      4.65577         0.002000     -0.000929     -0.001636
      4.38370      8.58802      6.98447         0.002210     -0.000266      0.000130
      6.06846      6.02862      4.56802        -0.000106      0.000282     -0.000732
      2.54083      5.92636      9.27676         0.000624     -0.000324     -0.000787
      6.11549      2.61928      0.05032        -0.000624      0.000324      0.000787
      2.58786      2.51702      4.75906         0.000106     -0.000282      0.000732
     -0.00542      4.30005      2.32215         0.000974      0.000437     -0.000237
      8.60471      8.58290      6.98216        -0.001817      0.000003      0.000054
      4.27262     -0.04238      2.34261        -0.002210      0.000266     -0.000130
      0.05161     -0.03725      2.34492         0.001817     -0.000003     -0.000054
      8.66174      4.24559      7.00493        -0.000974     -0.000437      0.000237
 -----------------------------------------------------------------------------------
    total drift:                               -0.000000     -0.000000      0.000000
```

Strain 5 is ε₅ = 1.5%.

```
point 1
DAV:  11    -0.519269969808E+03    0.10657E-05   -0.45249E-07  2190   0.128E-02
   1 F= -.51926997E+03 E0= -.51926997E+03  d E =-.827788E-29
  in kB      -0.96334    -0.79785    -0.82937     0.27331     0.23132    -5.79651
  largest force 306.7 meV/Å
point 2
DAV:  10    -0.519283201077E+03    0.30166E-06   -0.24119E-06  2250   0.172E-02
   1 F= -.51928320E+03 E0= -.51928320E+03  d E =-.120048E-23
  in kB      -1.02231    -1.20743    -1.20821     0.31844     0.27348    -1.77215
  largest force 34.7 meV/Å
point 3
DAV:  14    -0.519283783679E+03   -0.36994E-06   -0.19596E-06  2370   0.117E-02
   1 F= -.51928378E+03 E0= -.51928378E+03  d E =-.104189E-21
  in kB      -1.48234    -0.99556    -1.35143     0.29012     0.30241    -0.55560
  largest force 93.8 meV/Å
point 4
DAV:  11    -0.519287170384E+03   -0.40425E-07   -0.10216E-06  2145   0.103E-02
   1 F= -.51928717E+03 E0= -.51928717E+03  d E =-.105347E-21
  in kB      -1.10274    -1.02914    -1.19041     0.38809     0.31649    -1.03612
  largest force 35.0 meV/Å
point 5
DAV:  14    -0.519287845868E+03   -0.38744E-07   -0.31878E-07  1755   0.121E-02
   1 F= -.51928785E+03 E0= -.51928785E+03  d E =-.286158E-21
  in kB      -1.13064    -1.18923    -1.32384     0.52046     0.28253    -0.79320
  largest force 22.9 meV/Å
point 6
DAV:  14    -0.519284282143E+03   -0.60912E-06   -0.35518E-07  2010   0.985E-03
   1 F= -.51928428E+03 E0= -.51928428E+03  d E =-.492589E-23
  in kB      -1.78497    -1.79082    -2.76910     0.86939     0.39433     0.53485
  largest force 111.0 meV/Å
point 7
DAV:  23    -0.519288176075E+03    0.13452E-05   -0.19315E-06  2445   0.162E-02
   1 F= -.51928818E+03 E0= -.51928818E+03  d E =-.392428E-21
  in kB      -0.81491    -0.90315    -0.83157     0.59592     0.32592    -0.43431
  largest force 11.7 meV/Å
point 8
DAV:  14    -0.519288193462E+03   -0.32054E-07   -0.42124E-07  1680   0.918E-03
   1 F= -.51928819E+03 E0= -.51928819E+03  d E =-.524144E-21
  in kB      -0.93423    -1.01165    -0.95283     0.59494     0.31573    -0.42226
  largest force 5.5 meV/Å
point 9
DAV:  14    -0.519288197396E+03   -0.23563E-07   -0.28398E-07  1665   0.667E-03
   1 F= -.51928820E+03 E0= -.51928820E+03  d E =-.639421E-21
  in kB      -0.94541    -1.03532    -1.05302     0.59743     0.32610    -0.34403
  largest force 10.6 meV/Å
point 10
DAV:  14    -0.519288201489E+03   -0.16851E-07   -0.19103E-07  1680   0.686E-03
   1 F= -.51928820E+03 E0= -.51928820E+03  d E =-.659351E-21
  in kB      -0.91494    -1.00027    -0.96685     0.59197     0.34486    -0.36120
  largest force 8.8 meV/Å
point 11
DAV:  14    -0.519288208826E+03   -0.19794E-07   -0.10960E-07  1680   0.553E-03
   1 F= -.51928821E+03 E0= -.51928821E+03  d E =-.529648E-21
  in kB      -0.88179    -0.97247    -0.87902     0.59747     0.34937    -0.37522
  largest force 7.7 meV/Å
point 12
DAV:  14    -0.519288219480E+03   -0.79155E-07   -0.29458E-07  1635   0.926E-03
   1 F= -.51928822E+03 E0= -.51928822E+03  d E =-.683160E-21
  in kB      -0.92297    -1.00921    -0.98740     0.60554     0.35151    -0.32951
  largest force 5.0 meV/Å
point 13
DAV:  14    -0.519288219544E+03    0.86948E-09   -0.46955E-08  1635   0.390E-03
   1 F= -.51928822E+03 E0= -.51928822E+03  d E =-.705934E-21
  in kB      -0.90879    -0.99590    -0.97419     0.60490     0.35109    -0.33276
  largest force 3.2 meV/Å
```

The last point's cell, positions and forces are:

```
  volume of cell :      714.81
      direct lattice vectors                 reciprocal lattice vectors
     8.740775100  0.009828000  0.073168900     0.114407024  0.000324207 -0.000126444
    -0.024745500  8.744862500  0.032330600    -0.000142759  0.114346185  0.001695093
     0.010727800 -0.138609700  9.351125000    -0.000894697 -0.000397878  0.106934133

 POSITION                                       TOTAL-FORCE (eV/Angst)
 -----------------------------------------------------------------------------------
      2.77618      5.91317      3.07563        -0.000386      0.000184      0.003180
      5.83872      5.82673      1.60183         0.000555      0.000833     -0.001774
      2.87702      2.85023      1.58776         0.000199      0.000084      0.000085
      5.76036      2.93672      3.31139         0.001849      0.001198     -0.000131
      2.96640      5.67936      6.14524        -0.001849     -0.001198      0.000131
      5.84974      5.76585      7.86887        -0.000199     -0.000084     -0.000085
      2.88804      2.78935      7.85479        -0.000555     -0.000833      0.001774
      5.95058      2.70291      6.38099         0.000386     -0.000184     -0.003180
      6.31944      8.50192      0.11978        -0.000014     -0.000497      0.000298
      2.38311      8.42456      4.81938         0.001184      0.000108      0.001182
      6.34365      0.19152      4.63725        -0.001184     -0.000108     -0.001182
      2.40732      0.11416      9.33684         0.000014      0.000497     -0.000298
      8.48476      6.21739      9.42636         0.000349     -0.000300     -0.000715
      0.23820      6.27067      4.78891         0.001019      0.001346     -0.000550
      8.48856      2.34541      4.66771        -0.001019     -0.001346      0.000550
      0.24200      2.39869      0.03026        -0.000349      0.000300      0.000715
      4.42390      4.22527      7.05493         0.000244     -0.000139     -0.000437
      4.30285      4.39081      2.40169        -0.000244      0.000139      0.000437
      6.62566      2.05439      4.73918         0.002468      0.001579      0.000865
      2.10798      2.11730      0.02610         0.001894      0.000157     -0.000578
      6.61878      6.49878      9.43052        -0.001894     -0.000157      0.000578
      2.10110      6.56169      4.71745        -0.002468     -0.001579     -0.000865
      4.42063     -0.09000      7.05242        -0.000240      0.000188     -0.000300
      6.10985      6.06434      4.74250         0.000300     -0.000014      0.000714
      2.61970      5.98407      9.32440         0.000135     -0.000060     -0.000300
      6.10706      2.63201      0.13223        -0.000135      0.000060      0.000300
      2.61691      2.55174      4.71413        -0.000300      0.000014     -0.000714
      0.00100      4.37295      2.35202        -0.000532      0.000165     -0.000377
      8.71597     -0.06675      7.08980         0.000294     -0.000526     -0.000036
      4.30613      8.70608      2.40421         0.000240     -0.000188      0.000300
      0.01079      8.68283      2.36682        -0.000294      0.000526      0.000036
      8.72576      4.24313      7.10461         0.000532     -0.000165      0.000377
 -----------------------------------------------------------------------------------
    total drift:                               -0.000000     -0.000000      0.000000
```

Strain 5 reversed is ε₅ = −1.5%.

```
point 1
DAV:  11    -0.519268779106E+03    0.66364E-06   -0.54633E-07  2145   0.152E-02
   1 F= -.51926878E+03 E0= -.51926878E+03  d E =-.371743E-28
  in kB      -0.85245    -1.01217    -0.74711    -0.14359     0.18349     5.97865
  largest force 302.0 meV/Å
point 2
DAV:  10    -0.519282330552E+03    0.41016E-06   -0.18348E-06  2280   0.175E-02
   1 F= -.51928233E+03 E0= -.51928233E+03  d E =-.115415E-25
  in kB      -1.07681    -1.05168    -1.25583    -0.17839     0.12523     2.09584
  largest force 31.1 meV/Å
point 3
DAV:  13    -0.519283462557E+03   -0.13995E-05   -0.32904E-06  2400   0.215E-02
   1 F= -.51928346E+03 E0= -.51928346E+03  d E =-.207818E-23
  in kB      -1.37524    -1.08283    -1.71737    -0.18520     0.36351     1.07810
  largest force 75.0 meV/Å
point 4
DAV:  10    -0.519284855175E+03    0.24408E-06   -0.14807E-05  3855   0.158E-02
   1 F= -.51928486E+03 E0= -.51928486E+03  d E =-.156851E-23
  in kB      -0.91653    -1.08554    -1.48958    -0.25958     0.33230     1.24688
  largest force 41.8 meV/Å
point 5
DAV:  14    -0.519285244841E+03   -0.52303E-07   -0.21122E-07  1680   0.868E-03
   1 F= -.51928524E+03 E0= -.51928524E+03  d E =-.411300E-23
  in kB      -0.79051    -1.02525    -1.22396    -0.25632     0.40148     1.29223
  largest force 17.4 meV/Å
point 6
DAV:  14    -0.519285307282E+03   -0.48498E-07   -0.37634E-07  1710   0.113E-02
   1 F= -.51928531E+03 E0= -.51928531E+03  d E =-.210986E-22
  in kB      -0.66389    -0.98730    -1.11722    -0.27097     0.53680     1.17144
  largest force 14.7 meV/Å
point 7
DAV:  14    -0.519279239851E+03   -0.74771E-07   -0.18444E-07  2010   0.849E-03
   1 F= -.51927924E+03 E0= -.51927924E+03  d E =-.209697E-20
  in kB      -0.92876    -1.45448    -1.99649    -0.12674     1.10987     0.37392
  largest force 93.8 meV/Å
point 8
DAV:  14    -0.519285164444E+03   -0.13537E-06   -0.57519E-07  2010   0.124E-02
   1 F= -.51928516E+03 E0= -.51928516E+03  d E =-.679395E-22
  in kB      -0.50629    -0.96622    -1.00464    -0.28779     0.61670     1.01486
  largest force 15.7 meV/Å
point 9
DAV:  14    -0.519285320093E+03   -0.80036E-08   -0.29640E-07  1680   0.848E-03
   1 F= -.51928532E+03 E0= -.51928532E+03  d E =-.121268E-21
  in kB      -0.61622    -0.98958    -1.10777    -0.28875     0.57330     1.08206
  largest force 9.3 meV/Å
point 10
DAV:  14    -0.519285338138E+03   -0.28442E-07   -0.44014E-07  1680   0.120E-02
   1 F= -.51928534E+03 E0= -.51928534E+03  d E =-.172777E-21
  in kB      -0.61943    -0.96698    -1.09682    -0.29796     0.56207     1.07938
  largest force 6.2 meV/Å
point 11
DAV:  14    -0.519285326270E+03   -0.21497E-07   -0.23771E-07  1635   0.805E-03
   1 F= -.51928533E+03 E0= -.51928533E+03  d E =-.246482E-21
  in kB      -0.66249    -1.00755    -1.17988    -0.28239     0.57885     1.05820
  largest force 4.5 meV/Å
point 12
DAV:  14    -0.519285326423E+03   -0.55225E-08   -0.37097E-08  1680   0.385E-03
   1 F= -.51928533E+03 E0= -.51928533E+03  d E =-.301301E-21
  in kB      -0.66329    -1.00879    -1.18081    -0.28245     0.57959     1.05810
  largest force 4.5 meV/Å
```

The last point's cell, positions and forces are:

```
  volume of cell :      714.81
      direct lattice vectors                 reciprocal lattice vectors
     8.740660900  0.009828000 -0.057941900     0.114417999  0.000324208  0.001589744
    -0.025233300  8.744862500  0.032705400    -0.000117347  0.114346185  0.001693142
    -0.129545800 -0.138609700  9.352016200     0.000709305 -0.000397877  0.106932742

 POSITION                                       TOTAL-FORCE (eV/Angst)
 -----------------------------------------------------------------------------------
      2.87298      5.78043      3.18423        -0.001502      0.001443      0.000326
      5.69037      5.71840      1.35582         0.000011      0.000217      0.000740
      2.72257      2.73095      1.67462        -0.002469      0.001440     -0.002090
      5.84968      2.82242      3.06170        -0.000489     -0.002293      0.003828
      2.73620      5.79366      6.26508         0.000489      0.002293     -0.003828
      5.86331      5.88513      7.65216         0.002469     -0.001440      0.002090
      2.89552      2.89768      7.97096        -0.000011     -0.000217     -0.000740
      5.71290      2.83566      6.14255         0.001502     -0.001443     -0.000326
      6.31061      8.49503      0.10903        -0.000315     -0.000972     -0.000665
      2.31460      8.42452      4.69208        -0.000563     -0.000759      0.001028
      6.27129      0.19156      4.63470         0.000563      0.000759     -0.001028
      2.27528      0.12105      9.21775         0.000315      0.000972      0.000665
      8.46477      6.34784      0.10457         0.001188     -0.000357      0.001102
      0.16885      6.27494      4.62242         0.000376     -0.000735      0.000753
      8.41703      2.34114      4.70436        -0.000376      0.000735     -0.000753
      0.12111      2.26824      9.22221        -0.001188      0.000357     -0.001102
      4.31235      4.36584      7.01782        -0.000806     -0.000485     -0.000365
      4.27353      4.25024      2.30896         0.000806      0.000485      0.000365
      6.55248      2.05768      4.64000        -0.002313     -0.000817     -0.001704
      1.98146      1.98034      9.34573         0.001936      0.000961     -0.000034
      6.60442      6.63574     -0.01895        -0.001936     -0.000961      0.000034
      2.03340      6.55840      4.68678         0.002313      0.000817      0.001704
      4.28743      8.62780      7.01562        -0.000632     -0.000059      0.000246
      6.03496      6.05692      4.56014         0.000163      0.000122     -0.000360
      2.59427      6.13209      0.03300        -0.000009     -0.000362      0.000523
      5.99161      2.48399      9.29378         0.000009      0.000362     -0.000523
      2.55093      2.55916      4.76664        -0.000163     -0.000122      0.000360
     -0.03554      4.26819      2.35527         0.001586     -0.000316     -0.000171
      8.58932      8.59575      6.97894        -0.000415      0.000173      0.000279
      4.29846     -0.01172      2.31116         0.000632      0.000059     -0.000246
     -0.00344      0.02033      2.34784         0.000415     -0.000173     -0.000279
      8.62142      4.34789      6.97151        -0.001586      0.000316      0.000171
 -----------------------------------------------------------------------------------
    total drift:                                0.000000     -0.000000      0.000000
```

Strain 6 is ε₆ = 1.5%.

```
point 1
DAV:  11    -0.519275593576E+03    0.11393E-05   -0.47213E-07  2220   0.110E-02
   1 F= -.51927559E+03 E0= -.51927559E+03  d E =-.167994E-23
  in kB      -0.96205    -0.95294    -0.85129    -4.05697     0.31078     0.29396
  largest force 224.1 meV/Å
point 2
DAV:  10    -0.519281103292E+03    0.15477E-06   -0.22316E-06  2625   0.137E-02
   1 F= -.51928110E+03 E0= -.51928110E+03  d E =-.672513E-21
  in kB      -0.89164    -0.99000    -0.88502    -2.43157     0.40746     0.43506
  largest force 25.2 meV/Å
point 3
DAV:  10    -0.519280182561E+03    0.12078E-05   -0.40914E-06  2820   0.123E-02
   1 F= -.51928018E+03 E0= -.51928018E+03  d E =-.109564E-20
  in kB      -0.93740    -0.94332    -0.85860    -2.19286     0.24001     0.12717
  largest force 37.4 meV/Å
point 4
DAV:  12    -0.519281386581E+03    0.10506E-05   -0.16837E-06  2025   0.201E-02
   1 F= -.51928139E+03 E0= -.51928139E+03  d E =-.209422E-20
  in kB      -0.91138    -0.93849    -0.83106    -2.41067     0.35709     0.35433
  largest force 6.5 meV/Å
point 5
DAV:  14    -0.519281360461E+03   -0.30959E-07   -0.22838E-07  1680   0.796E-03
   1 F= -.51928136E+03 E0= -.51928136E+03  d E =-.218578E-20
  in kB      -0.95600    -0.97612    -0.88146    -2.34026     0.39985     0.36160
  largest force 10.1 meV/Å
point 6
DAV:  14    -0.519281311408E+03   -0.37038E-07   -0.52369E-07  1680   0.105E-02
   1 F= -.51928131E+03 E0= -.51928131E+03  d E =-.224017E-20
  in kB      -0.96907    -1.00137    -0.89779    -2.31643     0.42432     0.44959
  largest force 7.7 meV/Å
point 7
DAV:  14    -0.519281313466E+03   -0.37424E-07   -0.24912E-07  1665   0.722E-03
   1 F= -.51928131E+03 E0= -.51928131E+03  d E =-.241868E-20
  in kB      -0.97997    -1.06822    -0.92167    -2.31881     0.41596     0.58931
  largest force 10.9 meV/Å
point 8
DAV:  14    -0.519281434035E+03    0.64090E-07   -0.49118E-07  1680   0.121E-02
   1 F= -.51928143E+03 E0= -.51928143E+03  d E =-.283228E-20
  in kB      -0.97444    -0.99729    -0.90080    -2.34938     0.39116     0.52219
  largest force 9.2 meV/Å
point 9
DAV:  14    -0.519281390073E+03   -0.74178E-08   -0.23443E-07  1665   0.899E-03
   1 F= -.51928139E+03 E0= -.51928139E+03  d E =-.281220E-20
  in kB      -0.95028    -0.98271    -0.85320    -2.33059     0.42112     0.60315
  largest force 4.4 meV/Å
point 10
DAV:  14    -0.519281390212E+03   -0.20518E-08   -0.37686E-08  1650   0.400E-03
   1 F= -.51928139E+03 E0= -.51928139E+03  d E =-.287345E-20
  in kB      -0.95885    -0.99072    -0.86067    -2.33075     0.42134     0.60294
  largest force 3.9 meV/Å
```

The last point's cell, positions and forces are:

```
  volume of cell :      714.81
      direct lattice vectors                 reciprocal lattice vectors
     8.740791700  0.075383400  0.007613500     0.114410080 -0.000533869  0.000731609
     0.040597100  8.744675100  0.032518000    -0.000987698  0.114353592  0.001694022
    -0.060448600 -0.139055300  9.351570600    -0.000089711 -0.000397204  0.106927423

 POSITION                                       TOTAL-FORCE (eV/Angst)
 -----------------------------------------------------------------------------------
      2.85383      5.87878      3.11459         0.000585      0.001699      0.000532
      5.81547      5.82218      1.49116        -0.001001     -0.000460     -0.001374
      2.83009      2.82293      1.62138         0.000246      0.000350      0.002138
      5.81959      2.92472      3.19043         0.000787      0.001405      0.000595
      2.90135      5.75628      6.20128        -0.000787     -0.001405     -0.000595
      5.89085      5.85808      7.77032        -0.000246     -0.000350     -0.002138
      2.90547      2.85882      7.90054         0.001001      0.000460      0.001374
      5.86711      2.80223      6.27711        -0.000585     -0.001699     -0.000532
      6.37015      8.54664      0.11066        -0.000171     -0.000652      0.000232
      2.39689      8.44676      4.75812        -0.000878      0.001406      0.000899
      6.32405      0.23424      4.63358         0.000878     -0.001406     -0.000899
      2.35079      0.13437      9.28104         0.000171      0.000652     -0.000232
      8.51998      6.40736      0.08423        -0.001110     -0.001136      0.000908
      0.24483      6.28701      4.71418        -0.000368      0.000437     -0.000860
      8.47611      2.39399      4.67752         0.000368     -0.000437      0.000860
      0.20096      2.27364      9.30747         0.001110      0.001136     -0.000908
      4.40086      4.32084      7.04416         0.001599     -0.000081      0.000931
      4.32008      4.36016      2.34754        -0.001599      0.000081     -0.000931
      6.61249      2.09821      4.69092        -0.003285     -0.001284      0.001752
      2.06712      1.99836      9.35854        -0.001851     -0.001726     -0.001917
      6.65382      6.68264      0.03316         0.001851      0.001726      0.001917
      2.10845      6.58279      4.70078         0.003285      0.001284     -0.001752
      4.40597      8.67717      7.04344         0.000189      0.000106      0.000238
      6.11259      6.10308      4.65854        -0.000082      0.000385     -0.001301
      2.58986      6.00859      9.34819        -0.000184      0.000158      0.000123
      6.13108      2.67241      0.04352         0.000184     -0.000158     -0.000123
      2.60835      2.57793      4.73316         0.000082     -0.000385      0.001301
      0.01590      4.32515      2.36022        -0.000250      0.000236     -0.000619
      8.70321      8.70449      7.06191         0.000234      0.000285      0.000665
      4.31497      0.00383      2.34827        -0.000189     -0.000106     -0.000238
      0.01773     -0.02348      2.32979        -0.000234     -0.000285     -0.000665
      8.70504      4.35586      7.03148         0.000250     -0.000236      0.000619
 -----------------------------------------------------------------------------------
    total drift:                               -0.000000      0.000000      0.000000
```

Strain 6 reversed is ε₆ = −1.5%.

```
point 1
DAV:  12    -0.519274625597E+03    0.51271E-06   -0.42824E-07  2100   0.121E-02
   1 F= -.51927463E+03 E0= -.51927463E+03  d E =-.139963E-24
  in kB      -0.94107    -0.99366    -0.92408     4.19801     0.10505    -0.12188
  largest force 221.9 meV/Å
point 2
DAV:   9    -0.519280141514E+03    0.56147E-06   -0.68414E-06  2925   0.191E-02
   1 F= -.51928014E+03 E0= -.51928014E+03  d E =-.122690E-22
  in kB      -0.97479    -1.02761    -0.90327     2.59949     0.10129    -0.06204
  largest force 23.0 meV/Å
point 3
DAV:  10    -0.519280104895E+03    0.11695E-06   -0.12678E-06  2235   0.103E-02
   1 F= -.51928010E+03 E0= -.51928010E+03  d E =-.585600E-22
  in kB      -0.95710    -0.98093    -0.88652     2.46907     0.15671    -0.12125
  largest force 11.8 meV/Å
point 4
DAV:   9    -0.519280295519E+03    0.10692E-05   -0.38064E-06  2520   0.209E-02
   1 F= -.51928030E+03 E0= -.51928030E+03  d E =-.116915E-21
  in kB      -0.97510    -1.00701    -0.91561     2.49480     0.06693    -0.14138
  largest force 8.1 meV/Å
point 5
DAV:  14    -0.519280312384E+03    0.36816E-08   -0.19387E-07  1680   0.719E-03
   1 F= -.51928031E+03 E0= -.51928031E+03  d E =-.398226E-21
  in kB      -0.96325    -0.98091    -0.90044     2.46950     0.08103    -0.18665
  largest force 4.5 meV/Å
point 6
DAV:  14    -0.519280367291E+03   -0.29562E-07   -0.44238E-07  1680   0.993E-03
   1 F= -.51928037E+03 E0= -.51928037E+03  d E =-.747817E-21
  in kB      -0.95917    -0.96977    -0.90775     2.45251     0.05810    -0.24368
  largest force 5.5 meV/Å
point 7
DAV:  14    -0.519280339003E+03   -0.32021E-07   -0.35362E-07  1680   0.964E-03
   1 F= -.51928034E+03 E0= -.51928034E+03  d E =-.110362E-20
  in kB      -0.97026    -1.00190    -0.91186     2.46986     0.06298    -0.19481
  largest force 6.6 meV/Å
point 8
DAV:  14    -0.519280351404E+03   -0.21486E-07   -0.24089E-07  1680   0.858E-03
   1 F= -.51928035E+03 E0= -.51928035E+03  d E =-.151707E-20
  in kB      -0.97140    -0.98999    -0.92072     2.44120     0.05549    -0.24242
  largest force 8.7 meV/Å
point 9
DAV:  14    -0.519280374862E+03   -0.19965E-07   -0.15934E-07  1680   0.657E-03
   1 F= -.51928037E+03 E0= -.51928037E+03  d E =-.153924E-20
  in kB      -0.98911    -0.97844    -0.93708     2.45047     0.01997    -0.23074
  largest force 4.3 meV/Å
point 10
DAV:  14    -0.519280374949E+03   -0.34306E-08   -0.34930E-08  1650   0.323E-03
   1 F= -.51928037E+03 E0= -.51928037E+03  d E =-.175219E-20
  in kB      -0.98360    -0.97272    -0.93148     2.45054     0.01977    -0.23120
  largest force 2.2 meV/Å
```

The last point's cell, positions and forces are:

```
  volume of cell :      714.81
      direct lattice vectors                 reciprocal lattice vectors
     8.740644300 -0.055727400  0.007613500     0.114414943  0.001182320  0.000731608
    -0.090575900  8.745049900  0.032518000     0.000727592  0.114351642  0.001694021
    -0.058369400 -0.138164100  9.351570600    -0.000095680 -0.000398595  0.106927423

 POSITION                                       TOTAL-FORCE (eV/Angst)
 -----------------------------------------------------------------------------------
      2.79201      5.82191      3.13320         0.000001     -0.000669      0.000374
      5.69381      5.70541      1.44711        -0.000039     -0.001228     -0.001357
      2.74209      2.73731      1.66581        -0.000624     -0.001211      0.001432
      5.78764      2.83853      3.18186        -0.000699     -0.001069      0.000018
      2.80406      5.71263      6.20984         0.000699      0.001069     -0.000018
      5.84961      5.81385      7.72589         0.000624      0.001211     -0.001432
      2.89789      2.84575      7.94459         0.000039      0.001228      0.001357
      5.79969      2.72924      6.25850        -0.000001      0.000669     -0.000374
      6.26377      8.45288      0.13247        -0.000325      0.000010      0.000310
      2.29431      8.40636      4.76025         0.000022      0.000836     -0.001404
      6.29739      0.14480      4.63146        -0.000022     -0.000836      0.001404
      2.32792      0.09828      9.25923         0.000325     -0.000010     -0.000310
      8.42533      6.29993      0.11295        -0.000421     -0.000237      0.000054
      0.15545      6.26064      4.69485         0.000123      0.000249      0.000490
      8.43625      2.29052      4.69686        -0.000123     -0.000249     -0.000490
      0.16637      2.25122      9.27875         0.000421      0.000237     -0.000054
      4.35033      4.28312      7.03441         0.000798      0.000503     -0.000548
      4.24137      4.26804      2.35729        -0.000798     -0.000503      0.000548
      6.56992      2.01128      4.68961        -0.001918     -0.000171     -0.000816
      2.08664      2.09632      0.01330         0.001301      0.000803      0.001571
      6.50506      6.45484      9.37840        -0.001301     -0.000803     -0.001571
      2.02178      6.53988      4.70209         0.001918      0.000171      0.000816
      4.28477      8.60244      7.05592        -0.000354     -0.000509     -0.000076
      6.02365      6.01569      4.62630         0.000069     -0.000323      0.001086
      2.50004      5.97001      9.35836        -0.000059      0.000133      0.001057
      6.09166      2.58115      0.03334         0.000059     -0.000133     -0.001057
      2.56805      2.53547      4.76540        -0.000069      0.000323     -0.001086
     -0.04467      4.30908      2.34759         0.000397     -0.000254      0.000182
      8.56933      8.56367      7.03746        -0.000927     -0.000699      0.000217
      4.30693     -0.05128      2.33578         0.000354      0.000509      0.000076
      0.02237     -0.01252      2.35424         0.000927      0.000699     -0.000217
      8.63637      4.24208      7.04411        -0.000397      0.000254     -0.000182
 -----------------------------------------------------------------------------------
    total drift:                                0.000000      0.000000      0.000000
```

### From the stresses to their changes

With a finite basis, VASP's normal stresses carry an offset, which its energies don't, and which falls as one over the volume. It can be read from any strain that changes the volume, provided that both its cells settled and stayed in the same state. Between the two signs, Simpson's rule gives the work per volume as (σ₊ + 4σ₀ + σ₋)·ε/3, and the excess of that over the rise in energy per volume, divided by the change in relative volume, is the offset.

| strain | work (MPa) | rise in energy (MPa) | change in relative volume | offset (GPa) |
| --- | --- | --- | --- | --- |
| 1 | 1.79 | -0.24 | 0.020 | 0.101 |
| 2 | 1.85 | -0.09 | 0.020 | 0.097 |
| 3 | 1.70 | -0.42 | 0.020 | 0.106 |

Their median, 0.101 GPa, times the unstrained volume over the cell's own, is taken off every normal stress from here on. The values span 0.009 GPa. That leaves the unstrained cell with a stress of -0.004 -0.002 -0.006 -0.022 -0.009 -0.006 GPa.

Strain 1. Less the offset, the relaxed stress is 0.457 0.210 0.258 -0.029 -0.014 -0.010 GPa, and the opposite strain's -0.513 -0.224 -0.289 -0.014 -0.020 -0.007. Half their difference is 0.485 0.217 0.273 -0.007 0.003 -0.001 GPa. From the first points, with the atoms clamped, it is 1.321 0.256 0.391 -0.014 0.004 0.001 GPa. The atoms relaxed away from where the strain put them. Taking half the difference between the two signs, the root mean square and the largest shift of each element are, in mÅ: O 12.8 and 24.6; Na 4.9 and 4.9; Sb 7.3 and 7.8; Cs 16.1 and 25.6.

Strain 2. Less the offset, the relaxed stress is 0.206 0.462 0.260 -0.020 -0.020 -0.010 GPa, and the opposite strain's -0.227 -0.508 -0.293 -0.042 0.000 -0.006. Half their difference is 0.216 0.485 0.276 0.011 -0.010 -0.002 GPa. From the first points, with the atoms clamped, it is 0.255 1.320 0.392 0.008 -0.007 -0.001 GPa. The atoms relaxed away from where the strain put them. Taking half the difference between the two signs, the root mean square and the largest shift of each element are, in mÅ: O 15.2 and 24.9; Na 6.9 and 6.9; Sb 8.3 and 8.6; Cs 16.6 and 26.7.

Strain 3. Less the offset, the relaxed stress is 0.259 0.266 0.473 -0.041 -0.024 -0.010 GPa, and the opposite strain's -0.287 -0.289 -0.547 -0.009 -0.008 -0.004. Half their difference is 0.273 0.278 0.510 -0.016 -0.008 -0.003 GPa. From the first points, with the atoms clamped, it is 0.391 0.392 1.189 0.005 0.003 -0.002 GPa. The atoms relaxed away from where the strain put them. Taking half the difference between the two signs, the root mean square and the largest shift of each element are, in mÅ: O 12.1 and 22.7; Na 7.1 and 7.1; Sb 3.9 and 4.0; Cs 6.3 and 11.0.

Strain 4. Less the offset, the relaxed stress is -0.010 0.012 -0.023 0.009 -0.007 -0.036 GPa, and the opposite strain's -0.006 -0.024 0.020 -0.167 -0.026 0.006. Half their difference is -0.002 0.018 -0.021 0.088 0.010 -0.021 GPa. From the first points, with the atoms clamped, it is -0.022 0.012 0.007 0.590 -0.002 -0.010 GPa. The atoms relaxed away from where the strain put them. Taking half the difference between the two signs, the root mean square and the largest shift of each element are, in mÅ: O 87.4 and 115.3; Na 63.7 and 63.7; Sb 3.8 and 4.0; Cs 39.3 and 48.4.

Strain 5. Less the offset, the relaxed stress is -0.010 -0.002 -0.004 -0.035 0.033 -0.060 GPa, and the opposite strain's -0.035 0.000 0.017 -0.058 -0.106 0.028. Half their difference is 0.012 -0.001 -0.010 0.011 0.070 -0.044 GPa. From the first points, with the atoms clamped, it is 0.006 -0.011 0.004 -0.002 0.589 -0.021 GPa. The atoms relaxed away from where the strain put them. Taking half the difference between the two signs, the root mean square and the largest shift of each element are, in mÅ: O 94.7 and 123.6; Na 71.8 and 71.8; Sb 2.0 and 2.2; Cs 43.1 and 52.4.

Strain 6. Less the offset, the relaxed stress is -0.005 -0.002 -0.015 -0.042 -0.060 0.233 GPa, and the opposite strain's -0.003 -0.004 -0.008 -0.002 0.023 -0.245. Half their difference is -0.001 0.001 -0.004 -0.020 -0.042 0.239 GPa. From the first points, with the atoms clamped, it is 0.001 -0.002 -0.004 -0.010 -0.021 0.413 GPa. The atoms relaxed away from where the strain put them. Taking half the difference between the two signs, the root mean square and the largest shift of each element are, in mÅ: O 21.8 and 38.9; Na 16.4 and 16.4; Sb 7.9 and 8.4; Cs 11.5 and 16.3.

### Checks

The energies give a second estimate of each strain's stiffness, ε·Cε/|ε|², which owes nothing to the stresses. It can be much noisier, since the number of plane waves changes in steps with the cell, and so is only a check against gross errors. The sag is the work done on a cell, by the trapezoid rule, less its rise in energy, as a mean over the two signs. It is near zero if the response is linear, and large if the atoms or electrons fell into another state.

| strain | stiffness from the stresses (GPa) | from the energies (GPa) | mean sag (meV/atom) | largest shift of an atom (mÅ) | largest stress that the fit misses (GPa) |
| --- | --- | --- | --- | --- | --- |
| 1 | 48.5 | 47.4 | 0.007 | 25.8 | 0.004 |
| 2 | 48.5 | 47.8 | 0.005 | 28.7 | 0.007 |
| 3 | 51.0 | 51.1 | 0.000 | 26.7 | 0.001 |
| 4 | 5.9 | 5.7 | 0.003 | 142.0 | 0.003 |
| 5 | 4.6 | 4.3 | 0.006 | 135.5 | 0.004 |
| 6 | 15.9 | 16.0 | -0.001 | 43.8 | 0.001 |

To test the k-mesh, strain 1's relaxed cells were calculated again on a 3×3×3 mesh, without relaxing further. Less the offset, the stress came out, in GPa, as:

```
strain 1          0.4614 0.2143 0.2677 -0.0288 -0.0138 -0.0097
strain 1 reversed -0.5093 -0.2196 -0.2794 -0.0140 -0.0202 -0.0068
```

Divided by the strain's smallest component, 1%, the change in half their difference moves a constant by at most 0.04 GPa.

To test the strain's size, strain 6 was repeated at half of it.

For ε₆ = 0.75%, the points were:

```
point 1
DAV:  11    -0.519285767381E+03    0.12079E-05   -0.57547E-07  2085   0.144E-02
   1 F= -.51928577E+03 E0= -.51928577E+03  d E =-.378101E-22
  in kB      -0.97360    -0.98111    -0.92109    -1.99912     0.26436     0.19295
  largest force 112.3 meV/Å
point 2
DAV:  10    -0.519287135970E+03    0.81669E-07   -0.79720E-07  2070   0.112E-02
   1 F= -.51928714E+03 E0= -.51928714E+03  d E =-.543685E-21
  in kB      -0.93023    -1.01055    -0.93658    -1.16847     0.30505     0.29947
  largest force 12.0 meV/Å
point 3
DAV:  10    -0.519286960832E+03    0.26171E-06   -0.27949E-06  2520   0.130E-02
   1 F= -.51928696E+03 E0= -.51928696E+03  d E =-.555613E-21
  in kB      -0.89493    -0.92137    -0.85273    -0.99139     0.29879     0.17320
  largest force 23.8 meV/Å
point 4
DAV:  10    -0.519287274133E+03    0.43737E-06   -0.14977E-06  2175   0.108E-02
   1 F= -.51928727E+03 E0= -.51928727E+03  d E =-.870636E-21
  in kB      -0.89991    -0.95872    -0.87612    -1.15809     0.29659     0.26453
  largest force 4.8 meV/Å
point 5
DAV:  14    -0.519287245285E+03   -0.10899E-07   -0.28037E-07  1680   0.764E-03
   1 F= -.51928725E+03 E0= -.51928725E+03  d E =-.902035E-21
  in kB      -0.92223    -0.95858    -0.86331    -1.12287     0.31119     0.23553
  largest force 13.1 meV/Å
point 6
DAV:  14    -0.519287271159E+03   -0.62599E-07   -0.33739E-07  1650   0.965E-03
   1 F= -.51928727E+03 E0= -.51928727E+03  d E =-.923998E-21
  in kB      -0.94480    -0.98592    -0.89840    -1.14244     0.32603     0.26051
  largest force 5.1 meV/Å
point 7
DAV:  14    -0.519287294497E+03   -0.99208E-08   -0.21460E-07  1680   0.823E-03
   1 F= -.51928729E+03 E0= -.51928729E+03  d E =-.104774E-20
  in kB      -0.93862    -0.98836    -0.90871    -1.15666     0.32391     0.27976
  largest force 9.1 meV/Å
point 8
DAV:  14    -0.519287301557E+03   -0.23381E-07   -0.21582E-07  1650   0.814E-03
   1 F= -.51928730E+03 E0= -.51928730E+03  d E =-.100281E-20
  in kB      -0.92771    -0.98830    -0.89557    -1.13444     0.30869     0.27031
  largest force 4.0 meV/Å
point 9
DAV:  14    -0.519287308224E+03   -0.32534E-07   -0.35341E-07  1680   0.832E-03
   1 F= -.51928731E+03 E0= -.51928731E+03  d E =-.105669E-20
  in kB      -0.93912    -0.98040    -0.89542    -1.12679     0.34210     0.29317
  largest force 4.0 meV/Å
point 10
DAV:  14    -0.519287308412E+03   -0.11270E-07   -0.60836E-08  1680   0.357E-03
   1 F= -.51928731E+03 E0= -.51928731E+03  d E =-.107179E-20
  in kB      -0.93883    -0.98133    -0.89615    -1.12710     0.34324     0.29339
  largest force 3.1 meV/Å
```

For ε₆ = −0.75%, the points were:

```
point 1
DAV:  11    -0.519285276497E+03    0.12162E-05   -0.44393E-07  2235   0.106E-02
   1 F= -.51928528E+03 E0= -.51928528E+03  d E =-.114351E-25
  in kB      -0.97141    -1.00919    -0.96009     2.12984     0.16050    -0.01701
  largest force 110.3 meV/Å
point 2
DAV:   9    -0.519286618184E+03    0.50548E-06   -0.14107E-06  2010   0.185E-02
   1 F= -.51928662E+03 E0= -.51928662E+03  d E =-.329438E-21
  in kB      -0.98004    -1.02154    -0.92256     1.33407     0.13289     0.04834
  largest force 11.0 meV/Å
point 3
DAV:  10    -0.519286550025E+03    0.13336E-06   -0.14729E-06  2220   0.109E-02
   1 F= -.51928655E+03 E0= -.51928655E+03  d E =-.792860E-21
  in kB      -0.96184    -0.99206    -0.90052     1.24196     0.19581    -0.02593
  largest force 10.1 meV/Å
point 4
DAV:   8    -0.519286669501E+03    0.60767E-06   -0.94140E-06  3015   0.263E-02
   1 F= -.51928667E+03 E0= -.51928667E+03  d E =-.858918E-21
  in kB      -0.96592    -0.98064    -0.90401     1.31365     0.13112     0.00451
  largest force 2.6 meV/Å
point 5
DAV:  14    -0.519286677253E+03   -0.31006E-07   -0.45504E-07  1650   0.102E-02
   1 F= -.51928668E+03 E0= -.51928668E+03  d E =-.106770E-20
  in kB      -0.97753    -1.01100    -0.92980     1.29255     0.14601    -0.02376
  largest force 8.4 meV/Å
point 6
DAV:  14    -0.519286675820E+03   -0.15516E-07   -0.16379E-07  1680   0.711E-03
   1 F= -.51928668E+03 E0= -.51928668E+03  d E =-.100084E-20
  in kB      -0.97134    -1.01848    -0.92701     1.29490     0.15609    -0.01822
  largest force 3.3 meV/Å
point 7
DAV:  14    -0.519286681769E+03   -0.30752E-07   -0.33376E-07  1680   0.885E-03
   1 F= -.51928668E+03 E0= -.51928668E+03  d E =-.994023E-21
  in kB      -0.97412    -1.02847    -0.93793     1.29242     0.14410    -0.02624
  largest force 5.3 meV/Å
point 8
DAV:  14    -0.519286678778E+03   -0.32556E-07   -0.38395E-07  1665   0.940E-03
   1 F= -.51928668E+03 E0= -.51928668E+03  d E =-.985762E-21
  in kB      -0.97384    -1.02072    -0.93266     1.28580     0.13892    -0.03417
  largest force 5.9 meV/Å
point 9
DAV:  14    -0.519286661106E+03   -0.60223E-07   -0.36208E-07  1680   0.107E-02
   1 F= -.51928666E+03 E0= -.51928666E+03  d E =-.113328E-20
  in kB      -0.98941    -1.03007    -0.93695     1.29883     0.17263    -0.00150
  largest force 7.6 meV/Å
point 10
DAV:  14    -0.519286679629E+03   -0.15050E-07   -0.20517E-07  1650   0.831E-03
   1 F= -.51928668E+03 E0= -.51928668E+03  d E =-.101652E-20
  in kB      -0.96095    -1.02295    -0.92456     1.29369     0.15607    -0.03669
  largest force 3.1 meV/Å
point 11
DAV:  14    -0.519286679749E+03   -0.34925E-08   -0.36910E-08  1605   0.364E-03
   1 F= -.51928668E+03 E0= -.51928668E+03  d E =-.101774E-20
  in kB      -0.96983    -1.03169    -0.93280     1.29310     0.15602    -0.03789
  largest force 1.7 meV/Å
```

Less the offset, the relaxed stress is -0.007 -0.003 -0.012 -0.034 -0.029 0.113 GPa, and the opposite strain's -0.004 0.002 -0.008 -0.016 0.004 -0.129. Half their difference is -0.002 -0.003 -0.002 -0.009 -0.017 0.121 GPa. Doubled, that is -0.003 -0.005 -0.004 -0.019 -0.033 0.242 GPa, against the whole strain's -0.001 0.001 -0.004 -0.020 -0.042 0.239. The difference has a part of 0.0026 GPa that is common to the three normal stresses, and at most 0.0086 GPa besides. The first is read as noise in the pressure, which any strain would have, and over a normal strain of 1% it is 0.26 GPa in a constant. The second holds noise as well as any curvature, and over the whole strain's smallest component, 1.5%, it is 0.57 GPa.

### The tensor

A least-squares fit of a tensor with the crystal's symmetry to all these stresses has 15 to spare. It leaves at most 0.66 GPa unexplained in a constant, and a standard deviation of 0.26 GPa. With the atoms relaxed it is, in GPa:

```
    48.5     21.6     27.3     -0.3      0.7     -0.1
    21.6     48.5     27.7      1.2     -0.3      0.0
    27.3     27.7     51.0     -1.5     -0.7     -0.3
    -0.3      1.2     -1.5      5.9      0.7     -1.4
     0.7     -0.3     -0.7      0.7      4.6     -2.9
    -0.1      0.0     -0.3     -1.4     -2.9     15.9
```

With the atoms clamped it is:

```
   132.1     25.5     39.1     -1.5      0.4      0.1
    25.5    132.0     39.2      0.8     -0.7     -0.1
    39.1     39.2    118.9      0.5      0.3     -0.2
    -1.5      0.8      0.5     39.4     -0.2     -0.7
     0.4     -0.7      0.3     -0.2     39.3     -1.4
     0.1     -0.1     -0.2     -0.7     -1.4     27.5
```

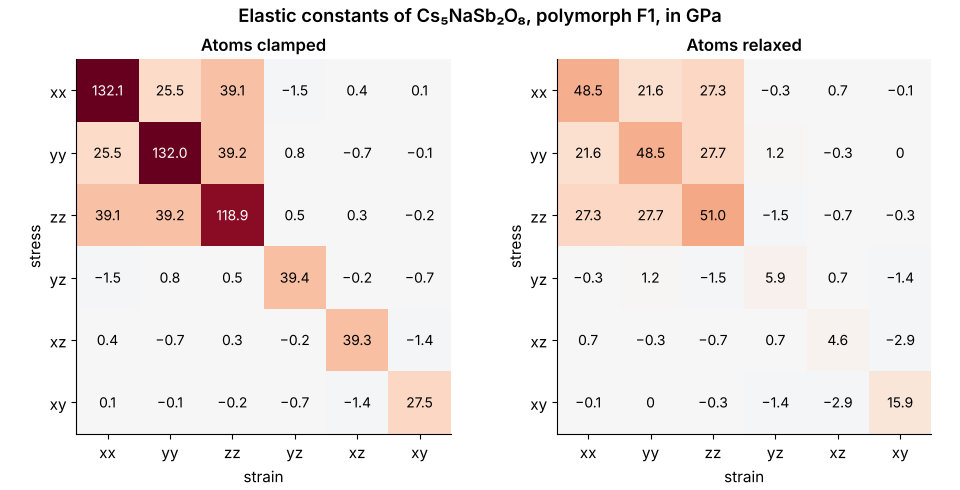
The elastic constants of polymorph F1 in GPa, with the atoms carried along by the strain (left) and after they relax (right). The atoms' own relaxation lowers the six diagonal constants by 42 to 88%.

The error bar of a constant is taken as the root of the summed squares of the fit's scatter, the change with the mesh and the change with the size of the strain, which is √(0.26² + 0.04² + 0.57²) = 0.63 GPa. A constant with an index of 1, 2 or 3 also has the noise in the pressure, which makes √(0.63² + 0.26²) = 0.68 GPa. It covers those alone, as far as the runs here test them. It leaves out the cutoff, the Fourier grids, the limit on forces, the stress left in the unstrained cell, the functional's error and the effect of temperature.

A crystal is mechanically stable if every strain costs energy, which needs all six eigenvalues to be positive in Kelvin's form, where each shear's row and column is multiplied by √2. They are 7.7, 10.8, 21.1, 27.0, 33.7 and 100.6 GPa. It is mechanically stable, since the tensor's least eigenvalue is 7.7 GPa, for a strain in the proportions ε₄ = −0.2, ε₅ = 1, ε₆ = 0.21. This tests uniform strains only. The atoms relax within each strained cell's own size and symmetry, so an unstable vibration need not show.

### A polycrystal's moduli

The compliance is the tensor's inverse. In 1/TPa it is:

```
   31.02    -6.32   -13.28     0.22    -7.85    -1.42
   -6.32    31.84   -14.20   -10.77     2.20    -0.76
  -13.28   -14.20    34.84    10.77     6.13     2.48
    0.22   -10.77    10.77   180.20   -18.72    12.30
   -7.85     2.20     6.13   -18.72   247.33    42.96
   -1.42    -0.76     2.48    12.30    42.96    71.57
```

Voigt's bound gives every grain the same strain. With A = C₁₁ + C₂₂ + C₃₃ = 148.0, B = C₁₂ + C₁₃ + C₂₃ = 76.6 and D = C₄₄ + C₅₅ + C₆₆ = 26.4 GPa, the bulk modulus is (A + 2B)/9 = 33.5 GPa and the shear modulus (A − B + 3D)/15 = 10.0 GPa. Reuss's bound gives every grain the same stress. The same sums of the compliance are A′ = 97.70, B′ = -33.80 and D′ = 499.09 per TPa, so the bulk modulus is 1/(A′ + 2B′) = 33.2 GPa and the shear modulus 15/(4A′ − 4B′ + 3D′) = 7.4 GPa.

Hill's means of the two bounds are K = 33.3 GPa and G = 8.7 GPa. Young's modulus is then 9KG/(3K + G) = 24.1 GPa, and Poisson's ratio (3K − 2G)/(6K + 2G) = 0.380. The universal index of anisotropy comes from the ratios of the bounds, as 5 × 10.045/7.414 + 33.475/33.222 − 6 = 1.78, where an isotropic solid has 0. The bounds are so far apart that the means are only a rough guide.

Pugh's ratio K/G is 3.82. The larger it is, the more easily the crystal shears for its resistance to compression.

### How it depends on direction

Written with four indices, C_ijkl is the entry of Voigt's matrix, and S_ijkl is that of the compliance above, halved for each of its two pairs of indices that is a shear. Along a unit vector n, Young's modulus is 1/(S_ijkl n_i n_j n_k n_l), and the linear compressibility, by which a pressure shortens that direction, is S_ijkk n_i n_j. The shear modulus and Poisson's ratio also depend on a second direction at right angles, so the table has their ranges. The squares of the three sound speeds are the eigenvalues of C_ijkl n_j n_l over the density. The directions are those of the conventional cell.

| direction | Young's modulus (GPa) | linear compressibility (1/TPa) | shear modulus (GPa) | Poisson's ratio | sound speeds (km/s) |
| --- | --- | --- | --- | --- | --- |
| [1 0 0] | 32.2 | 11.42 | 3.9 to 16.2 | 0.20 to 0.43 | 0.89, 1.84, 3.14 |
| [0 1 0] | 31.5 | 11.32 | 5.5 to 14.2 | 0.20 to 0.45 | 1.07, 1.81, 3.14 |
| [0 0 1] | 29.0 | 7.35 | 4.0 to 5.7 | 0.36 to 0.43 | 0.94, 1.12, 3.22 |
| [1 1 0] | 33.9 | 11.53 | 5.1 to 13.3 | 0.06 to 0.55 | 1.09, 1.65, 3.22 |
| [1 −1 0] | 31.7 | 11.21 | 4.3 to 13.5 | -0.11 to 0.75 | 0.95, 1.66, 3.22 |
| [1 0 1] | 14.1 | 9.47 | 6.9 to 11.2 | 0.10 to 0.76 | 1.35, 1.52, 2.97 |
| [1 0 −1] | 14.0 | 9.03 | 8.4 to 10.6 | 0.15 to 0.72 | 1.50, 1.53, 2.99 |
| [0 1 1] | 18.0 | 9.27 | 4.8 to 10.9 | 0.17 to 0.67 | 1.18, 1.51, 3.00 |
| [0 1 −1] | 18.5 | 9.14 | 8.3 to 10.3 | 0.18 to 0.65 | 1.48, 1.61, 3.04 |
| [1 1 1] | 14.5 | 10.22 | 8.4 to 10.5 | 0.25 to 0.60 | 1.49, 1.55, 2.90 |
| [1 1 −1] | 23.3 | 9.80 | 6.6 to 10.6 | -0.08 to 0.86 | 1.37, 1.51, 3.18 |
| [1 −1 1] | 17.4 | 9.91 | 7.2 to 11.2 | 0.03 to 0.80 | 1.38, 1.57, 3.06 |
| [1 −1 −1] | 14.0 | 9.71 | 8.0 to 10.5 | 0.17 to 0.70 | 1.42, 1.56, 2.96 |

Over all directions, given as Cartesian unit vectors, Young's modulus runs from 12.4 GPa along (0.68, -0.28, -0.67) to 36.4 GPa along (0.76, 0.64, -0.12), and the linear compressibility runs from 7.34 per TPa along (-0.06, -0.03, 1.00) to 11.55 per TPa along (0.81, 0.58, 0.06). The shear modulus runs from 3.8 to 16.8 GPa, and Poisson's ratio from -0.12 to 0.87. For some directions of pull it widens sideways, with a negative Poisson's ratio.

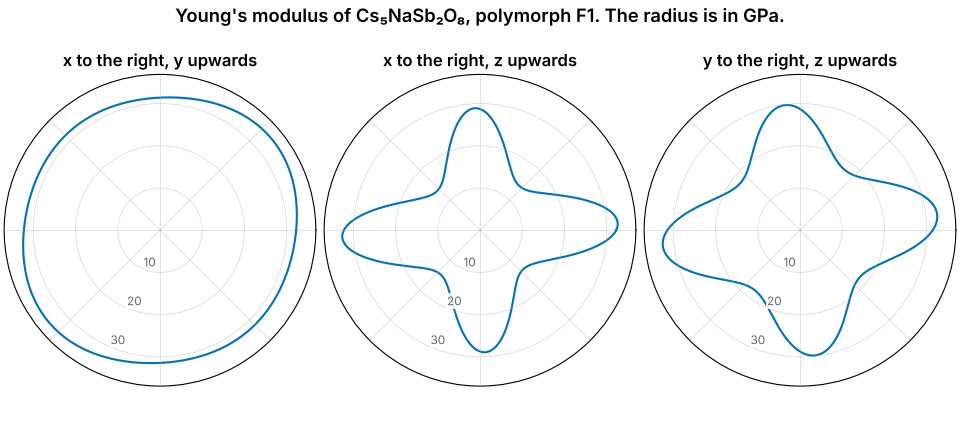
Young's modulus of polymorph F1 along each direction in the three Cartesian planes. An isotropic solid would give three equal circles. Over all directions, in these planes or not, it runs from 12.4 to 36.4 GPa.

### Sound and the Debye temperature

With the standard atomic masses, the cell's 2118.06 u in 714.85 Å³ make a density ρ of 4.920 g/cm³. In a polycrystal the longitudinal speed is √((K + 4G/3)/ρ) = 3.024 km/s and the transverse √(G/ρ) = 1.332 km/s. With these as v_l and v_t, Debye's mean speed is v = [(2/v_t³ + 1/v_l³)/3]^(−1/3) = 1.504 km/s. Averaging the single crystal's own 1/v³ over directions gives 1.475 km/s instead. With 32 atoms in the cell, Debye's wave number is k_D = (6π² N/V)^(1/3) = 1.3840 per Å, and the Debye temperature is ħ k_D v/k_B = 159 K. It governs the lattice's heat capacity at low temperatures, and ignores the optical branches.

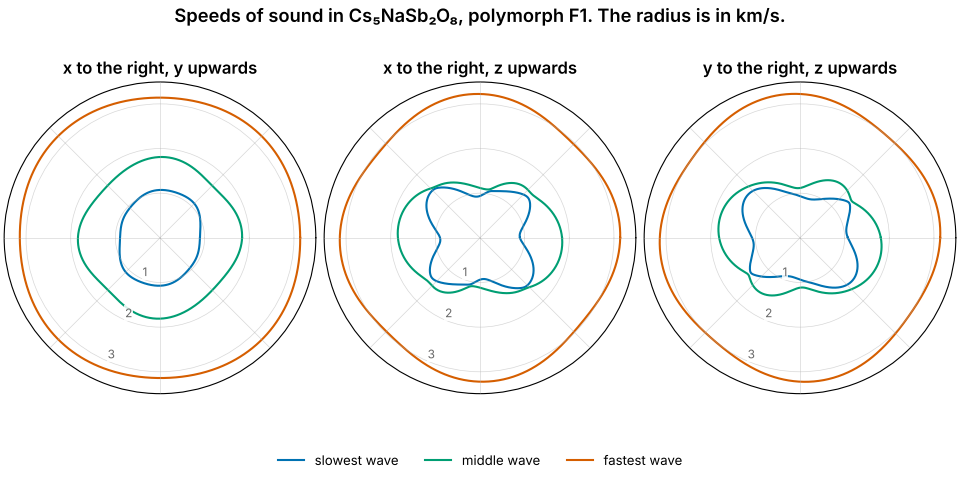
The phase speeds of the three sound waves of polymorph F1 along each direction in the three Cartesian planes. In these planes the slowest falls to 0.89 km/s, and the fastest reaches 3.23 km/s.

For error bars, the working above was repeated on 1,000 tensors. In each, every independent constant was shifted by a Gaussian draw with a standard deviation of 0.63 GPa. The noise in the pressure, 0.26 GPa, was drawn once for all the constants whose indices are both at most 3, and separately for each that has one such index. Half the range that holds the middle 68% of the results gives K = 33.3 ± 0.4 GPa, G = 8.7 ± 0.4 GPa, a Young's modulus of 24.1 ± 1.0 GPa, a Poisson's ratio of 0.380 ± 0.005, a longitudinal speed of 3.02 ± 0.02 km/s, a transverse speed of 1.33 ± 0.03 km/s and a Debye temperature of 159 ± 3 K. These leave out the uncertainty of Hill's mean itself, which the bounds put within ±0.1 GPa for K and ±1.3 GPa for G.

### Films

A film that is held to a substrate has an equal strain e in its plane and no stress on its faces. Its energy per volume is M e², where M is the plane's biaxial modulus, and its strain along the normal is proportional to e. The tensor gives these for the low-index planes:

| plane | biaxial modulus (GPa) | normal strain over e | energy at a misfit of 2% (meV/atom) |
| --- | --- | --- | --- |
| (1 0 0) | 52.5 | -1.01 | 2.9 |
| (0 1 0) | 51.5 | -1.02 | 2.9 |
| (0 0 1) | 39.9 | -1.09 | 2.2 |
| (1 1 0) | 55.6 | -0.96 | 3.1 |
| (1 0 1) | 29.7 | -1.38 | 1.7 |
| (1 0 −1) | 28.1 | -1.40 | 1.6 |
| (1 −1 0) | 56.3 | -0.93 | 3.1 |
| (0 1 1) | 33.5 | -1.30 | 1.9 |
| (0 1 −1) | 33.0 | -1.30 | 1.8 |
| (1 1 1) | 28.0 | -1.44 | 1.6 |
| (1 1 −1) | 47.3 | -1.03 | 2.6 |
| (1 −1 1) | 37.7 | -1.21 | 2.1 |
| (1 −1 −1) | 29.7 | -1.38 | 1.7 |

### How far to trust it

These are the constants of a perfect crystal at 0 K without vibrations. Warming usually softens a crystal, and pores soften a polycrystal much more. No error bar here covers the functional's own error.

## Ideal strength of Cs5NaSb2O8, polymorph F1

The ideal strength is the highest stress that a perfect crystal bears before it gives way. A real one fails at its flaws far sooner, but the ideal strength sets the limit, and shows which bonds go first and whether shear or tension is the easier way to fail.

The values are for this polymorph's structure F1-1.

The settings and the unstrained structure are those of the elastic constants: VASP with plane waves up to 600 eV and r²SCAN+rVV10, in a cell of 32 atoms with a 2×2×2 k-mesh. There is no spin polarisation or spin–orbit coupling. A load is applied in steps, each to the last one's relaxed cell. One strain is imposed, and the other five and the atoms relax until those stresses match the unstrained cell's, to forces under 10 meV/Å, or 20 after eight points. A relaxation starts from a guess in the open learned potential PET-OMat, where that stays near the start. That guess could break a bond too soon, so where the stress falls by over 3% straight after its highest, the step is done again without it. A load ends once its stress has fallen by about 2% from its highest, or after twelve steps, or at a step that doesn't settle. So only the first peak is found, which may be a slip or a change of structure rather than a fracture. The first pull is across the most widely spaced planes. The shear slides the most widely spaced planes along their shortest repeat, in one sense only. The cell keeps whatever symmetry the load leaves it, so a weaker way of failing that breaks that symmetry, or needs a larger cell, would be missed. The numbers of k-points and of points in the Fourier grids stay as they were, so along a stretch the k-mesh gets finer and the grids coarser.

For each point the listings have VASP's last cycle, its energy in eV and its stress, and then the largest force. The stress is in kbar, in the order xx, yy, zz, xy, yz, zx, and is positive in compression. In the tables it is multiplied by −0.1 and resolved on the load. It is the true stress, and the strain is the engineering one. Normal stresses first have the finite basis's offset taken off, which is 0.101 GPa, with tension positive, times the unstrained volume over the cell's own. The unstrained cell keeps a stress of -0.004 -0.002 -0.006 -0.022 -0.009 -0.006 GPa, with tension positive and in the order xx, yy, zz, yz, xz, xy. Indices are the conventional cell's, and Cartesian directions refer to the frame that has x along a. The unstrained cell's last point was:

```
DAV:  14    -0.519288911213E+03   -0.41437E-08   -0.39891E-08  1575   0.368E-03
   1 F= -.51928891E+03 E0= -.51928891E+03  d E =-.565291E-21
  in kB      -0.97326    -0.99515    -0.95279     0.06231     0.21564     0.08914
```

Gaps are followed on the k-mesh alone, whose points are in the calculated cell's reciprocal vectors, so the true one may be smaller.

The levels, in eV, are:

```
on the mesh  k = 0.0000 0.0000 0.0000  highest filled 1.4503  lowest empty 4.9916
```

The gap is 4.9916 − 1.4503 = 3.5413 eV.

### The pull across (0 0 1)

In Cartesian axes the pull is along (0.00, 0.00, 1.00). Each step adds a strain of 4% to the last cell. Step 4, where the stress falls, started without a guess.

Step 1:

```
point 1
DAV:  11    -0.518904959434E+03    0.64496E-06   -0.57110E-07  2295   0.117E-02
   1 F= -.51890496E+03 E0= -.51890496E+03  d E =-.214817E-30
  in kB     -14.36831   -14.43885   -42.08878     0.10971     0.28412     0.09294
  largest force 1225.6 meV/Å
point 2
DAV:  12    -0.519195887047E+03    0.14648E-05   -0.10359E-06  2340   0.172E-02
   1 F= -.51919589E+03 E0= -.51919589E+03  d E =-.364711E-22
  in kB      -1.41302    -1.39713    -9.99609     0.05331     0.44827     0.19121
  largest force 121.4 meV/Å
point 3
DAV:  10    -0.519198670742E+03    0.50203E-06   -0.14207E-06  2235   0.154E-02
   1 F= -.51919867E+03 E0= -.51919867E+03  d E =-.546374E-23
  in kB      -0.92842    -1.06123   -11.10552     0.06791     0.25349     0.09145
  largest force 26.8 meV/Å
point 4
DAV:  11    -0.519198965498E+03    0.85296E-07   -0.80114E-07  2040   0.130E-02
   1 F= -.51919897E+03 E0= -.51919897E+03  d E =-.100349E-22
  in kB      -0.92878    -0.99347   -11.02689     0.07704     0.32007     0.12470
  largest force 10.2 meV/Å
point 5
DAV:   7    -0.519198952028E+03    0.96364E-06   -0.89673E-07  2115   0.117E-02
   1 F= -.51919895E+03 E0= -.51919895E+03  d E =-.150526E-22
  in kB      -1.01472    -0.95353   -10.91116     0.05610     0.24246     0.09139
  largest force 11.0 meV/Å
point 6
DAV:   7    -0.519198979469E+03    0.62933E-06   -0.43940E-06  2820   0.201E-02
   1 F= -.51919898E+03 E0= -.51919898E+03  d E =-.279200E-22
  in kB      -1.05861    -0.99903   -10.90235     0.04030     0.16551     0.06905
  largest force 14.2 meV/Å
point 7
DAV:  11    -0.519188936998E+03    0.81375E-06   -0.14368E-05  3690   0.224E-02
   1 F= -.51918894E+03 E0= -.51918894E+03  d E =-.126895E-22
  in kB      -1.76786    -1.18297   -11.12542    -0.31838    -0.36023     0.32293
  largest force 117.4 meV/Å
point 8
DAV:  10    -0.519199029968E+03   -0.10760E-05   -0.90022E-06  3255   0.267E-02
   1 F= -.51919903E+03 E0= -.51919903E+03  d E =-.502142E-22
  in kB      -0.89294    -0.86081   -10.72134     0.08209     0.28019     0.17787
  largest force 21.8 meV/Å
point 9
DAV:   9    -0.519199503457E+03    0.10156E-05   -0.10542E-05  3555   0.247E-02
   1 F= -.51919950E+03 E0= -.51919950E+03  d E =-.147223E-21
  in kB      -1.09802    -1.04670   -11.05396     0.02960     0.21249     0.13525
  largest force 16.4 meV/Å
```

The last point's cell, positions and forces are:

```
  volume of cell :      722.07
      direct lattice vectors                 reciprocal lattice vectors
     8.616102019  0.016656544  0.027517421     0.116059896  0.000234639  0.000442882
    -0.017594298  8.616325274  0.045750699    -0.000229040  0.116050487  0.001469372
    -0.036863005 -0.123211468  9.725452419    -0.000327305 -0.000546591  0.102814815

 POSITION                                       TOTAL-FORCE (eV/Angst)
 -----------------------------------------------------------------------------------
      2.78552      5.77846      3.29506        -0.000029     -0.000424      0.000921
      5.71809      5.71530      1.55093         0.003335      0.003941     -0.007633
      2.80199      2.79378      1.61714        -0.003473     -0.003096     -0.008412
      5.70349      2.86400      3.40978         0.002006      0.000122     -0.001906
      2.85815      5.64577      6.38894        -0.002006     -0.000122      0.001906
      5.75965      5.71599      8.18158         0.003473      0.003096      0.008412
      2.84356      2.79447      8.24779        -0.003335     -0.003941      0.007633
      5.77612      2.73131      6.50366         0.000029      0.000424     -0.000921
      6.21807      8.40588      0.11436         0.000001     -0.002000     -0.001081
      2.34448      8.33735      4.96000        -0.000708      0.000164     -0.003352
      6.21716      0.17242      4.83872         0.000708     -0.000164      0.003352
      2.34358      0.10389      9.68436        -0.000001      0.002000      0.001081
      8.38416      6.25300      0.08563        -0.004740     -0.000258     -0.000293
      0.19153      6.17192      4.91821         0.002164      0.000527      0.000570
      8.37012      2.33785      4.88051        -0.002164     -0.000527     -0.000570
      0.17749      2.25678      9.71309         0.004740      0.000258      0.000293
      4.30961      4.22087      7.33388         0.000597      0.014753     -0.007012
      4.25203      4.28890      2.46484        -0.000597     -0.014753      0.007012
      6.50944      2.03391      4.90543         0.000507      0.000429     -0.004096
      2.07673      2.08694      0.01904         0.003986      0.005212     -0.008678
      6.48491      6.42283      9.77968        -0.003986     -0.005212      0.008678
      2.05220      6.47586      4.89329        -0.000507     -0.000429      0.004096
      4.28491      8.52856      7.35338         0.001121     -0.000085     -0.000160
      5.96357      5.94347      4.89924        -0.001855      0.000299      0.001543
      2.57411      5.87723      9.75289         0.000691      0.000950      0.003751
      5.98754      2.63254      0.04583        -0.000691     -0.000950     -0.003751
      2.59807      2.56630      4.89948         0.001855     -0.000299     -0.001543
      8.59471      4.29181      2.48141        -0.002220      0.000014      0.001111
      8.55349      8.53878      7.36673        -0.000679      0.000401     -0.001131
      4.27673     -0.01879      2.44534        -0.001121      0.000085      0.000160
      0.00815     -0.02901      2.43199         0.000679     -0.000401      0.001131
     -0.03306      4.21796      7.31731         0.002220     -0.000014     -0.001111
 -----------------------------------------------------------------------------------
    total drift:                                0.000000      0.000000     -0.000000
```

The levels, in eV, are:

```
on the mesh  k = 0.5000 0.5000 0.0000  highest filled 1.3970  lowest empty 5.9588
on the mesh  k = 0.0000 0.0000 0.0000  highest filled 1.3617  lowest empty 4.9223
```

The gap is 4.9223 − 1.3970 = 3.5253 eV.

Step 2:

```
point 1
DAV:  11    -0.518656682304E+03    0.74277E-06   -0.48697E-07  2235   0.137E-02
   1 F= -.51865668E+03 E0= -.51865668E+03  d E =-.570131E-31
  in kB     -13.96899   -13.93244   -49.25692     0.02554     0.28805     0.13049
  largest force 1180.9 meV/Å
point 2
DAV:  12    -0.518945479137E+03    0.14657E-05   -0.16495E-06  2415   0.198E-02
   1 F= -.51894548E+03 E0= -.51894548E+03  d E =-.227606E-21
  in kB      -0.67877    -1.13080   -17.41310     0.09685     0.48769     0.12974
  largest force 115.3 meV/Å
point 3
DAV:  10    -0.518947030961E+03   -0.95974E-07   -0.16292E-06  2160   0.153E-02
   1 F= -.51894703E+03 E0= -.51894703E+03  d E =-.242410E-17
  in kB      -1.16702    -1.01078   -19.41857     0.04366     0.23924     0.12497
  largest force 16.3 meV/Å
point 4
DAV:   7    -0.518947097145E+03   -0.11550E-05   -0.22490E-06  2295   0.192E-02
   1 F= -.51894710E+03 E0= -.51894710E+03  d E =-.395164E-15
  in kB      -0.77533    -0.84566   -19.09539     0.06711     0.28476     0.08481
  largest force 9.9 meV/Å
point 5
DAV:  13    -0.518904815346E+03    0.91650E-06   -0.31764E-06  2445   0.234E-02
   1 F= -.51890482E+03 E0= -.51890482E+03  d E =-.776341E-12
  in kB       1.37221    -2.23604   -16.83166     0.24588     0.32406    -0.84710
  largest force 229.2 meV/Å
point 6
DAV:  12    -0.518946837967E+03   -0.56938E-07   -0.16444E-06  2280   0.175E-02
   1 F= -.51894684E+03 E0= -.51894684E+03  d E =-.469029E-12
  in kB      -0.65429    -0.90888   -18.82383     0.08094     0.32810     0.03408
  largest force 23.1 meV/Å
point 7
DAV:   7    -0.518947039618E+03    0.12362E-05   -0.58852E-06  3375   0.174E-02
   1 F= -.51894704E+03 E0= -.51894704E+03  d E =-.928195E-12
  in kB      -0.79738    -0.90898   -18.94711     0.07355     0.31003     0.07852
  largest force 9.4 meV/Å
point 8
DAV:  10    -0.518945059454E+03    0.10412E-05   -0.61781E-06  3405   0.216E-02
   1 F= -.51894506E+03 E0= -.51894506E+03  d E =-.322491E-11
  in kB      -1.96930    -1.71932   -20.03848    -0.01401     0.13929     0.18218
  largest force 78.4 meV/Å
point 9
DAV:  10    -0.518947106340E+03   -0.29087E-06   -0.73204E-06  3300   0.156E-02
   1 F= -.51894711E+03 E0= -.51894711E+03  d E =-.551143E-11
  in kB      -1.03165    -1.00913   -19.18567     0.05291     0.26628     0.10762
  largest force 4.8 meV/Å
```

The last point's cell, positions and forces are:

```
  volume of cell :      731.65
      direct lattice vectors                 reciprocal lattice vectors
     8.505889469  0.014448634  0.025583701     0.117563745  0.000265288  0.000467051
    -0.019365538  8.503592573  0.044497727    -0.000204118  0.117589282  0.001454054
    -0.039899987 -0.125140455 10.114502929    -0.000296469 -0.000517993  0.098860355

 POSITION                                       TOTAL-FORCE (eV/Angst)
 -----------------------------------------------------------------------------------
      2.76177      5.67903      3.49353        -0.001677      0.000567      0.004438
      5.62545      5.62509      1.54523         0.000680      0.001012     -0.000932
      2.77214      2.76234      1.62718        -0.001351     -0.000926     -0.004083
      5.62674      2.82789      3.58796         0.000328     -0.001801      0.000822
      2.81988      5.56501      6.59662        -0.000328      0.001801     -0.000822
      5.67448      5.63056      8.55741         0.001351      0.000926      0.004083
      2.82118      2.76781      8.63936        -0.000680     -0.001012      0.000932
      5.68486      2.71388      6.69105         0.001677     -0.000567     -0.004438
      6.11817      8.31322      0.11582         0.000792      0.000049      0.000213
      2.33029      8.24429      5.14787        -0.000446     -0.002380      0.001557
      6.11634      0.14861      5.03671         0.000446      0.002380     -0.001557
      2.32846      0.07968     10.06876        -0.000792     -0.000049     -0.000213
      8.29147      6.15037      0.08893        -0.000651      0.000006      0.000683
      0.16615      6.07351      5.11143         0.003389      0.001416     -0.000081
      8.28047      2.31939      5.07315        -0.003389     -0.001416      0.000081
      0.15515      2.24253     10.09565         0.000651     -0.000006     -0.000683
      4.24113      4.16923      7.62160        -0.000623      0.001978     -0.000241
      4.20549      4.22367      2.56298         0.000623     -0.001978      0.000241
      6.42311      2.00617      5.09632         0.000956      0.001568      0.004025
      2.05299      2.06060      0.02118         0.002514      0.001724      0.001724
      6.39363      6.33230     10.16340        -0.002514     -0.001724     -0.001724
      2.02351      6.38673      5.08827        -0.000956     -0.001568     -0.004025
      4.21554      8.41557      7.64309         0.000249      0.000239     -0.000056
      5.85320      5.83202      5.11751        -0.000069      0.000723     -0.000664
      2.60494      5.88962      0.05419         0.000509      0.000526      0.000330
      5.84168      2.50328     10.13039        -0.000509     -0.000526     -0.000330
      2.59343      2.56088      5.06708         0.000069     -0.000723      0.000664
      8.46891      4.23234      2.57632        -0.000176     -0.001673     -0.000390
      8.44636      8.42255      7.65431        -0.000037     -0.001035      0.000256
      4.23109     -0.02267      2.54149        -0.000249     -0.000239      0.000056
      0.00026     -0.02965      2.53028         0.000037      0.001035     -0.000256
     -0.02228      4.16056      7.60827         0.000176      0.001673      0.000390
 -----------------------------------------------------------------------------------
    total drift:                               -0.000000      0.000000     -0.000000
```

The levels, in eV, are:

```
on the mesh  k = 0.5000 0.5000 0.0000  highest filled 1.3837  lowest empty 5.8854
on the mesh  k = 0.0000 0.0000 0.0000  highest filled 1.2635  lowest empty 4.8281
```

The gap is 4.8281 − 1.3837 = 3.4444 eV.

Step 3:

```
point 1
DAV:  11    -0.518267442014E+03    0.78435E-06   -0.65179E-07  2250   0.141E-02
   1 F= -.51826744E+03 E0= -.51826744E+03  d E =-.625646E-12
  in kB     -13.29170   -13.28536   -54.94539     0.04964     0.33162     0.10078
  largest force 1163.8 meV/Å
point 2
DAV:  12    -0.518547178883E+03   -0.43168E-06   -0.65125E-06  3330   0.196E-02
   1 F= -.51854718E+03 E0= -.51854718E+03  d E =-.678650E-24
  in kB      -0.40342    -0.26974   -24.42977     0.04551     0.26053     0.08593
  largest force 111.7 meV/Å
point 3
DAV:  10    -0.518549967661E+03    0.15377E-05   -0.24011E-06  2460   0.167E-02
   1 F= -.51854997E+03 E0= -.51854997E+03  d E =-.199131E-21
  in kB      -0.88745    -0.98793   -26.88911     0.07694     0.38956     0.09428
  largest force 18.6 meV/Å
point 4
DAV:   9    -0.518549557417E+03    0.13887E-05   -0.10565E-05  3525   0.196E-02
   1 F= -.51854956E+03 E0= -.51854956E+03  d E =-.412865E-20
  in kB      -0.98898    -0.98948   -26.96146     0.05814     0.30223     0.11775
  largest force 15.2 meV/Å
point 5
DAV:   8    -0.518550008254E+03   -0.14353E-05   -0.74298E-06  2895   0.240E-02
   1 F= -.51855001E+03 E0= -.51855001E+03  d E =-.595585E-17
  in kB      -0.96922    -0.96309   -26.64530     0.04481     0.34703     0.10108
  largest force 6.8 meV/Å
```

The last point's cell, positions and forces are:

```
  volume of cell :      743.91
      direct lattice vectors                 reciprocal lattice vectors
     8.409369791  0.012182290  0.018536619     0.118913304  0.000298559  0.000561972
    -0.021221838  8.409122020  0.023026769    -0.000176061  0.118913318  0.001722508
    -0.049330108 -0.152448600 10.519243978    -0.000209159 -0.000260829  0.095059105

 POSITION                                       TOTAL-FORCE (eV/Angst)
 -----------------------------------------------------------------------------------
      2.72631      5.59433      3.68543         0.002054     -0.002052     -0.001715
      5.52179      5.53227      1.53406         0.001403     -0.000491     -0.001869
      2.72641      2.72520      1.61616         0.001335      0.000710      0.002290
      5.52980      2.79517      3.76435         0.000093      0.001102     -0.001572
      2.80902      5.47368      6.79646        -0.000093     -0.001102      0.001572
      5.61241      5.54365      8.94465        -0.001335     -0.000710     -0.002290
      2.81703      2.73658      9.02674        -0.001403      0.000491      0.001869
      5.61251      2.67452      6.87538        -0.002054      0.002052      0.001715
      6.02864      8.22982      0.14466        -0.001159      0.000262      0.000178
      2.31318      8.15026      5.36006         0.001306      0.000534      0.000539
      6.02564      0.11859      5.20075        -0.001306     -0.000534     -0.000539
      2.31018      0.03904     10.41615         0.001159     -0.000262     -0.000178
      8.20681      6.05791      0.12726         0.000247      0.000734     -0.000514
      0.14708      5.96950      5.33024        -0.001347      0.000274     -0.000163
      8.19173      2.29936      5.23057         0.001347     -0.000274      0.000163
      0.13200      2.21095     10.43355        -0.000247     -0.000734      0.000514
      4.20559      4.10785      7.91087         0.002335      0.000832      0.000730
      4.13323      4.16101      2.64994        -0.002335     -0.000832     -0.000730
      6.33904      1.97280      5.26939         0.003731     -0.003199     -0.002325
      1.98467      1.89019     10.50596        -0.002352     -0.000927     -0.006328
      6.35415      6.37866      0.05485         0.002352      0.000927      0.006328
      1.99978      6.29605      5.29142        -0.003731      0.003199      0.002325
      4.17558      8.29775      7.92121         0.000665      0.000054     -0.000301
      5.75796      5.72850      5.28204         0.000697      0.000938      0.000550
      2.59618      5.80300      0.02783        -0.000779      0.001111     -0.001334
      5.74263      2.46585     10.53297         0.000779     -0.001111      0.001334
      2.58086      2.54036      5.27877        -0.000697     -0.000938     -0.000550
      8.38093      4.17019      2.65970         0.000087      0.000054      0.000283
      8.34038      8.30440      7.92427        -0.000322     -0.000008     -0.000299
      4.16324     -0.02890      2.63960        -0.000665     -0.000054      0.000301
     -0.00156     -0.03554      2.63654         0.000322      0.000008      0.000299
     -0.04212      4.09866      7.90111        -0.000087     -0.000054     -0.000283
 -----------------------------------------------------------------------------------
    total drift:                                0.000000     -0.000000      0.000000
```

The levels, in eV, are:

```
on the mesh  k = 0.5000 0.5000 0.0000  highest filled 1.3607  lowest empty 5.7891
on the mesh  k = 0.0000 0.0000 0.0000  highest filled 1.1671  lowest empty 4.7017
```

The gap is 4.7017 − 1.3607 = 3.3410 eV.

Step 4:

```
point 1
DAV:  12    -0.517741971957E+03   -0.32744E-06   -0.40126E-07  2160   0.133E-02
   1 F= -.51774197E+03 E0= -.51774197E+03  d E =-.116638E-16
  in kB     -12.49670   -12.48317   -60.08149     0.06442     0.26852     0.06008
  largest force 1163.3 meV/Å
point 2
DAV:  14    -0.518009144027E+03   -0.35187E-06   -0.85063E-07  2070   0.186E-02
   1 F= -.51800914E+03 E0= -.51800914E+03  d E =-.116180E-18
  in kB      -0.52826    -0.23393   -31.39605     0.03891     0.30245    -0.15019
  largest force 129.7 meV/Å
point 3
DAV:  14    -0.517996988927E+03    0.10568E-06   -0.70450E-07  2055   0.150E-02
   1 F= -.51799699E+03 E0= -.51799699E+03  d E =-.373270E-16
  in kB      -0.42101    -1.75888   -33.28025    -0.11760     0.02147    -0.19991
  largest force 105.8 meV/Å
point 4
DAV:  12    -0.518035547404E+03   -0.32144E-06   -0.36131E-06  2670   0.176E-02
   1 F= -.51803555E+03 E0= -.51803555E+03  d E =-.121025E-27
  in kB      -0.87235    -2.06334   -33.86562     0.00513    -0.38738    -0.03749
  largest force 187.5 meV/Å
point 5
DAV:  12    -0.518052916468E+03    0.38926E-09   -0.84595E-07  2250   0.147E-02
   1 F= -.51805292E+03 E0= -.51805292E+03  d E =-.240228E-22
  in kB      -1.33505    -0.95206   -31.82898     0.21588    -0.08747     0.09012
  largest force 166.7 meV/Å
point 6
DAV:  13    -0.518064867138E+03   -0.60968E-06   -0.11977E-06  2220   0.172E-02
   1 F= -.51806487E+03 E0= -.51806487E+03  d E =-.306099E-16
  in kB      -2.31518     1.65379   -26.13546     0.51340     1.95544     1.39719
  largest force 425.1 meV/Å
point 7
DAV:  15    -0.518075012305E+03    0.64935E-06   -0.63509E-07  2085   0.146E-02
   1 F= -.51807501E+03 E0= -.51807501E+03  d E =-.138108E-23
  in kB      -2.27111    -1.80990   -24.08838    -0.39433     1.63510     1.09404
  largest force 271.3 meV/Å
point 8
DAV:  12    -0.518093186755E+03    0.53551E-06   -0.16983E-06  2340   0.181E-02
   1 F= -.51809319E+03 E0= -.51809319E+03  d E =-.135027E-22
  in kB      -0.55955    -1.20373   -21.99291     0.23067     0.31437     0.89914
  largest force 221.8 meV/Å
point 9
DAV:  12    -0.518080666607E+03   -0.15396E-06   -0.22826E-06  2595   0.158E-02
   1 F= -.51808067E+03 E0= -.51808067E+03  d E =-.132955E-15
  in kB      -0.26579    -0.43290   -25.46441     0.09203    -1.09509     0.32333
  largest force 197.2 meV/Å
point 10
DAV:  12    -0.518104496929E+03    0.90066E-06   -0.15170E-06  2415   0.147E-02
   1 F= -.51810450E+03 E0= -.51810450E+03  d E =-.600664E-20
  in kB      -1.40185    -0.80829   -25.45690    -0.05568     1.04361     0.12331
  largest force 104.4 meV/Å
point 11
DAV:  12    -0.518110058195E+03    0.10593E-06   -0.16375E-06  2475   0.161E-02
   1 F= -.51811006E+03 E0= -.51811006E+03  d E =-.109535E-17
  in kB      -0.65682    -1.44658   -24.47734     0.16431     0.36747     0.30827
  largest force 105.7 meV/Å
point 12
DAV:  11    -0.518115858842E+03    0.51229E-06   -0.26203E-06  2595   0.163E-02
   1 F= -.51811586E+03 E0= -.51811586E+03  d E =-.106139E-16
  in kB      -1.58318    -0.56776   -22.81773     0.07277     0.49161     0.63396
  largest force 88.4 meV/Å
point 13
DAV:  11    -0.518114425525E+03    0.60958E-06   -0.35620E-06  2640   0.168E-02
   1 F= -.51811443E+03 E0= -.51811443E+03  d E =-.473699E-15
  in kB      -1.52851    -1.72767   -23.63280     0.08136     0.85859     0.75359
  largest force 103.2 meV/Å
point 14
DAV:  10    -0.518118114985E+03   -0.54641E-06   -0.26805E-06  2415   0.146E-02
   1 F= -.51811811E+03 E0= -.51811811E+03  d E =-.746460E-14
  in kB      -0.86245    -0.97321   -23.44040     0.00267     0.59927     0.29601
  largest force 28.9 meV/Å
point 15
DAV:  10    -0.518120213208E+03    0.15166E-05   -0.56930E-07  2040   0.127E-02
   1 F= -.51812021E+03 E0= -.51812021E+03  d E =-.836487E-14
  in kB      -1.02544    -1.06481   -23.50514     0.07205     0.54388     0.27405
  largest force 17.7 meV/Å
point 16
DAV:  11    -0.518120210427E+03    0.22777E-06   -0.66873E-06  3375   0.144E-02
   1 F= -.51812021E+03 E0= -.51812021E+03  d E =-.926931E-13
  in kB      -1.21876    -1.22388   -23.26286     0.14710     0.59744     0.29783
  largest force 35.9 meV/Å
point 17
DAV:  10    -0.518120681985E+03    0.68804E-06   -0.10409E-06  2190   0.156E-02
   1 F= -.51812068E+03 E0= -.51812068E+03  d E =-.670845E-14
  in kB      -1.01131    -0.82780   -22.57886     0.13915     0.60090     0.25421
  largest force 26.7 meV/Å
point 18
DAV:  10    -0.518120033154E+03    0.83269E-06   -0.21896E-06  2295   0.168E-02
   1 F= -.51812003E+03 E0= -.51812003E+03  d E =-.370675E-13
  in kB      -1.09066    -0.92287   -22.86058    -0.03918     0.47420     0.44921
  largest force 23.5 meV/Å
```

The last point's cell, positions and forces are:

```
  volume of cell :      760.52
      direct lattice vectors                 reciprocal lattice vectors
     8.331582760 -0.002553547 -0.155639559     0.120082286  0.000564733  0.003045889
    -0.035784024  8.350827808 -0.137550072     0.000110804  0.119814403  0.003965712
    -0.275843395 -0.361913752 10.942057685     0.001709440  0.001514192  0.091483665

 POSITION                                       TOTAL-FORCE (eV/Angst)
 -----------------------------------------------------------------------------------
      2.58307      5.41542      3.67244        -0.001256      0.000452      0.000980
      5.38495      5.15848      1.38768         0.010749      0.015578     -0.010136
      2.50622      2.52251      1.32693         0.000180      0.000309     -0.016593
      5.09132      2.61279      3.89280        -0.008137      0.005955     -0.013449
      2.92863      5.37357      6.75607         0.008137     -0.005955      0.013449
      5.51373      5.46385      9.32194        -0.000180     -0.000309      0.016593
      2.63500      2.82788      9.26119        -0.010749     -0.015578      0.010136
      5.43688      2.57094      6.97643         0.001256     -0.000452     -0.000980
      5.88221      8.06036      0.56701        -0.001538     -0.014237     -0.002552
      2.16226      7.99412      5.35323        -0.008529      0.010979      0.001751
      5.85770     -0.00775      5.29563         0.008529     -0.010979     -0.001751
      2.13775     -0.07400     10.08186         0.001538      0.014237      0.002552
      8.15239      5.99494      0.41580         0.000578      0.002126      0.001372
      0.11260      5.76876      5.48766         0.009473     -0.004715     -0.004993
      7.90735      2.21760      5.16121        -0.009473      0.004715      0.004993
     -0.13244      1.99142     10.23307        -0.000578     -0.002126     -0.001372
      4.14984      4.06651      8.13986        -0.000167      0.004198     -0.000405
      3.87011      3.91985      2.50901         0.000167     -0.004198      0.000405
      6.06494      1.86517      5.33261         0.018411      0.009087      0.011434
      1.71069      1.71333     10.49559         0.010303     -0.005054      0.002162
      6.30927      6.27303      0.15328        -0.010303      0.005054     -0.002162
      1.95501      6.12119      5.31625        -0.018411     -0.009087     -0.011434
      4.17359      7.94992      7.90356        -0.000037     -0.005871      0.001428
      5.62872      5.52729      4.90506        -0.001654     -0.000380      0.000066
      2.56373      5.90829     -0.11350        -0.003030     -0.000538     -0.000382
      5.45622      2.07807     10.76237         0.003030      0.000538      0.000382
      2.39124      2.45907      5.74381         0.001654      0.000380     -0.000066
      0.02395      3.88118      2.65092         0.001811     -0.002668      0.000110
     -0.10921     -0.15636      7.78432         0.002241      0.000627     -0.002010
      3.84637      0.03644      2.74531         0.000037      0.005871     -0.001428
      8.12917      8.14272      2.86454        -0.002241     -0.000627      0.002010
      7.99601      4.10518      7.99795        -0.001811      0.002668     -0.000110
 -----------------------------------------------------------------------------------
    total drift:                                0.000000     -0.000000     -0.000000
```

The levels, in eV, are:

```
on the mesh  k = 0.5000 0.5000 0.0000  highest filled 1.2351  lowest empty 5.6244
on the mesh  k = 0.0000 0.0000 0.0000  highest filled 1.1727  lowest empty 4.4898
```

The gap is 4.4898 − 1.2351 = 3.2547 eV.

The table follows the longest of each kind of bond that the unstrained crystal has, which are the contacts within 1.2 times an atom's nearest distance and under 1 Å longer than the sum of the covalent radii, or else under 1.1 times that sum, counting only a cation's distances to anions. Together, the steps are:

| strain (%) | stress (GPa) | energy (meV/atom) | volume (Å³/atom) | space group | gap on the mesh (eV) | longest Cs–O (Å) | longest Na–O (Å) | longest Sb–O (Å) |
| --- | --- | --- | --- | --- | --- | --- | --- | --- |
| 0.00 | -0.006 | 0.00 | 22.339 | P-1 | 3.541 | 3.430 | 2.257 | 1.890 |
| 4.00 | 1.005 | 2.79 | 22.565 | P-1 | 3.525 | 3.440 | 2.249 | 1.892 |
| 8.16 | 1.820 | 10.68 | 22.864 | P-1 | 3.444 | 3.587 | 2.251 | 1.894 |
| 12.49 | 2.568 | 23.09 | 23.247 | P-1 | 3.341 | 3.764 | 2.260 | 1.897 |
| 16.99 | 2.191 | 36.53 | 23.766 | P-1 | 3.255 | 4.801 | 2.291 | 1.903 |

In the relaxed steps the other five stresses stay within 0.034 GPa of the unstrained cell's. The first step's rise in stress over its strain is 25.3 GPa, where the elastic tensor, calculated separately, gives 28.8 for a very small one. The work of a step is the mean of stress times volume at its two ends, times its logarithmic strain, summed over the components. Up to step 3 that comes to 23.0 meV per atom, against a rise in energy of 23.1.

The highest stress is 2.57 GPa, at step 3, so the peak lies at a strain between 8.2 and 17.0%. If the curve bends downwards, no step rises by more than the one before it, so the peak is at most 2 × 2.568 − 1.820 = 3.32 GPa. The strength is then 2.57 to 3.32 GPa. At step 4 the bond that has stretched most in proportion, which need not be the longest, is Cs–O, from 3.12 Å at rest to 4.42.

### The shear on (0 0 −1) along [1 0 0]

In Cartesian axes the plane's normal is (0.00, 0.00, -1.00), and the side that it faces slides along (1.00, 0.00, 0.00). Each step adds a strain of 5.3% to the last cell.

Step 1:

```
point 1
DAV:  11    -0.519038825477E+03    0.84890E-06   -0.50284E-07  2160   0.121E-02
   1 F= -.51903883E+03 E0= -.51903883E+03  d E =-.114790E-20
  in kB      -1.06504    -0.56310     1.28398    -0.70495     0.04004    20.89040
  largest force 1075.4 meV/Å
point 2
DAV:  11    -0.519192034344E+03    0.84802E-06   -0.50724E-06  2730   0.195E-02
   1 F= -.51919203E+03 E0= -.51919203E+03  d E =-.629710E-22
  in kB      -1.55987    -1.13105    -4.16911    -0.30659     0.47890     7.38104
  largest force 154.5 meV/Å
point 3
DAV:  13    -0.519187558427E+03    0.57093E-06   -0.14879E-06  2250   0.154E-02
   1 F= -.51918756E+03 E0= -.51918756E+03  d E =-.752252E-22
  in kB      -2.70811    -1.34640    -2.37545     0.03366     0.18519     5.98360
  largest force 314.6 meV/Å
point 4
DAV:  15    -0.519210563827E+03    0.85407E-06   -0.82375E-06  3555   0.202E-02
   1 F= -.51921056E+03 E0= -.51921056E+03  d E =-.480115E-24
  in kB      -0.55016    -0.76012    -0.59855     0.08184     0.30939     7.88862
  largest force 69.7 meV/Å
point 5
DAV:  10    -0.519219708105E+03    0.28072E-06   -0.81200E-06  3300   0.208E-02
   1 F= -.51921971E+03 E0= -.51921971E+03  d E =-.145318E-21
  in kB      -1.69516    -1.33232    -2.68090     0.13122     0.34565     7.00251
  largest force 96.2 meV/Å
point 6
DAV:  10    -0.519222641117E+03    0.16164E-07   -0.11056E-06  2400   0.121E-02
   1 F= -.51922264E+03 E0= -.51922264E+03  d E =-.334104E-22
  in kB      -1.49035    -1.32267    -1.79907     0.19065     0.32002     6.59801
  largest force 73.2 meV/Å
point 7
DAV:  10    -0.519224035328E+03    0.80121E-06   -0.16345E-06  2295   0.205E-02
   1 F= -.51922404E+03 E0= -.51922404E+03  d E =-.147526E-23
  in kB      -1.08364    -1.26325    -0.94846     0.10647     0.21837     6.22554
  largest force 31.8 meV/Å
point 8
DAV:  11    -0.519224280213E+03    0.10414E-05   -0.62075E-06  2790   0.180E-02
   1 F= -.51922428E+03 E0= -.51922428E+03  d E =-.456814E-23
  in kB      -0.96809    -1.01536    -0.73590     0.17662     0.32704     6.27083
  largest force 34.7 meV/Å
point 9
DAV:  10    -0.519224522678E+03    0.30816E-06   -0.62247E-07  2070   0.830E-03
   1 F= -.51922452E+03 E0= -.51922452E+03  d E =-.130415E-23
  in kB      -0.95670    -0.93831    -0.74564     0.09119     0.25645     6.25117
  largest force 9.9 meV/Å
point 10
DAV:   9    -0.519224874633E+03    0.13018E-05   -0.15192E-05  4095   0.200E-02
   1 F= -.51922487E+03 E0= -.51922487E+03  d E =-.139770E-23
  in kB      -0.98901    -0.80976    -0.69081     0.11388     0.30275     6.28542
  largest force 20.2 meV/Å
point 11
DAV:   7    -0.519225163797E+03   -0.14200E-05   -0.65427E-06  2910   0.242E-02
   1 F= -.51922516E+03 E0= -.51922516E+03  d E =-.321462E-23
  in kB      -0.93470    -0.91836    -0.86773     0.10830     0.27434     6.33686
  largest force 22.6 meV/Å
point 12
DAV:  11    -0.519225108456E+03    0.18135E-06   -0.42952E-07  2055   0.104E-02
   1 F= -.51922511E+03 E0= -.51922511E+03  d E =-.887691E-23
  in kB      -0.96842    -1.27894    -1.22133     0.12251     0.23755     6.42188
  largest force 41.5 meV/Å
point 13
DAV:  10    -0.519225432498E+03    0.62573E-09   -0.89990E-07  2055   0.115E-02
   1 F= -.51922543E+03 E0= -.51922543E+03  d E =-.280930E-23
  in kB      -0.99426    -1.29662    -1.24899     0.01172     0.16979     6.29605
  largest force 28.0 meV/Å
point 14
DAV:   7    -0.519225653782E+03    0.12726E-05   -0.54830E-06  3000   0.183E-02
   1 F= -.51922565E+03 E0= -.51922565E+03  d E =-.318475E-23
  in kB      -0.94611    -0.97255    -0.91440     0.01873     0.19926     6.25396
  largest force 13.2 meV/Å
```

The last point's cell, positions and forces are:

```
  volume of cell :      715.05
      direct lattice vectors                 reciprocal lattice vectors
     8.756304291 -0.001798159  0.007583750     0.114197585  0.000435318  0.006854519
    -0.036702557  8.760083220  0.055134159     0.000022226  0.114145436  0.001401952
    -0.559029016 -0.114370540  9.320792935    -0.000093047 -0.000675545  0.107273140

 POSITION                                       TOTAL-FORCE (eV/Angst)
 -----------------------------------------------------------------------------------
      2.79623      5.69906      3.31594         0.008870     -0.004143     -0.001275
      5.60535      5.63787      1.32759         0.000863     -0.000538      0.001636
      2.58854      2.68888      1.74678         0.006539      0.000789      0.005441
      5.78296      2.73905      3.01694         0.003721      0.002951      0.000229
      2.37761      5.90487      6.36657        -0.003721     -0.002951     -0.000229
      5.57203      5.95503      7.63673        -0.006539     -0.000789     -0.005441
      2.55523      3.00604      8.05592        -0.000863      0.000538     -0.001636
      5.36434      2.94485      6.06758        -0.008870      0.004143      0.001275
      6.27409      8.47119      0.24041         0.000411     -0.001708     -0.003259
      2.11116      8.43371      4.61601         0.001530      0.002965     -0.001794
      6.04941      0.21020      4.76750        -0.001530     -0.002965      0.001794
      1.88648      0.17273      9.14310        -0.000411      0.001708      0.003259
      8.45976      6.35595      0.28359         0.002194     -0.001682     -0.004155
     -0.03106      6.28728      4.50392         0.001094      0.001369      0.000162
      8.19163      2.35664      4.87959        -0.001094     -0.001369     -0.000162
     -0.29919      2.28796      9.09992        -0.002194      0.001682      0.004155
      3.97677      4.45452      7.04362        -0.000518      0.004616      0.002913
      4.18381      4.18940      2.33990         0.000518     -0.004616     -0.002913
      6.33477      2.07432      4.69755         0.011184     -0.000550     -0.007033
      1.55501      2.02121      9.32297        -0.000154     -0.006061     -0.007912
      6.60556      6.62270      0.06054         0.000154      0.006061      0.007912
      1.82580      6.56960      4.68596        -0.011184      0.000550      0.007033
      3.95080      8.62995      7.04598         0.001279     -0.000622      0.000173
      5.84748      6.07956      4.56955         0.000749      0.000295     -0.000998
      2.57684      6.15789      0.12825        -0.001003      0.000673     -0.000042
      5.58373      2.48602      9.25526         0.001003     -0.000673      0.000042
      2.31309      2.56435      4.81396        -0.000749     -0.000295      0.000998
     -0.15614      4.21330      2.35560        -0.000679     -0.001843     -0.001437
      8.29008      8.55310      7.03749        -0.000168     -0.001346     -0.000149
      4.20977      0.01397      2.33753        -0.001279      0.000622     -0.000173
     -0.12951      0.09082      2.34602         0.000168      0.001346      0.000149
      8.31671      4.43062      7.02791         0.000679      0.001843      0.001437
 -----------------------------------------------------------------------------------
    total drift:                                0.000000     -0.000000     -0.000000
```

The levels, in eV, are:

```
on the mesh  k = 0.0000 0.0000 0.0000  highest filled 1.4355  lowest empty 4.9681
```

The gap is 4.9681 − 1.4355 = 3.5326 eV.

Step 2:

```
point 1
DAV:  11    -0.518836059212E+03    0.25538E-06   -0.39942E-07  2175   0.114E-02
   1 F= -.51883606E+03 E0= -.51883606E+03  d E =-.486314E-32
  in kB       0.12868    -1.97160     2.32977    -0.29694    -0.10467    26.36057
  largest force 996.2 meV/Å
point 2
DAV:  12    -0.518964011893E+03   -0.85299E-06   -0.30801E-06  2370   0.181E-02
   1 F= -.51896401E+03 E0= -.51896401E+03  d E =-.102373E-12
  in kB      -1.46625    -1.21428    -3.29042     0.01303     0.45205    14.53128
  largest force 126.1 meV/Å
point 3
DAV:  11    -0.518964556889E+03    0.14770E-05   -0.18356E-06  2310   0.180E-02
   1 F= -.51896456E+03 E0= -.51896456E+03  d E =-.984476E-29
  in kB      -0.84248     0.12694     0.85419     0.01447     0.16309    14.38599
  largest force 198.7 meV/Å
point 4
DAV:  11    -0.518974419243E+03   -0.88805E-06   -0.82471E-07  2115   0.177E-02
   1 F= -.51897442E+03 E0= -.51897442E+03  d E =-.344905E-28
  in kB      -0.95307    -0.96178    -0.96009     0.07604     0.24799    15.28057
  largest force 40.4 meV/Å
point 5
DAV:  10    -0.518973324646E+03    0.12487E-05   -0.14509E-06  2250   0.164E-02
   1 F= -.51897332E+03 E0= -.51897332E+03  d E =-.332494E-28
  in kB      -1.19036    -1.06002    -1.58319     0.05885     0.29206    14.84866
  largest force 49.2 meV/Å
point 6
DAV:  10    -0.518975140940E+03    0.60214E-06   -0.13225E-06  2235   0.155E-02
   1 F= -.51897514E+03 E0= -.51897514E+03  d E =-.276544E-27
  in kB      -0.92445    -0.91299    -0.88437     0.02391     0.25994    14.88000
  largest force 6.4 meV/Å
point 7
DAV:  10    -0.518975394047E+03   -0.13896E-06   -0.71632E-07  2040   0.117E-02
   1 F= -.51897539E+03 E0= -.51897539E+03  d E =-.526286E-27
  in kB      -1.10143    -1.06320    -1.15076     0.05041     0.24463    14.69074
  largest force 14.8 meV/Å
point 8
DAV:   7    -0.518975486268E+03   -0.63149E-06   -0.13016E-06  2160   0.159E-02
   1 F= -.51897549E+03 E0= -.51897549E+03  d E =-.573201E-27
  in kB      -1.02507    -1.02366    -0.97551     0.02898     0.23953    14.78418
  largest force 7.8 meV/Å
point 9
DAV:  11    -0.518973812549E+03    0.13482E-05   -0.12265E-06  2070   0.160E-02
   1 F= -.51897381E+03 E0= -.51897381E+03  d E =-.681982E-27
  in kB      -0.76121    -0.92534    -0.41081    -0.02024     0.27609    15.21582
  largest force 28.5 meV/Å
point 10
DAV:  10    -0.518975405658E+03    0.27276E-06   -0.10371E-06  2235   0.102E-02
   1 F= -.51897541E+03 E0= -.51897541E+03  d E =-.937314E-27
  in kB      -0.92201    -0.95396    -0.83918     0.02673     0.24689    14.87481
  largest force 5.1 meV/Å
```

The last point's cell, positions and forces are:

```
  volume of cell :      715.96
      direct lattice vectors                 reciprocal lattice vectors
     8.714242388  0.002934165  0.007547786     0.114743351  0.000329475  0.012939329
    -0.032991239  8.809501539  0.068243022    -0.000039292  0.113504048  0.001239941
    -1.051210352 -0.102226857  9.324523583    -0.000092592 -0.000830964  0.107224537

 POSITION                                       TOTAL-FORCE (eV/Angst)
 -----------------------------------------------------------------------------------
      2.60270      5.62127      3.40452         0.001409     -0.002257      0.000135
      5.54419      5.58918      1.29420        -0.001440     -0.000072      0.001026
      2.47452      2.67663      1.75395        -0.001197      0.001200      0.003221
      5.64229      2.70012      2.98962         0.001859     -0.000696     -0.004680
      1.98775      6.01009      6.41069        -0.001859      0.000696      0.004680
      5.15552      6.03358      7.64636         0.001197     -0.001200     -0.003221
      2.08585      3.12102      8.10611         0.001440      0.000072     -0.001026
      5.02734      3.08894      5.99580        -0.001409      0.002257     -0.000135
      6.18914      8.46985      0.33228         0.000313      0.001551     -0.000911
      1.91473      8.43934      4.51356         0.000289      0.000254     -0.000985
      5.71531      0.27087      4.88675        -0.000289     -0.000254      0.000985
      1.44090      0.24036      9.06803        -0.000313     -0.001551      0.000911
      8.43477      6.40964      0.37802         0.003301     -0.000452      0.002406
     -0.28652      6.34411      4.41141        -0.002610     -0.000180     -0.002405
      7.91656      2.36610      4.98890         0.002610      0.000180      0.002405
     -0.80473      2.30057      9.02230        -0.003301      0.000452     -0.002406
      3.57098      4.53061      7.05116        -0.000777      0.001385      0.000933
      4.05906      4.17960      2.34916         0.000777     -0.001385     -0.000933
      6.06324      2.11991      4.73799        -0.000540     -0.000549      0.001262
      1.04760      2.07159      9.29506         0.002186     -0.000269     -0.001058
      6.58244      6.63861      0.10525        -0.002186      0.000269      0.001058
      1.56680      6.59030      4.66232         0.000540      0.000549     -0.001262
      3.55494      8.64994      7.06033         0.000112     -0.000195     -0.000187
      5.56607      6.16026      4.57638        -0.000917     -0.000317      0.001470
      2.58073      6.23111      0.16550         0.001245     -0.000796     -0.001199
      5.04931      2.47910      9.23482        -0.001245      0.000796      0.001199
      2.06397      2.54995      4.82393         0.000917      0.000317     -0.001470
      8.43315      4.19822      2.36861         0.000095      0.000602      0.000123
      7.89494      8.54303      7.05391        -0.000133     -0.000517      0.000031
      4.07511      0.06027      2.33998        -0.000112      0.000195      0.000187
     -0.26490      0.16718      2.34640         0.000133      0.000517     -0.000031
     -0.80310      4.51199      7.03170        -0.000095     -0.000602     -0.000123
 -----------------------------------------------------------------------------------
    total drift:                               -0.000000      0.000000      0.000000
```

The levels, in eV, are:

```
on the mesh  k = 0.0000 0.0000 0.0000  highest filled 1.4140  lowest empty 4.9383
```

The gap is 4.9383 − 1.4140 = 3.5243 eV.

Step 3:

```
point 1
DAV:  11    -0.518387220020E+03    0.13416E-05   -0.56769E-07  2145   0.121E-02
   1 F= -.51838722E+03 E0= -.51838722E+03  d E =-.293706E-25
  in kB       0.53312    -2.27218     3.33938    -0.10247     0.03681    34.39059
  largest force 932.8 meV/Å
point 2
DAV:  13    -0.518520687445E+03   -0.96704E-06   -0.72551E-07  2085   0.141E-02
   1 F= -.51852069E+03 E0= -.51852069E+03  d E =-.147518E-20
  in kB      -2.05565    -0.80550    -1.95307    -0.00080     0.32629    22.79413
  largest force 129.2 meV/Å
point 3
DAV:  10    -0.518518583800E+03    0.13211E-05   -0.15768E-05  3780   0.218E-02
   1 F= -.51851858E+03 E0= -.51851858E+03  d E =-.120327E-20
  in kB      -1.01650    -0.33072    -0.16484    -0.02608     0.25480    21.98193
  largest force 151.2 meV/Å
point 4
DAV:  11    -0.518527905659E+03   -0.12710E-05   -0.12000E-05  3675   0.216E-02
   1 F= -.51852791E+03 E0= -.51852791E+03  d E =-.404816E-22
  in kB      -1.11140    -0.00953    -1.05462     0.00343     0.28320    22.64382
  largest force 20.9 meV/Å
point 5
DAV:   9    -0.518531650258E+03    0.12779E-05   -0.12608E-05  3360   0.237E-02
   1 F= -.51853165E+03 E0= -.51853165E+03  d E =-.971127E-21
  in kB      -0.95186    -0.73580    -1.03233    -0.01093     0.25470    22.67182
  largest force 24.6 meV/Å
point 6
DAV:  10    -0.518531811538E+03    0.47847E-06   -0.15241E-06  2130   0.174E-02
   1 F= -.51853181E+03 E0= -.51853181E+03  d E =-.254465E-19
  in kB      -1.08286    -0.93993    -0.86623    -0.03078     0.25437    22.28628
  largest force 18.3 meV/Å
point 7
DAV:   8    -0.518532115534E+03    0.73203E-06   -0.18316E-06  2370   0.223E-02
   1 F= -.51853212E+03 E0= -.51853212E+03  d E =-.177971E-19
  in kB      -1.00532    -0.99945    -0.98133    -0.00633     0.24280    22.32490
  largest force 3.7 meV/Å
```

The last point's cell, positions and forces are:

```
  volume of cell :      718.69
      direct lattice vectors                 reciprocal lattice vectors
     8.617500261  0.002430820  0.007456851     0.116026449  0.000296721  0.018952031
    -0.035040068  8.891234073  0.075314375    -0.000032720  0.112460433  0.001152802
    -1.531531089 -0.096574087  9.377716448    -0.000091998 -0.000903429  0.106611440

 POSITION                                       TOTAL-FORCE (eV/Angst)
 -----------------------------------------------------------------------------------
      2.36136      5.55556      3.50826        -0.001517      0.000082      0.003351
      5.45523      5.53194      1.22913         0.000976      0.000409     -0.002016
      2.32881      2.66985      1.76654         0.000863     -0.002877      0.000649
      5.45865      2.68671      3.00065        -0.000006     -0.002644      0.000682
      1.59228      6.11038      6.45984         0.000006      0.002644     -0.000682
      4.72212      6.12724      7.69395        -0.000863      0.002877     -0.000649
      1.59570      3.26515      8.23136        -0.000976     -0.000409      0.002016
      4.68957      3.24154      5.95223         0.001517     -0.000082     -0.003351
      6.03583      8.46501      0.41680        -0.001732     -0.000163      0.001803
      1.72444      8.44121      4.45256         0.001857     -0.000192     -0.002106
      5.32649      0.35588      5.00793        -0.001857      0.000192      0.002106
      1.01510      0.33208      9.04369         0.001732      0.000163     -0.001803
      8.36838      6.48756      0.47309        -0.001165      0.001379     -0.001557
     -0.56008      6.42280      4.34634         0.000456      0.001522      0.002214
      7.61101      2.37429      5.11414        -0.000456     -0.001522     -0.002214
     -1.31745      2.30953      8.98739         0.001165     -0.001379      0.001557
      3.15361      4.60510      7.09706         0.000136     -0.001202      0.000428
      3.89732      4.19199      2.36343        -0.000136      0.001202     -0.000428
      5.76221      2.18044      4.79745        -0.000542      0.002127      0.002029
      0.52978      2.13417      9.32340        -0.000362      0.001510     -0.000885
      6.52115      6.66292      0.13709         0.000362     -0.001510      0.000885
      1.28872      6.61665      4.66304         0.000542     -0.002127     -0.002029
      3.14081      8.69387      7.10519         0.000322     -0.000087      0.000569
      5.21749      6.27429      4.63087         0.000389     -0.000547     -0.000084
      2.59167      6.34480      0.16114        -0.001058     -0.000138     -0.000071
      4.45925      2.45230      9.29935         0.001058      0.000138      0.000071
      1.83344      2.52280      4.82962        -0.000389      0.000547      0.000084
      8.21303      4.21208      2.38370        -0.000613     -0.001140      0.000322
     -1.17338      8.57432      7.09204         0.000275      0.001807     -0.000376
      3.91012      0.10322      2.35530        -0.000322      0.000087     -0.000569
      8.22431      0.22277      2.36845        -0.000275     -0.001807      0.000376
     -1.16210      4.58501      7.07679         0.000613      0.001140     -0.000322
 -----------------------------------------------------------------------------------
    total drift:                                0.000000     -0.000000     -0.000000
```

The levels, in eV, are:

```
on the mesh  k = 0.0000 0.0000 0.0000  highest filled 1.3773  lowest empty 4.8893
```

The gap is 4.8893 − 1.3773 = 3.5120 eV.

Step 4:

```
point 1
DAV:  12    -0.517773100869E+03    0.59470E-06   -0.58511E-07  2070   0.117E-02
   1 F= -.51777310E+03 E0= -.51777310E+03  d E =-.153709E-12
  in kB       1.13306    -2.64566     3.71432    -0.04852     0.05808    41.11157
  largest force 871.0 meV/Å
point 2
DAV:  12    -0.517924021027E+03   -0.11333E-05   -0.32560E-06  2460   0.210E-02
   1 F= -.51792402E+03 E0= -.51792402E+03  d E =-.129308E-15
  in kB      -2.30710    -0.75939    -0.65034    -0.06644     0.23911    29.13608
  largest force 127.5 meV/Å
point 3
DAV:  10    -0.517931267432E+03    0.30551E-06   -0.28977E-06  2595   0.138E-02
   1 F= -.51793127E+03 E0= -.51793127E+03  d E =-.115430E-17
  in kB      -0.64283    -0.66591    -0.60576    -0.02323     0.31735    27.90141
  largest force 88.7 meV/Å
point 4
DAV:   9    -0.517934830059E+03   -0.99795E-06   -0.15865E-05  3615   0.204E-02
   1 F= -.51793483E+03 E0= -.51793483E+03  d E =-.418200E-18
  in kB      -0.67836    -0.93035    -0.94788    -0.06689     0.23382    27.65891
  largest force 32.5 meV/Å
point 5
DAV:   9    -0.517934927593E+03   -0.76623E-06   -0.13781E-05  3750   0.216E-02
   1 F= -.51793493E+03 E0= -.51793493E+03  d E =-.249564E-18
  in kB      -1.27635    -1.28569    -0.97890    -0.00194     0.25125    27.74749
  largest force 28.8 meV/Å
point 6
DAV:   8    -0.517935064700E+03    0.13365E-05   -0.31851E-06  2460   0.197E-02
   1 F= -.51793506E+03 E0= -.51793506E+03  d E =-.117738E-17
  in kB      -0.89291    -1.01324    -0.84593    -0.05606     0.23391    27.64846
  largest force 8.5 meV/Å
point 7
DAV:   7    -0.517935104194E+03   -0.11226E-05   -0.52418E-06  2745   0.208E-02
   1 F= -.51793510E+03 E0= -.51793510E+03  d E =-.111953E-17
  in kB      -1.18060    -1.31132    -0.98780    -0.04459     0.24025    27.65106
  largest force 27.8 meV/Å
point 8
DAV:   8    -0.517934522581E+03   -0.12738E-05   -0.62375E-06  2805   0.243E-02
   1 F= -.51793452E+03 E0= -.51793452E+03  d E =-.861985E-18
  in kB      -1.20301    -1.21494    -0.82970    -0.02941     0.23155    27.63557
  largest force 54.6 meV/Å
point 9
DAV:   7    -0.517934842562E+03    0.73771E-07   -0.32138E-06  2880   0.180E-02
   1 F= -.51793484E+03 E0= -.51793484E+03  d E =-.141993E-17
  in kB      -1.28821    -1.16047    -1.01884    -0.04071     0.23471    27.66180
  largest force 16.2 meV/Å
point 10
DAV:  11    -0.517933047819E+03    0.14238E-05   -0.10427E-06  2025   0.121E-02
   1 F= -.51793305E+03 E0= -.51793305E+03  d E =-.219156E-16
  in kB      -0.68406    -0.12011    -1.24809    -0.07989     0.31358    27.70012
  largest force 173.7 meV/Å
point 11
DAV:   9    -0.517935115399E+03   -0.33796E-06   -0.65203E-06  2895   0.244E-02
   1 F= -.51793512E+03 E0= -.51793512E+03  d E =-.503395E-17
  in kB      -1.10365    -0.94026    -1.00724    -0.03273     0.26534    27.56972
  largest force 8.4 meV/Å
```

The last point's cell, positions and forces are:

```
  volume of cell :      724.29
      direct lattice vectors                 reciprocal lattice vectors
     8.472755680 -0.002112839  0.007311848     0.118004079  0.000326105  0.024749161
    -0.041382426  8.970360151  0.079114572     0.000026841  0.111468600  0.001107593
    -1.997871951 -0.094183687  9.527100916    -0.000090789 -0.000925903  0.104935533

 POSITION                                       TOTAL-FORCE (eV/Angst)
 -----------------------------------------------------------------------------------
      2.08533      5.47681      3.66849         0.004215      0.001643     -0.000442
      5.35176      5.45088      1.13163        -0.002949      0.003235      0.000082
      2.16543      2.65920      1.78732        -0.001557     -0.000691     -0.004531
      5.23962      2.68131      3.06021        -0.001117     -0.003442      0.000698
      1.19389      6.19275      6.55332         0.001117      0.003442     -0.000698
      4.26808      6.21487      7.82621         0.001557      0.000691      0.004531
      1.08174      3.42318      8.48190         0.002949     -0.003235     -0.000082
      4.34817      3.39725      5.94504        -0.004215     -0.001643      0.000442
      5.82235      8.42983      0.48513         0.000481      0.003551     -0.001379
      1.54179      8.41596      4.45814        -0.001313      0.007608      0.001078
      4.89171      0.45810      5.15539         0.001313     -0.007608     -0.001078
      0.61115      0.44424      9.12839        -0.000481     -0.003551      0.001379
      8.26400      6.56519      0.56619        -0.001604     -0.000092      0.002207
     -0.84358      6.50044      4.32961        -0.001606     -0.002861      0.000152
      7.27708      2.37363      5.28392         0.001606      0.002861     -0.000152
     -1.83050      2.30887      9.04733         0.001604      0.000092     -0.002207
      2.72187      4.65756      7.22120        -0.000528      0.000414      0.000614
      3.71163      4.21651      2.39233         0.000528     -0.000414     -0.000614
      5.43760      2.24610      4.89252         0.001598      0.005728     -0.005875
      0.00486      2.20032      9.46259        -0.000907      0.002847      0.001773
      6.42864      6.67375      0.15093         0.000907     -0.002847     -0.001773
      0.99590      6.62797      4.72101        -0.001598     -0.005728      0.005875
      2.71200      8.75030      7.21713         0.000227      0.000916     -0.000765
      4.80758      6.39067      4.78110         0.000621     -0.000630     -0.000105
      2.61441      6.47232      0.10461         0.000558      0.000418      0.000375
      3.81910      2.40175      9.50891        -0.000558     -0.000418     -0.000375
      1.62592      2.48339      4.83243        -0.000621      0.000630      0.000105
      7.94598      4.22883      2.41976         0.000767     -0.001104      0.000379
     -1.51926      8.65569      7.20182         0.000096     -0.000939      0.002266
      3.72150      0.12376      2.39640        -0.000227     -0.000916      0.000765
      7.95276      0.21837      2.41171        -0.000096      0.000939     -0.002266
     -1.51247      4.64523      7.19377        -0.000767      0.001104     -0.000379
 -----------------------------------------------------------------------------------
    total drift:                               -0.000000      0.000000      0.000000
```

The levels, in eV, are:

```
on the mesh  k = 0.0000 0.0000 0.0000  highest filled 1.3524  lowest empty 4.8146
```

The gap is 4.8146 − 1.3524 = 3.4622 eV.

Step 5:

```
point 1
DAV:  12    -0.517055150428E+03    0.10950E-05   -0.47036E-07  2070   0.151E-02
   1 F= -.51705515E+03 E0= -.51705515E+03  d E =-.703190E-14
  in kB       2.24670    -2.93887     4.05077     0.00320     0.07845    45.41399
  largest force 836.1 meV/Å
point 2
DAV:  12    -0.517213130792E+03   -0.34618E-06   -0.15902E-06  2310   0.198E-02
   1 F= -.51721313E+03 E0= -.51721313E+03  d E =-.557926E-31
  in kB      -2.33010    -0.24919     0.84088    -0.09593     0.25576    34.18269
  largest force 90.3 meV/Å
point 3
DAV:  12    -0.517230350111E+03   -0.14914E-05   -0.15637E-05  3150   0.229E-02
   1 F= -.51723035E+03 E0= -.51723035E+03  d E =-.199376E-27
  in kB      -1.57284    -1.48814    -1.31646    -0.01829     0.22384    30.86340
  largest force 100.4 meV/Å
point 4
DAV:  12    -0.517234521240E+03    0.83659E-06   -0.15730E-06  2160   0.182E-02
   1 F= -.51723452E+03 E0= -.51723452E+03  d E =-.140499E-25
  in kB      -0.37842    -0.36025    -0.75838     0.05531     0.29938    30.21124
  largest force 73.6 meV/Å
point 5
DAV:  10    -0.517236666032E+03   -0.30919E-07   -0.19662E-06  2445   0.114E-02
   1 F= -.51723667E+03 E0= -.51723667E+03  d E =-.341434E-26
  in kB      -1.23021    -1.01703    -0.79659    -0.11621     0.24582    30.77373
  largest force 28.2 meV/Å
point 6
DAV:   9    -0.517236848936E+03    0.45109E-06   -0.46645E-06  2790   0.220E-02
   1 F= -.51723685E+03 E0= -.51723685E+03  d E =-.251595E-26
  in kB      -1.06915    -1.06057    -0.95244     0.00266     0.30499    30.83620
  largest force 29.2 meV/Å
point 7
DAV:   9    -0.517237223385E+03    0.44649E-07   -0.11652E-05  3900   0.162E-02
   1 F= -.51723722E+03 E0= -.51723722E+03  d E =-.510362E-26
  in kB      -0.91736    -0.92702    -0.91298    -0.10668     0.26110    30.65771
  largest force 19.4 meV/Å
point 8
DAV:   7    -0.517237286295E+03    0.11009E-05   -0.30822E-06  2565   0.198E-02
   1 F= -.51723729E+03 E0= -.51723729E+03  d E =-.542062E-26
  in kB      -1.14922    -1.06972    -0.99593    -0.04694     0.27868    30.55981
  largest force 9.3 meV/Å
point 9
DAV:  12    -0.517194842106E+03    0.44673E-06   -0.36618E-06  2655   0.191E-02
   1 F= -.51719484E+03 E0= -.51719484E+03  d E =-.369369E-25
  in kB      -3.60269    -2.36008    -1.56578     0.84849     0.35497    29.16967
  largest force 295.0 meV/Å
point 10
DAV:  12    -0.517237102076E+03    0.83951E-06   -0.16702E-06  2370   0.202E-02
   1 F= -.51723710E+03 E0= -.51723710E+03  d E =-.218774E-26
  in kB      -1.24125    -1.12704    -0.96244     0.02531     0.26840    30.47259
  largest force 29.2 meV/Å
point 11
DAV:   8    -0.517237468924E+03   -0.50280E-06   -0.80778E-06  2760   0.193E-02
   1 F= -.51723747E+03 E0= -.51723747E+03  d E =-.346866E-26
  in kB      -1.22964    -1.11401    -0.95035     0.01782     0.23350    30.46556
  largest force 39.6 meV/Å
point 12
DAV:   9    -0.517238179388E+03    0.27378E-06   -0.30216E-06  2175   0.225E-02
   1 F= -.51723818E+03 E0= -.51723818E+03  d E =-.465004E-26
  in kB      -1.42344    -1.17732    -1.06874     0.07514     0.26408    30.38554
  largest force 25.2 meV/Å
point 13
DAV:   7    -0.517238569783E+03    0.92902E-06   -0.90748E-06  3375   0.262E-02
   1 F= -.51723857E+03 E0= -.51723857E+03  d E =-.219680E-26
  in kB      -1.22409    -1.17577    -1.05836    -0.03933     0.28317    30.34560
  largest force 21.7 meV/Å
point 14
DAV:  11    -0.517224266175E+03    0.10258E-06   -0.10362E-05  3765   0.226E-02
   1 F= -.51722427E+03 E0= -.51722427E+03  d E =-.169583E-30
  in kB       1.52943    -0.72382    -0.59540    -1.69763     0.71101    28.65284
  largest force 230.9 meV/Å
point 15
DAV:  13    -0.517239555131E+03   -0.72302E-06   -0.64774E-07  2040   0.150E-02
   1 F= -.51723956E+03 E0= -.51723956E+03  d E =-.375592E-28
  in kB      -0.41372    -0.94834    -0.86797    -0.37215     0.35621    29.89005
  largest force 44.4 meV/Å
point 16
DAV:  10    -0.517241973390E+03   -0.48280E-07   -0.53691E-06  2895   0.211E-02
   1 F= -.51724197E+03 E0= -.51724197E+03  d E =-.463185E-30
  in kB       0.55266    -0.61981    -0.73920    -0.74216     0.42823    29.26970
  largest force 88.3 meV/Å
point 17
DAV:  11    -0.517250989122E+03   -0.59916E-06   -0.39150E-06  2700   0.184E-02
   1 F= -.51725099E+03 E0= -.51725099E+03  d E =-.128089E-31
  in kB       2.08519    -0.14250    -0.39678    -1.30080     0.51381    27.77457
  largest force 182.9 meV/Å
point 18
DAV:  12    -0.517288316371E+03    0.59678E-06   -0.33583E-06  2790   0.175E-02
   1 F= -.51728832E+03 E0= -.51728832E+03  d E =-.105641E-31
  in kB       2.82423    -0.08948    -0.68683    -1.88065     0.39904    25.27862
  largest force 415.8 meV/Å
```

The last point's cell, positions and forces are:

```
  volume of cell :      735.01
      direct lattice vectors                 reciprocal lattice vectors
     8.369202197  0.160236823  0.007937334     0.119488379 -0.001663671  0.030762613
     0.128718099  9.141712421 -0.005575565    -0.002096976  0.109419527  0.002139041
    -2.476678079 -0.235275640  9.607208360    -0.000099937  0.000064876  0.104064335

 POSITION                                       TOTAL-FORCE (eV/Angst)
 -----------------------------------------------------------------------------------
      1.94550      5.41815      3.71633        -0.048288      0.019565      0.020570
      5.54085      5.51798      0.64374         0.230953      0.270597     -0.215151
      1.82887      2.48264      1.90141        -0.047330     -0.019942     -0.143996
      4.99967      2.80980      3.06471        -0.040706      0.040269     -0.042272
      1.02157      6.25687      6.54486         0.040706     -0.040269      0.042272
      4.19237      6.58403      7.70816         0.047330      0.019942      0.143996
      0.48039      3.54869      8.96583        -0.230953     -0.270597      0.215151
      4.07574      3.64852      5.89324         0.048288     -0.019565     -0.020570
      5.83735      8.59769      0.47202         0.087620     -0.158348     -0.049692
      1.54737      8.38648      4.39732         0.040623      0.122278     -0.061235
      4.47388      0.68020      5.21225        -0.040623     -0.122278      0.061235
      0.18389      0.46899      9.13755        -0.087620      0.158348      0.049692
      0.05108      6.73280      0.58196         0.044218     -0.017323      0.053460
     -0.94532      6.54567      4.25675        -0.088970      0.098029      0.013790
      6.96657      2.52100      5.35282         0.088970     -0.098029     -0.013790
      5.97016      2.33387      9.02761        -0.044218      0.017323     -0.053460
      2.72824      4.90356      7.21208        -0.053499      0.050631      0.052565
      3.29300      4.16311      2.39749         0.053499     -0.050631     -0.052565
      5.13969      2.41719      4.91637         0.021870      0.172842     -0.086824
     -0.61472      2.12225      9.60508         0.253904      0.000335      0.099117
      6.63596      6.94443      0.00449        -0.253904     -0.000335     -0.099117
      0.88155      6.64948      4.69320        -0.021870     -0.172842      0.086824
      2.46448      8.90708      7.17848        -0.025246      0.007987     -0.001115
      4.61308      6.59139      4.73519        -0.002612     -0.024684     -0.026745
      0.38361      6.49542      9.57010         0.026464     -0.002340     -0.006486
      5.63763      2.57125      0.03947        -0.026464      0.002340      0.006486
      1.40816      2.47528      4.87438         0.002612      0.024684      0.026745
      7.72546      4.43737      2.38767        -0.045636     -0.021461      0.016679
      6.60504      8.88058      7.18650         0.032245      0.013861     -0.028896
      3.55676      0.15960      2.43109         0.025246     -0.007987      0.001115
     -0.58380      0.18609      2.42307        -0.032245     -0.013861      0.028896
     -1.70422      4.62930      7.22190         0.045636      0.021461     -0.016679
 -----------------------------------------------------------------------------------
    total drift:                                0.000000     -0.000000     -0.000000
```

The levels, in eV, are:

```
on the mesh  k = 0.0000 0.5000 0.0000  highest filled 1.2935  lowest empty 5.2723
on the mesh  k = 0.0000 0.0000 0.0000  highest filled 1.2841  lowest empty 4.6797
```

The gap is 4.6797 − 1.2935 = 3.3862 eV.

The table follows the longest of each kind of bond that the unstrained crystal has, which are the contacts within 1.2 times an atom's nearest distance and under 1 Å longer than the sum of the covalent radii, or else under 1.1 times that sum, counting only a cation's distances to anions. Together, the steps are:

| strain (%) | stress (GPa) | energy (meV/atom) | volume (Å³/atom) | space group | gap on the mesh (eV) | longest Cs–O (Å) | longest Na–O (Å) | longest Sb–O (Å) |
| --- | --- | --- | --- | --- | --- | --- | --- | --- |
| 0.00 | 0.009 | 0.00 | 22.339 | P-1 | 3.541 | 3.430 | 2.257 | 1.890 |
| 5.34 | 0.625 | 1.98 | 22.345 | P-1 | 3.533 | 3.611 | 2.271 | 1.891 |
| 10.61 | 1.487 | 9.80 | 22.374 | P-1 | 3.524 | 3.796 | 2.305 | 1.896 |
| 15.75 | 2.233 | 23.65 | 22.459 | P-1 | 3.512 | 3.994 | 2.351 | 1.900 |
| 20.74 | 2.757 | 42.31 | 22.634 | P-1 | 3.462 | 4.228 | 2.421 | 1.903 |
| 25.85 | 2.528 | 62.52 | 22.969 | P-1 | 3.386 | 4.575 | 3.157 | 1.909 |

At step 5 the atoms were still moving when the relaxation stopped, with a force of 416 meV/Å, so that row is no relaxed state. In the relaxed steps the other five stresses stay within 0.012 GPa of the unstrained cell's. The first step's rise in stress over its strain is 11.5 GPa, where the elastic tensor, calculated separately, gives 4.0 for a very small one. The work of a step is the mean of stress times volume at its two ends, times its logarithmic strain, summed over the components. Up to step 4 that comes to 42.4 meV per atom, against a rise in energy of 42.3.

The stress was at its highest in the last relaxed step, and the next step did not settle, so that stress, 2.76 GPa at a strain of 20.7%, is only a lower bound on this path's strength. By the last relaxed step a new bond has formed, Cs–O, from 4.22 Å at rest to 3.72, so the structure is rearranging and not only stretching. A contact that was no bond at rest counts as a new one once it comes from beyond 1.25 to within 1.15 times its atom's nearest distance at rest, or from beyond 1.5 to within 1.2, if it is then under 1 Å longer than the sum of the covalent radii.

### All the loads

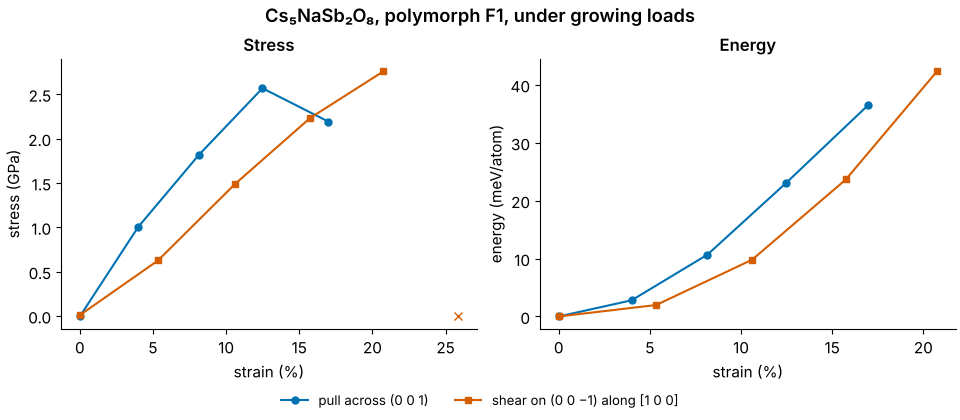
The stress (left) and the energy (right) of polymorph F1 along each load, with the other strains and the atoms relaxed at every step. A curve's peak, which lies near its highest point, is its ideal strength. A curve that ends without a peak gives only a lower bound on its strength. A cross at zero stress marks the strain of a further step, which isn't drawn since its atoms didn't settle.

In the pull across (0 0 1), step 4 stopped short of the limits, with a force of 24 meV/Å. In the shear on (0 0 −1) along [1 0 0], the atoms were still moving when the last step stopped, with a force of 416 meV/Å. By then one Cs–O contact had come from 3.68 Å at rest to a bond's 3.21, so the structure may have been changing into another. These strengths are for a perfect crystal at 0 K, with its symmetry kept, and along these loads alone. The weakest direction may be another, and vibrations and flaws would lower them all. Their ranges come from the steps' size alone, and leave out the k-mesh and the functional's error.

## Vibrations at the zone centre, in DFT: polymorph F1 of Cs5NaSb2O8

The state of this polymorph that was run is F1-4.

### The relaxed cell

Frequencies are curvatures of the energy at its minimum, and a low one moves a lot with a small error in the structure. So the cell and the atoms were relaxed again with the settings that give the forces: r²SCAN+rVV10 in our DFT code, with projector-augmented waves up to 500 eV and a mesh of 3×3×3 k-points through Γ. All the runs here are without spin polarisation or spin–orbit coupling. Our DFT code's steps follow, between which the energy can also shift slightly as the basis follows the cell. The aim was forces under 0.004 eV/Å and stresses under 0.01 GPa.

| Step | Energy above the lowest (meV/atom) | Largest force component (eV/Å) | Pressure (GPa) |
| --- | --- | --- | --- |
| 1 | 0.207 | 0.1057 | -0.256 |
| 2 | 0.089 | 0.0179 | 0.007 |
| 3 | 0.084 | 0.0165 | 0.017 |
| 4 | 0.085 | 0.0291 | 0.027 |
| 5 | 0.044 | 0.0189 | -0.001 |
| 6 | 0.042 | 0.0179 | -0.003 |
| 7 | 0.018 | 0.0021 | -0.001 |
| 8 | 0.010 | 0.0130 | -0.016 |
| 9 | 0.007 | 0.0161 | -0.020 |
| 10 | 0.004 | 0.0137 | -0.012 |
| 11 | 0.002 | 0.0086 | -0.002 |
| 12 | 0.001 | 0.0030 | -0.002 |
| 13 | 0.001 | 0.0055 | -0.002 |
| 14 | 0.000 | 0.0037 | -0.002 |
| 15 | 0.000 | 0.0028 | -0.003 |
| 16 | 0.000 | 0.0034 | -0.005 |
| 17 | 0.009 | 0.0035 | -0.004 |

The volume went from 22.337 to 22.290 Å³ per atom. The total energy at rest is -2965.8943 eV per atom, which compares only with runs of the same build and settings. The space group is P-1 and the point group -1. The gap on this mesh is 3.57 eV. The primitive cell that it returned, averaged over that symmetry, has these vectors, as rows in Å. They fix the Cartesian axes x, y and z of every tensor below:

```
 8.7355   0.0097   0.0118
-0.0095   8.7349   0.0758
-0.0266  -0.0888   9.3469
```

| Atom | Fractional coordinates in the primitive cell |
| --- | --- |
| O1 | 0.67115 0.32918 0.83466 |
| O2 | 0.32885 0.67082 0.16534 |
| O3 | 0.66908 0.66919 0.66324 |
| O4 | 0.33092 0.33081 0.33676 |
| O5 | 0.66999 0.32975 0.16436 |
| O6 | 0.27415 0.97172 0.00005 |
| O7 | 0.67205 0.67199 0.33355 |
| O8 | 0.27412 0.02824 0.49890 |
| O9 | 0.33001 0.67025 0.83564 |
| O10 | 0.72585 0.02828 0.99995 |
| O11 | 0.32795 0.32801 0.66645 |
| O12 | 0.72588 0.97176 0.50110 |
| O13 | 0.02827 0.72586 -0.00076 |
| O14 | 0.97173 0.27414 1.00076 |
| O15 | 0.02826 0.27414 0.49867 |
| O16 | 0.97174 0.72586 0.50133 |
| Na1 | 0.49941 0.49895 0.75000 |
| Na2 | 0.50059 0.50105 0.25000 |
| Sb1 | 0.24146 0.24145 0.50005 |
| Sb2 | 0.75854 0.75855 0.49995 |
| Sb3 | 0.24147 0.75852 1.00003 |
| Sb4 | 0.75853 0.24148 -0.00003 |
| Cs1 | 0.50042 0.99982 0.25000 |
| Cs2 | 0.49958 0.00018 0.75000 |
| Cs3 | 0.30005 0.30006 0.00104 |
| Cs4 | 0.69995 0.69994 0.99896 |
| Cs5 | 0.30005 0.69992 0.50029 |
| Cs6 | 0.69995 0.30008 0.49971 |
| Cs7 | 0.99987 0.50073 0.25002 |
| Cs8 | 0.00031 0.00057 0.75001 |
| Cs9 | 0.00013 0.49927 0.74998 |
| Cs10 | 0.99969 0.99943 0.24999 |

Within 0.02 Å the structure has the symmetry C2/m, so a line or a tensor's entry that only P-1 allows may be a remnant of the relaxation.

### Displaced cells and force constants

Each atom that symmetry doesn't relate to an earlier one was moved by 0.015 Å, in as many directions as its site's symmetry needs, and in both senses unless symmetry turns one into the other. That takes 96 cells, where there would be 192 without symmetry. Our DFT code returned these energies in eV (at zero smearing) and forces along x, y and z in eV/Å, with the shifts in Å:

```
at rest; energy -94908.618970
O1 0.00071 -0.00125 0.00161
O2 -0.00071 0.00125 -0.00161
O3 0.00152 0.00135 -0.00315
O4 -0.00152 -0.00135 0.00315
O5 0.00166 -0.00162 -0.00221
O6 -0.00006 -0.00077 -0.00002
O7 0.00166 0.00144 0.00351
O8 -0.00007 0.00254 0.00006
O9 -0.00166 0.00162 0.00221
O10 0.00006 0.00077 0.00002
O11 -0.00166 -0.00144 -0.00351
O12 0.00007 -0.00254 -0.00006
O13 0.00100 0.00014 -0.00005
O14 -0.00100 -0.00014 0.00005
O15 0.00191 0.00002 0.00002
O16 -0.00191 -0.00002 -0.00002
Na1 0.00060 -0.00022 -0.00056
Na2 -0.00060 0.00022 0.00056
Sb1 0.00169 0.00005 0.00018
Sb2 -0.00169 -0.00005 -0.00018
Sb3 0.00038 -0.00107 -0.00034
Sb4 -0.00038 0.00107 0.00034
Cs1 -0.00030 -0.00009 -0.00019
Cs2 0.00030 0.00009 0.00019
Cs3 -0.00021 -0.00022 0.00004
Cs4 0.00021 0.00022 -0.00004
Cs5 -0.00001 0.00041 -0.00003
Cs6 0.00001 -0.00041 0.00003
Cs7 0.00026 -0.00001 -0.00098
Cs8 0.00007 0.00009 0.00001
Cs9 -0.00026 0.00001 0.00098
Cs10 -0.00007 -0.00009 -0.00001

O1 moved by 0.01500 0.00002 0.00002; energy -94908.618174
O1 -0.10664 0.07629 -0.13287
O2 0.00001 0.00070 -0.00215
O3 -0.00121 0.00070 -0.00214
O4 -0.00111 -0.00128 0.00389
O5 -0.00823 0.00203 -0.00270
O6 0.00162 -0.00028 -0.00083
O7 0.00106 0.00134 0.00382
O8 0.00113 0.00329 0.00114
O9 0.00174 0.00026 0.00166
O10 -0.00748 -0.00485 0.00007
O11 0.00503 -0.00088 0.00139
O12 -0.00121 -0.00256 0.00056
O13 0.00273 0.00101 0.00050
O14 0.01277 -0.00487 0.01460
O15 0.00463 -0.00038 -0.00028
O16 -0.00313 0.00069 -0.00052
Na1 0.01539 -0.01164 0.00528
Na2 -0.00023 0.00043 0.00136
Sb1 -0.00247 -0.00142 -0.00336
Sb2 0.00096 -0.00022 -0.00119
Sb3 -0.00314 -0.00064 0.00091
Sb4 0.09234 -0.05545 0.10951
Cs1 0.00023 -0.00032 -0.00022
Cs2 0.00150 -0.00185 -0.00015
Cs3 -0.00697 -0.00146 0.00190
Cs4 0.00234 0.00102 0.00036
Cs5 -0.00105 0.00049 -0.00037
Cs6 0.00227 -0.00059 -0.00056
Cs7 -0.00020 -0.00086 -0.00230
Cs8 -0.00148 0.00214 0.00139
Cs9 -0.00065 -0.00151 0.00252
Cs10 -0.00056 0.00068 -0.00123

O1 moved by -0.01500 -0.00002 -0.00002; energy -94908.618149
O1 0.10883 -0.07814 0.13338
O2 -0.00142 0.00181 -0.00105
O3 0.00426 0.00198 -0.00415
O4 -0.00193 -0.00143 0.00242
O5 0.01154 -0.00526 -0.00182
O6 -0.00174 -0.00128 0.00080
O7 0.00225 0.00154 0.00320
O8 -0.00128 0.00179 -0.00102
O9 -0.00505 0.00301 0.00278
O10 0.00754 0.00644 -0.00007
O11 -0.00838 -0.00200 -0.00847
O12 0.00135 -0.00252 -0.00069
O13 -0.00075 -0.00071 -0.00059
O14 -0.01450 0.00444 -0.01411
O15 -0.00083 0.00040 0.00030
O16 -0.00071 -0.00072 0.00047
Na1 -0.01486 0.01215 -0.00693
Na2 -0.00100 0.00001 -0.00024
Sb1 0.00586 0.00155 0.00375
Sb2 -0.00431 0.00011 0.00082
Sb3 0.00390 -0.00152 -0.00161
Sb4 -0.09343 0.05602 -0.10578
Cs1 -0.00085 0.00014 -0.00015
Cs2 -0.00096 0.00198 0.00050
Cs3 0.00649 0.00103 -0.00182
Cs4 -0.00192 -0.00057 -0.00044
Cs5 0.00103 0.00033 0.00033
Cs6 -0.00224 -0.00023 0.00062
Cs7 0.00073 0.00084 0.00033
Cs8 0.00163 -0.00196 -0.00137
Cs9 0.00032 0.00159 -0.00058
Cs10 0.00044 -0.00085 0.00122

O1 moved by -0.00002 0.01500 0.00013; energy -94908.618136
O1 0.07650 -0.11116 0.13388
O2 -0.00128 0.00194 -0.00105
O3 0.00213 0.00803 -0.00807
O4 -0.00162 -0.00193 0.00284
O5 0.00532 -0.01150 -0.00199
O6 0.00078 0.00100 -0.00052
O7 0.00177 0.00188 0.00280
O8 0.00061 0.00136 0.00052
O9 -0.00306 0.00501 0.00279
O10 -0.00434 0.01454 -0.01399
O11 -0.00222 -0.00419 -0.00450
O12 -0.00031 0.00022 0.00031
O13 0.00152 0.00182 0.00080
O14 -0.00670 -0.00762 -0.00021
O15 0.00191 -0.00123 -0.00063
O16 -0.00114 0.00122 -0.00106
Na1 -0.01178 0.01503 -0.00684
Na2 -0.00040 0.00064 -0.00024
Sb1 0.00151 0.00263 0.00122
Sb2 -0.00330 -0.00432 0.00323
Sb3 0.00085 -0.00457 -0.00166
Sb4 -0.05444 0.09586 -0.10618
Cs1 -0.00115 -0.00060 0.00110
Cs2 -0.00131 -0.00051 -0.00141
Cs3 0.00057 0.00189 -0.00032
Cs4 -0.00102 -0.00643 -0.00198
Cs5 0.00008 -0.00063 0.00032
Cs6 -0.00018 0.00184 0.00065
Cs7 0.00002 0.00055 -0.00095
Cs8 0.00212 -0.00145 -0.00136
Cs9 -0.00211 0.00129 0.00128
Cs10 0.00068 -0.00061 0.00122

O1 moved by 0.00002 -0.01500 -0.00013; energy -94908.618177
O1 -0.07573 0.10798 -0.13348
O2 -0.00015 0.00055 -0.00216
O3 0.00093 -0.00530 0.00171
O4 -0.00143 -0.00077 0.00347
O5 -0.00201 0.00827 -0.00254
O6 -0.00092 -0.00252 0.00050
O7 0.00156 0.00098 0.00422
O8 -0.00077 0.00375 -0.00040
O9 -0.00028 -0.00176 0.00164
O10 0.00460 -0.01327 0.01441
O11 -0.00108 0.00131 -0.00251
O12 0.00047 -0.00529 -0.00046
O13 0.00049 -0.00154 -0.00089
O14 0.00465 0.00740 0.00027
O15 0.00190 0.00128 0.00067
O16 -0.00266 -0.00127 0.00101
Na1 0.01206 -0.01481 0.00520
Na2 -0.00081 -0.00017 0.00136
Sb1 0.00188 -0.00256 -0.00085
Sb2 -0.00012 0.00422 -0.00358
Sb3 -0.00008 0.00242 0.00096
Sb4 0.05525 -0.09345 0.11002
Cs1 0.00056 0.00041 -0.00148
Cs2 0.00184 0.00051 0.00175
Cs3 -0.00100 -0.00234 0.00039
Cs4 0.00143 0.00694 0.00191
Cs5 -0.00009 0.00146 -0.00036
Cs6 0.00020 -0.00267 -0.00059
Cs7 0.00049 -0.00054 -0.00101
Cs8 -0.00200 0.00160 0.00138
Cs9 0.00164 -0.00121 0.00066
Cs10 -0.00082 0.00042 -0.00124

O1 moved by -0.00004 -0.00014 0.01500; energy -94908.616797
O1 -0.13744 0.14054 -0.29315
O2 -0.00126 0.00181 -0.00179
O3 0.00055 -0.00362 -0.00082
O4 -0.00224 -0.00170 0.00679
O5 0.00181 -0.00209 0.02158
O6 0.00042 -0.00181 -0.00154
O7 0.00196 0.00216 0.00720
O8 0.00001 0.00355 0.00177
O9 -0.00112 0.00110 -0.00052
O10 -0.00033 -0.01271 -0.00334
O11 0.00322 -0.00046 -0.00122
O12 -0.00037 -0.00123 0.00239
O13 0.00204 -0.00033 -0.00157
O14 0.01254 0.00029 -0.00308
O15 0.00057 0.00041 0.00249
O16 -0.00294 -0.00014 0.00168
Na1 0.00750 -0.00709 0.00716
Na2 0.00137 -0.00174 -0.00242
Sb1 0.00125 -0.00154 -0.00502
Sb2 0.00002 0.00047 -0.00541
Sb3 -0.00007 -0.00065 0.00270
Sb4 0.11098 -0.11368 0.26480
Cs1 0.00094 0.00107 -0.00277
Cs2 -0.00029 -0.00163 0.00317
Cs3 -0.00001 -0.00015 0.00219
Cs4 0.00012 0.00006 0.00215
Cs5 -0.00036 0.00077 -0.00116
Cs6 0.00059 -0.00100 -0.00242
Cs7 -0.00087 -0.00124 -0.00359
Cs8 0.00103 -0.00089 0.00248
Cs9 0.00141 0.00055 0.00398
Cs10 -0.00105 0.00092 -0.00274

O1 moved by 0.00004 0.00014 -0.01500; energy -94908.616826
O1 0.12938 -0.13335 0.28089
O2 -0.00017 0.00070 -0.00146
O3 0.00249 0.00636 -0.00545
O4 -0.00084 -0.00101 -0.00049
O5 0.00153 -0.00118 -0.02536
O6 -0.00054 0.00028 0.00148
O7 0.00137 0.00075 -0.00018
O8 -0.00016 0.00152 -0.00164
O9 -0.00219 0.00213 0.00495
O10 0.00043 0.01403 0.00326
O11 -0.00657 -0.00242 -0.00577
O12 0.00052 -0.00388 -0.00251
O13 -0.00006 0.00061 0.00145
O14 -0.01431 -0.00056 0.00308
O15 0.00327 -0.00038 -0.00243
O16 -0.00086 0.00010 -0.00171
Na1 -0.00655 0.00690 -0.00829
Na2 -0.00253 0.00213 0.00356
Sb1 0.00215 0.00166 0.00536
Sb2 -0.00342 -0.00058 0.00502
Sb3 0.00082 -0.00149 -0.00335
Sb4 -0.10222 0.10610 -0.24870
Cs1 -0.00152 -0.00122 0.00242
Cs2 0.00086 0.00177 -0.00284
Cs3 -0.00044 -0.00030 -0.00208
Cs4 0.00030 0.00042 -0.00219
Cs5 0.00035 0.00005 0.00110
Cs6 -0.00057 0.00018 0.00205
Cs7 0.00135 0.00120 0.00164
Cs8 -0.00088 0.00105 -0.00249
Cs9 -0.00188 -0.00051 -0.00205
Cs10 0.00089 -0.00107 0.00273

O3 moved by 0.01500 0.00002 0.00002; energy -94908.618163
O1 -0.00202 -0.00064 0.00063
O2 -0.00029 0.00116 -0.00231
O3 -0.10918 -0.07964 0.13336
O4 -0.00081 -0.00074 0.00373
O5 0.00108 -0.00154 -0.00253
O6 0.00114 -0.00153 -0.00107
O7 -0.00822 -0.00223 0.00348
O8 0.00158 0.00202 0.00088
O9 0.00493 0.00105 -0.00272
O10 -0.00119 0.00079 -0.00062
O11 0.00173 -0.00007 -0.00298
O12 -0.00745 0.00326 -0.00016
O13 0.00373 0.00053 0.00028
O14 -0.00218 -0.00083 0.00050
O15 0.00367 -0.00082 -0.00049
O16 0.01232 0.00482 -0.01423
Na1 0.01513 0.01121 -0.00647
Na2 -0.00017 0.00002 -0.00030
Sb1 -0.00181 -0.00044 -0.00108
Sb2 0.09437 0.05943 -0.11105
Sb3 -0.00381 0.00046 0.00312
Sb4 0.00219 0.00124 0.00136
Cs1 0.00027 0.00014 -0.00015
Cs2 0.00148 0.00207 0.00054
Cs3 -0.00123 -0.00032 0.00038
Cs4 0.00246 0.00040 0.00059
Cs5 -0.00668 0.00169 -0.00186
Cs6 0.00215 -0.00121 -0.00035
Cs7 -0.00026 0.00084 0.00034
Cs8 -0.00146 -0.00194 -0.00139
Cs9 -0.00090 0.00165 -0.00062
Cs10 -0.00059 -0.00085 0.00122

O3 moved by -0.01500 -0.00002 -0.00002; energy -94908.618114
O1 0.00345 -0.00184 0.00258
O2 -0.00111 0.00134 -0.00091
O3 0.11283 0.08147 -0.13667
O4 -0.00224 -0.00197 0.00257
O5 0.00224 -0.00170 -0.00189
O6 -0.00126 0.00000 0.00104
O7 0.01153 0.00509 0.00363
O8 -0.00173 0.00309 -0.00076
O9 -0.00828 0.00220 0.00721
O10 0.00130 0.00075 0.00065
O11 -0.00505 -0.00283 -0.00405
O12 0.00754 -0.00840 0.00008
O13 -0.00176 -0.00023 -0.00037
O14 0.00016 0.00053 -0.00039
O15 0.00014 0.00085 0.00051
O16 -0.01587 -0.00471 0.01381
Na1 -0.01458 -0.01256 0.00588
Na2 -0.00106 0.00040 0.00143
Sb1 0.00520 0.00056 0.00147
Sb2 -0.09793 -0.05777 0.10735
Sb3 0.00457 -0.00264 -0.00382
Sb4 -0.00291 0.00091 -0.00069
Cs1 -0.00089 -0.00031 -0.00022
Cs2 -0.00094 -0.00186 -0.00014
Cs3 0.00081 -0.00013 -0.00031
Cs4 -0.00204 0.00005 -0.00067
Cs5 0.00658 -0.00087 0.00180
Cs6 -0.00212 0.00038 0.00040
Cs7 0.00079 -0.00085 -0.00229
Cs8 0.00161 0.00209 0.00140
Cs9 0.00056 -0.00168 0.00260
Cs10 0.00047 0.00068 -0.00124

O3 moved by -0.00002 0.01500 0.00013; energy -94908.618161
O1 0.00008 0.00540 -0.00327
O2 -0.00063 0.00067 -0.00193
O3 -0.07821 -0.11031 0.13286
O4 -0.00091 -0.00064 0.00373
O5 0.00157 -0.00121 -0.00292
O6 -0.00074 -0.00196 0.00044
O7 -0.00199 -0.00845 0.00346
O8 -0.00093 0.00430 -0.00043
O9 -0.00103 -0.00109 0.00120
O10 0.00045 0.00350 0.00035
O11 -0.00030 0.00195 -0.00297
O12 0.00480 0.01176 -0.01422
O13 0.00102 -0.00110 -0.00069
O14 -0.00177 0.00106 -0.00099
O15 0.00140 0.00167 0.00085
O16 0.00390 -0.00753 -0.00020
Na1 0.01193 0.01445 -0.00646
Na2 -0.00080 0.00065 -0.00030
Sb1 0.00120 -0.00345 -0.00110
Sb2 0.05676 0.09670 -0.11051
Sb3 0.00054 0.00150 0.00070
Sb4 0.00117 -0.00312 0.00378
Cs1 0.00056 -0.00060 0.00113
Cs2 0.00191 -0.00053 -0.00143
Cs3 -0.00029 -0.00125 0.00037
Cs4 0.00039 0.00247 0.00061
Cs5 -0.00081 0.00255 -0.00039
Cs6 0.00128 -0.00707 -0.00186
Cs7 0.00048 0.00055 -0.00095
Cs8 -0.00196 -0.00144 -0.00138
Cs9 0.00175 0.00118 0.00133
Cs10 -0.00082 -0.00061 0.00122

O3 moved by 0.00002 -0.01500 -0.00013; energy -94908.618119
O1 0.00134 -0.00793 0.00654
O2 -0.00079 0.00183 -0.00128
O3 0.08043 0.11361 -0.13619
O4 -0.00215 -0.00206 0.00257
O5 0.00175 -0.00202 -0.00152
O6 0.00061 0.00040 -0.00046
O7 0.00529 0.01132 0.00365
O8 0.00077 0.00077 0.00054
O9 -0.00227 0.00434 0.00322
O10 -0.00032 -0.00197 -0.00029
O11 -0.00305 -0.00483 -0.00406
O12 -0.00451 -0.01657 0.01372
O13 0.00097 0.00138 0.00059
O14 -0.00021 -0.00134 0.00110
O15 0.00244 -0.00162 -0.00081
O16 -0.00777 0.00743 0.00020
Na1 -0.01166 -0.01554 0.00588
Na2 -0.00041 -0.00025 0.00142
Sb1 0.00220 0.00355 0.00149
Sb2 -0.05842 -0.09696 0.10682
Sb3 0.00022 -0.00361 -0.00138
Sb4 -0.00196 0.00527 -0.00313
Cs1 -0.00115 0.00045 -0.00149
Cs2 -0.00137 0.00087 0.00182
Cs3 -0.00012 0.00080 -0.00030
Cs4 0.00003 -0.00202 -0.00069
Cs5 0.00079 -0.00173 0.00033
Cs6 -0.00127 0.00617 0.00191
Cs7 0.00004 -0.00060 -0.00102
Cs8 0.00208 0.00163 0.00140
Cs9 -0.00222 -0.00122 0.00066
Cs10 0.00068 0.00046 -0.00124

O3 moved by -0.00004 -0.00014 0.01500; energy -94908.616838
O1 0.00173 -0.00624 0.00391
O2 0.00000 0.00092 0.00203
O3 0.13317 0.13503 -0.27708
O4 -0.00096 -0.00078 0.00299
O5 0.00135 -0.00095 0.00142
O6 -0.00016 0.00026 0.00167
O7 0.00101 0.00065 0.02663
O8 -0.00054 0.00150 -0.00143
O9 -0.00666 0.00260 0.00459
O10 0.00049 0.00205 0.00246
O11 -0.00223 -0.00199 -0.00625
O12 0.00049 -0.01554 -0.00356
O13 0.00230 0.00056 0.00237
O14 0.00005 -0.00025 0.00173
O15 0.00086 -0.00044 -0.00147
O16 -0.01492 0.00040 -0.00344
Na1 -0.00668 -0.00760 0.00731
Na2 -0.00254 -0.00170 -0.00245
Sb1 0.00214 0.00047 0.00326
Sb2 -0.10616 -0.10628 0.24412
Sb3 0.00089 -0.00273 -0.00554
Sb4 -0.00205 0.00161 -0.00484
Cs1 -0.00152 0.00106 -0.00276
Cs2 0.00087 -0.00165 0.00314
Cs3 0.00015 0.00014 -0.00108
Cs4 -0.00042 -0.00038 -0.00227
Cs5 -0.00016 0.00048 0.00216
Cs6 0.00010 -0.00059 0.00220
Cs7 0.00139 -0.00121 -0.00357
Cs8 -0.00085 -0.00086 0.00246
Cs9 -0.00198 0.00056 0.00396
Cs10 0.00089 0.00090 -0.00270

O3 moved by 0.00004 0.00014 -0.01500; energy -94908.616858
O1 -0.00031 0.00371 -0.00073
O2 -0.00145 0.00159 -0.00525
O3 -0.13965 -0.14197 0.28559
O4 -0.00210 -0.00192 0.00334
O5 0.00198 -0.00233 -0.00585
O6 0.00004 -0.00179 -0.00172
O7 0.00234 0.00227 -0.02026
O8 0.00040 0.00357 0.00157
O9 0.00330 0.00064 -0.00019
O10 -0.00037 -0.00049 -0.00243
O11 -0.00108 -0.00088 -0.00078
O12 -0.00036 0.01066 0.00354
O13 -0.00028 -0.00027 -0.00249
O14 -0.00202 -0.00003 -0.00164
O15 0.00296 0.00048 0.00152
O16 0.01132 -0.00045 0.00351
Na1 0.00762 0.00690 -0.00842
Na2 0.00138 0.00217 0.00355
Sb1 0.00125 -0.00037 -0.00292
Sb2 0.11236 0.11587 -0.25924
Sb3 -0.00012 0.00057 0.00489
Sb4 0.00128 0.00054 0.00554
Cs1 0.00094 -0.00126 0.00236
Cs2 -0.00030 0.00186 -0.00272
Cs3 -0.00056 -0.00059 0.00117
Cs4 0.00085 0.00083 0.00261
Cs5 0.00011 0.00035 -0.00224
Cs6 -0.00007 -0.00026 -0.00218
Cs7 -0.00090 0.00121 0.00158
Cs8 0.00100 0.00104 -0.00242
Cs9 0.00151 -0.00056 -0.00195
Cs10 -0.00104 -0.00108 0.00267

O5 moved by 0.01500 0.00002 0.00002; energy -94908.618174
O1 -0.00918 0.00240 0.00183
O2 0.00269 -0.00012 -0.00109
O3 0.00095 0.00126 -0.00347
O4 0.00506 -0.00069 -0.00177
O5 -0.10800 0.07506 0.13506
O6 0.00161 -0.00026 0.00081
O7 -0.00109 0.00086 0.00253
O8 0.00115 0.00332 -0.00097
O9 -0.00095 0.00104 0.00277
O10 -0.00746 -0.00497 -0.00019
O11 -0.00121 -0.00133 -0.00422
O12 -0.00118 -0.00254 -0.00070
O13 0.00275 0.00100 -0.00056
O14 0.01311 -0.00461 -0.01436
O15 0.00466 -0.00037 0.00038
O16 -0.00310 0.00066 0.00045
Na1 0.00100 0.00000 -0.00139
Na2 0.01396 -0.01117 -0.00548
Sb1 -0.00254 -0.00157 0.00359
Sb2 0.00090 -0.00024 0.00083
Sb3 -0.00313 -0.00059 -0.00161
Sb4 0.09465 -0.05479 -0.11107
Cs1 0.00091 -0.00202 0.00012
Cs2 0.00085 -0.00014 0.00021
Cs3 -0.00691 -0.00146 -0.00185
Cs4 0.00233 0.00102 -0.00040
Cs5 -0.00104 0.00049 0.00032
Cs6 0.00227 -0.00060 0.00064
Cs7 -0.00027 -0.00158 -0.00258
Cs8 -0.00044 0.00083 0.00125
Cs9 -0.00075 -0.00086 0.00228
Cs10 -0.00160 0.00198 -0.00136

O5 moved by -0.01500 -0.00002 -0.00002; energy -94908.618121
O1 0.01059 -0.00488 0.00148
O2 -0.00410 0.00265 -0.00214
O3 0.00211 0.00144 -0.00284
O4 -0.00814 -0.00202 0.00813
O5 0.11197 -0.07759 -0.13656
O6 -0.00173 -0.00130 -0.00086
O7 0.00441 0.00200 0.00448
O8 -0.00130 0.00176 0.00110
O9 -0.00236 0.00222 0.00165
O10 0.00752 0.00656 0.00027
O11 -0.00209 -0.00155 -0.00281
O12 0.00132 -0.00254 0.00058
O13 -0.00077 -0.00070 0.00044
O14 -0.01483 0.00419 0.01408
O15 -0.00086 0.00040 -0.00033
O16 -0.00074 -0.00069 -0.00048
Na1 0.00016 -0.00042 0.00027
Na2 -0.01581 0.01251 0.00714
Sb1 0.00592 0.00170 -0.00325
Sb2 -0.00425 0.00013 -0.00121
Sb3 0.00389 -0.00157 0.00095
Sb4 -0.09563 0.05531 0.10848
Cs1 -0.00156 0.00181 -0.00047
Cs2 -0.00028 0.00031 0.00016
Cs3 0.00642 0.00103 0.00192
Cs4 -0.00191 -0.00057 0.00032
Cs5 0.00102 0.00032 -0.00038
Cs6 -0.00224 -0.00023 -0.00059
Cs7 0.00095 0.00162 0.00064
Cs8 0.00060 -0.00065 -0.00123
Cs9 0.00027 0.00087 -0.00031
Cs10 0.00148 -0.00213 0.00134

O5 moved by -0.00002 0.01500 0.00013; energy -94908.618126
O1 0.00437 -0.01113 0.00132
O2 -0.00211 0.00464 -0.00213
O3 0.00161 0.00174 -0.00243
O4 -0.00214 -0.00409 0.00413
O5 0.07923 -0.10982 -0.13612
O6 0.00079 0.00099 0.00051
O7 0.00226 0.00810 0.00853
O8 0.00061 0.00137 -0.00042
O9 -0.00225 0.00234 0.00166
O10 -0.00451 0.01432 0.01420
O11 -0.00175 -0.00203 -0.00320
O12 -0.00032 0.00020 -0.00031
O13 0.00151 0.00182 -0.00086
O14 -0.00673 -0.00762 0.00013
O15 0.00189 -0.00125 0.00064
O16 -0.00114 0.00117 0.00106
Na1 0.00080 0.00021 0.00027
Na2 -0.01295 0.01558 0.00723
Sb1 0.00152 0.00264 -0.00081
Sb2 -0.00322 -0.00418 -0.00377
Sb3 0.00087 -0.00460 0.00090
Sb4 -0.05593 0.09438 0.10813
Cs1 -0.00191 -0.00078 0.00141
Cs2 -0.00056 -0.00040 -0.00113
Cs3 0.00059 0.00191 0.00044
Cs4 -0.00103 -0.00645 0.00176
Cs5 0.00008 -0.00061 -0.00039
Cs6 -0.00018 0.00184 -0.00056
Cs7 -0.00168 0.00123 -0.00128
Cs8 0.00082 -0.00042 -0.00123
Cs9 -0.00048 0.00058 0.00095
Cs10 0.00197 -0.00165 0.00135

O5 moved by 0.00002 -0.01500 -0.00013; energy -94908.618179
O1 -0.00296 0.00863 0.00200
O2 0.00066 -0.00215 -0.00110
O3 0.00145 0.00095 -0.00388
O4 -0.00089 0.00138 0.00217
O5 -0.07662 0.10583 0.13451
O6 -0.00092 -0.00251 -0.00056
O7 0.00107 -0.00519 -0.00145
O8 -0.00077 0.00374 0.00056
O9 -0.00108 0.00090 0.00276
O10 0.00477 -0.01304 -0.01454
O11 -0.00157 -0.00084 -0.00382
O12 0.00048 -0.00527 0.00020
O13 0.00051 -0.00154 0.00075
O14 0.00469 0.00740 0.00001
O15 0.00193 0.00130 -0.00060
O16 -0.00267 -0.00121 -0.00109
Na1 0.00039 -0.00060 -0.00139
Na2 0.01082 -0.01448 -0.00556
Sb1 0.00187 -0.00258 0.00117
Sb2 -0.00019 0.00408 0.00337
Sb3 -0.00010 0.00245 -0.00156
Sb4 0.05680 -0.09194 -0.11062
Cs1 0.00125 0.00043 -0.00176
Cs2 0.00116 0.00055 0.00151
Cs3 -0.00101 -0.00236 -0.00037
Cs4 0.00144 0.00697 -0.00184
Cs5 -0.00009 0.00144 0.00033
Cs6 0.00020 -0.00267 0.00061
Cs7 0.00223 -0.00120 -0.00066
Cs8 -0.00069 0.00057 0.00125
Cs9 -0.00003 -0.00053 0.00101
Cs10 -0.00212 0.00147 -0.00137

O5 moved by -0.00004 -0.00014 0.01500; energy -94908.616833
O1 0.00025 -0.00111 0.02476
O2 -0.00126 0.00182 -0.00433
O3 0.00121 0.00064 0.00047
O4 -0.00653 -0.00236 0.00551
O5 0.13289 -0.12892 -0.28110
O6 -0.00054 0.00029 -0.00150
O7 0.00266 0.00635 0.00583
O8 -0.00018 0.00148 0.00174
O9 -0.00110 0.00107 0.00205
O10 0.00043 0.01398 -0.00306
O11 -0.00094 -0.00117 0.00016
O12 0.00049 -0.00390 0.00237
O13 -0.00006 0.00062 -0.00153
O14 -0.01415 -0.00052 -0.00324
O15 0.00324 -0.00044 0.00244
O16 -0.00088 0.00005 0.00167
Na1 -0.00135 0.00174 -0.00353
Na2 -0.00778 0.00740 0.00848
Sb1 0.00219 0.00182 -0.00501
Sb2 -0.00334 -0.00048 -0.00535
Sb3 0.00082 -0.00154 0.00269
Sb4 -0.10452 0.10165 0.24885
Cs1 0.00025 0.00156 0.00283
Cs2 -0.00093 -0.00100 -0.00242
Cs3 -0.00036 -0.00033 0.00221
Cs4 0.00030 0.00042 0.00210
Cs5 0.00035 0.00006 -0.00115
Cs6 -0.00061 0.00020 -0.00210
Cs7 -0.00144 -0.00061 0.00202
Cs8 0.00104 -0.00085 -0.00272
Cs9 0.00087 0.00126 -0.00160
Cs10 -0.00101 0.00083 0.00248

O5 moved by 0.00004 0.00014 -0.01500; energy -94908.616823
O1 0.00120 -0.00141 -0.02218
O2 -0.00015 0.00067 0.00111
O3 0.00185 0.00210 -0.00678
O4 0.00344 -0.00034 0.00076
O5 -0.13915 0.13502 0.29201
O6 0.00042 -0.00182 0.00148
O7 0.00066 -0.00344 0.00116
O8 0.00003 0.00359 -0.00162
O9 -0.00223 0.00218 0.00240
O10 -0.00033 -0.01266 0.00320
O11 -0.00241 -0.00171 -0.00719
O12 -0.00034 -0.00122 -0.00251
O13 0.00205 -0.00034 0.00145
O14 0.01238 0.00026 0.00345
O15 0.00061 0.00048 -0.00242
O16 -0.00293 -0.00009 -0.00172
Na1 0.00258 -0.00220 0.00239
Na2 0.00633 -0.00671 -0.00734
Sb1 0.00120 -0.00170 0.00540
Sb2 -0.00007 0.00037 0.00501
Sb3 -0.00007 -0.00060 -0.00340
Sb4 0.11339 -0.10889 -0.26344
Cs1 -0.00087 -0.00176 -0.00316
Cs2 0.00154 0.00120 0.00277
Cs3 -0.00009 -0.00012 -0.00217
Cs4 0.00012 0.00006 -0.00221
Cs5 -0.00036 0.00076 0.00111
Cs6 0.00064 -0.00103 0.00257
Cs7 0.00199 0.00061 -0.00394
Cs8 -0.00091 0.00104 0.00273
Cs9 -0.00140 -0.00125 0.00355
Cs10 0.00088 -0.00101 -0.00248

O6 moved by 0.01500 0.00002 0.00002; energy -94908.618590
O1 0.00238 -0.00039 0.00209
O2 -0.00826 -0.00319 -0.00211
O3 0.00272 0.00066 -0.00325
O4 -0.00277 -0.00096 0.00358
O5 0.00332 -0.00075 -0.00268
O6 -0.05074 -0.06084 -0.00070
O7 0.00289 0.00073 0.00360
O8 -0.00338 0.00299 0.00005
O9 -0.00919 -0.00296 0.00258
O10 0.00598 0.00192 0.00004
O11 -0.00295 -0.00104 -0.00393
O12 0.00499 -0.00354 -0.00004
O13 0.00710 0.01935 0.00016
O14 0.00232 -0.00167 0.00004
O15 0.00035 -0.00030 0.00000
O16 -0.00059 0.00030 0.00001
Na1 0.00021 -0.00012 -0.00052
Na2 -0.00098 0.00031 0.00052
Sb1 0.00563 -0.00052 0.00020
Sb2 -0.00524 0.00109 -0.00019
Sb3 0.04844 0.04670 0.00015
Sb4 -0.00683 -0.00125 0.00030
Cs1 0.00320 0.00026 0.00241
Cs2 0.00376 0.00045 -0.00237
Cs3 0.00231 0.00140 0.00007
Cs4 -0.00454 0.00159 -0.00004
Cs5 0.00112 0.00066 -0.00001
Cs6 -0.00117 -0.00089 0.00001
Cs7 0.00038 -0.00076 0.00027
Cs8 -0.00008 0.00083 -0.00300
Cs9 -0.00011 -0.00072 -0.00028
Cs10 -0.00028 0.00063 0.00306

O6 moved by -0.01500 -0.00002 -0.00002; energy -94908.618597
O1 -0.00097 -0.00209 0.00112
O2 0.00676 0.00576 -0.00117
O3 0.00032 0.00202 -0.00305
O4 -0.00028 -0.00172 0.00271
O5 -0.00002 -0.00248 -0.00175
O6 0.04968 0.05770 0.00065
O7 0.00042 0.00213 0.00342
O8 0.00322 0.00210 0.00007
O9 0.00579 0.00627 0.00192
O10 -0.00583 -0.00035 0.00000
O11 -0.00037 -0.00182 -0.00307
O12 -0.00484 -0.00157 -0.00008
O13 -0.00515 -0.01942 -0.00027
O14 -0.00429 0.00141 0.00006
O15 0.00348 0.00036 0.00003
O16 -0.00322 -0.00036 -0.00005
Na1 0.00102 -0.00032 -0.00061
Na2 -0.00019 0.00010 0.00061
Sb1 -0.00226 0.00059 0.00017
Sb2 0.00186 -0.00115 -0.00018
Sb3 -0.04671 -0.04711 -0.00081
Sb4 0.00608 0.00334 0.00037
Cs1 -0.00363 -0.00040 -0.00256
Cs2 -0.00300 -0.00024 0.00252
Cs3 -0.00274 -0.00186 0.00001
Cs4 0.00494 -0.00111 -0.00004
Cs5 -0.00113 0.00017 -0.00004
Cs6 0.00119 0.00006 0.00004
Cs7 0.00012 0.00073 -0.00223
Cs8 0.00012 -0.00066 0.00295
Cs9 -0.00041 0.00073 0.00224
Cs10 0.00005 -0.00079 -0.00301

O6 moved by -0.00002 0.01500 0.00013; energy -94908.616023
O1 0.00121 0.00050 0.00056
O2 -0.00628 0.01502 -0.01468
O3 0.00075 0.00018 -0.00213
O4 -0.00152 0.00136 0.00449
O5 0.00219 0.00010 -0.00114
O6 -0.05616 -0.38732 -0.00348
O7 0.00092 0.00025 0.00248
O8 -0.00052 0.00226 0.00007
O9 -0.00739 0.01518 0.01541
O10 0.00118 -0.00078 0.00000
O11 -0.00166 0.00131 -0.00488
O12 0.00106 -0.00465 -0.00011
O13 0.01933 0.00630 0.00009
O14 -0.00513 0.00313 0.00007
O15 0.00124 0.00131 0.00003
O16 -0.00125 -0.00156 -0.00003
Na1 0.00222 -0.00359 -0.00081
Na2 0.00103 -0.00316 0.00074
Sb1 0.00284 -0.00129 0.00019
Sb2 -0.00183 0.00443 -0.00015
Sb3 0.04723 0.33543 0.00272
Sb4 0.00023 -0.00054 0.00036
Cs1 0.00014 0.00283 -0.00029
Cs2 0.00072 0.00297 0.00035
Cs3 0.00089 0.00902 0.00015
Cs4 -0.00006 0.00098 -0.00002
Cs5 -0.00028 0.00168 -0.00001
Cs6 -0.00021 -0.00133 0.00001
Cs7 -0.00069 -0.00298 0.00011
Cs8 0.00056 0.00305 0.00085
Cs9 -0.00118 -0.00296 -0.00017
Cs10 0.00042 0.00290 -0.00078

O6 moved by 0.00002 -0.01500 -0.00013; energy -94908.615893
O1 0.00024 -0.00303 0.00265
O2 0.00499 -0.01279 0.01189
O3 0.00231 0.00255 -0.00419
O4 -0.00154 -0.00410 0.00186
O5 0.00115 -0.00338 -0.00327
O6 0.06156 0.41638 0.00372
O7 0.00241 0.00266 0.00456
O8 0.00038 0.00279 0.00005
O9 0.00420 -0.01220 -0.01141
O10 -0.00108 0.00227 0.00004
O11 -0.00167 -0.00423 -0.00219
O12 -0.00092 -0.00039 -0.00002
O13 -0.01781 -0.00603 -0.00020
O14 0.00307 -0.00345 0.00003
O15 0.00256 -0.00131 0.00001
O16 -0.00258 0.00156 -0.00001
Na1 -0.00105 0.00316 -0.00029
Na2 -0.00226 0.00358 0.00035
Sb1 0.00058 0.00149 0.00019
Sb2 -0.00156 -0.00462 -0.00022
Sb3 -0.05182 -0.36856 -0.00368
Sb4 -0.00100 0.00279 0.00032
Cs1 -0.00074 -0.00301 -0.00007
Cs2 -0.00013 -0.00280 0.00002
Cs3 -0.00121 -0.00846 -0.00007
Cs4 0.00049 -0.00057 -0.00005
Cs5 0.00027 -0.00089 -0.00005
Cs6 0.00023 0.00054 0.00004
Cs7 0.00124 0.00296 -0.00211
Cs8 -0.00043 -0.00287 -0.00086
Cs9 0.00070 0.00298 0.00217
Cs10 -0.00057 -0.00305 0.00079

O6 moved by -0.00004 -0.00014 0.01500; energy -94908.618656
O1 -0.00011 -0.00176 0.00011
O2 -0.00055 -0.01311 -0.00498
O3 0.00047 0.00179 -0.00147
O4 -0.00216 -0.00106 0.00558
O5 0.00249 -0.00108 -0.00371
O6 -0.00045 -0.00127 -0.04192
O7 0.00272 0.00092 0.00521
O8 -0.00009 0.00253 0.00516
O9 -0.00183 0.01584 -0.00084
O10 0.00005 0.00080 -0.00396
O11 -0.00103 -0.00180 -0.00105
O12 0.00006 -0.00259 0.00639
O13 0.00109 0.00029 -0.00776
O14 -0.00100 -0.00012 -0.00193
O15 0.00191 0.00002 0.00190
O16 -0.00190 -0.00003 0.00187
Na1 0.00160 -0.00092 -0.00095
Na2 -0.00160 0.00092 0.00020
Sb1 0.00172 0.00005 -0.00573
Sb2 -0.00170 0.00000 -0.00430
Sb3 0.00042 -0.00046 0.04163
Sb4 -0.00038 0.00103 0.00442
Cs1 0.00252 -0.00007 0.00404
Cs2 -0.00223 0.00006 0.00410
Cs3 -0.00020 -0.00024 0.00285
Cs4 0.00022 0.00021 0.00175
Cs5 0.00000 0.00045 -0.00369
Cs6 0.00000 -0.00041 -0.00152
Cs7 0.00092 0.00027 -0.00115
Cs8 -0.00110 0.00044 -0.00055
Cs9 -0.00092 -0.00028 0.00079
Cs10 0.00106 -0.00044 -0.00051

O6 moved by 0.00004 0.00014 -0.01500; energy -94908.618656
O1 0.00153 -0.00073 0.00312
O2 -0.00088 0.01547 0.00163
O3 0.00258 0.00089 -0.00483
O4 -0.00089 -0.00161 0.00071
O5 0.00084 -0.00215 -0.00073
O6 -0.00062 -0.00276 0.04187
O7 0.00059 0.00193 0.00180
O8 -0.00006 0.00258 -0.00503
O9 -0.00150 -0.01272 0.00540
O10 0.00006 0.00074 0.00399
O11 -0.00229 -0.00106 -0.00596
O12 0.00010 -0.00253 -0.00652
O13 0.00105 0.00007 0.00766
O14 -0.00097 -0.00016 0.00203
O15 0.00191 0.00004 -0.00187
O16 -0.00191 -0.00003 -0.00190
Na1 -0.00038 0.00048 -0.00019
Na2 0.00042 -0.00051 0.00093
Sb1 0.00167 -0.00001 0.00610
Sb2 -0.00169 -0.00004 0.00393
Sb3 0.00073 0.00092 -0.04229
Sb4 -0.00038 0.00109 -0.00374
Cs1 -0.00283 -0.00005 -0.00412
Cs2 0.00311 0.00016 -0.00402
Cs3 -0.00021 -0.00024 -0.00278
Cs4 0.00019 0.00024 -0.00183
Cs5 -0.00001 0.00040 0.00364
Cs6 0.00001 -0.00043 0.00157
Cs7 -0.00042 -0.00031 -0.00080
Cs8 0.00115 -0.00025 0.00047
Cs9 0.00040 0.00028 0.00115
Cs10 -0.00129 0.00028 0.00059

O7 moved by 0.01500 0.00002 0.00002; energy -94908.618198
O1 0.00012 -0.00115 0.00191
O2 0.00598 0.00064 0.00328
O3 -0.00835 -0.00231 -0.00390
O4 0.00187 0.00002 0.00260
O5 -0.00109 -0.00102 -0.00120
O6 0.00118 -0.00152 0.00104
O7 -0.10430 -0.07220 -0.13150
O8 0.00163 0.00207 -0.00076
O9 -0.00122 0.00153 0.00296
O10 -0.00123 0.00077 0.00065
O11 -0.00095 -0.00091 -0.00404
O12 -0.00748 0.00298 0.00009
O13 0.00373 0.00055 -0.00037
O14 -0.00223 -0.00085 -0.00046
O15 0.00364 -0.00086 0.00057
O16 0.01170 0.00438 0.01471
Na1 0.00094 -0.00044 0.00020
Na2 0.01410 0.01159 0.00649
Sb1 -0.00182 -0.00038 0.00144
Sb2 0.08978 0.05327 0.10936
Sb3 -0.00383 0.00047 -0.00383
Sb4 0.00230 0.00127 -0.00066
Cs1 0.00093 0.00179 -0.00047
Cs2 0.00080 0.00032 0.00016
Cs3 -0.00126 -0.00030 -0.00031
Cs4 0.00247 0.00042 -0.00061
Cs5 -0.00680 0.00159 0.00188
Cs6 0.00213 -0.00121 0.00041
Cs7 -0.00003 0.00144 0.00056
Cs8 -0.00041 -0.00066 -0.00123
Cs9 -0.00070 0.00088 -0.00031
Cs10 -0.00161 -0.00219 0.00133

O7 moved by -0.01500 -0.00002 -0.00002; energy -94908.618144
O1 0.00130 -0.00135 0.00130
O2 -0.00743 0.00187 -0.00655
O3 0.01140 0.00500 -0.00251
O4 -0.00491 -0.00275 0.00371
O5 0.00442 -0.00221 -0.00321
O6 -0.00129 -0.00001 -0.00108
O7 0.10841 0.07457 0.13588
O8 -0.00177 0.00303 0.00090
O9 -0.00209 0.00172 0.00147
O10 0.00135 0.00077 -0.00061
O11 -0.00236 -0.00198 -0.00298
O12 0.00757 -0.00812 -0.00026
O13 -0.00176 -0.00025 0.00026
O14 0.00021 0.00055 0.00055
O15 0.00016 0.00088 -0.00052
O16 -0.01526 -0.00428 -0.01437
Na1 0.00022 0.00000 -0.00133
Na2 -0.01597 -0.01210 -0.00590
Sb1 0.00521 0.00050 -0.00109
Sb2 -0.09354 -0.05193 -0.10675
Sb3 0.00459 -0.00264 0.00318
Sb4 -0.00302 0.00088 0.00134
Cs1 -0.00158 -0.00192 0.00008
Cs2 -0.00023 -0.00015 0.00022
Cs3 0.00084 -0.00015 0.00040
Cs4 -0.00205 0.00003 0.00054
Cs5 0.00672 -0.00077 -0.00193
Cs6 -0.00211 0.00038 -0.00036
Cs7 0.00072 -0.00152 -0.00255
Cs8 0.00057 0.00083 0.00125
Cs9 0.00021 -0.00085 0.00227
Cs10 0.00149 0.00200 -0.00134

O7 moved by -0.00002 0.01500 0.00013; energy -94908.618193
O1 0.00062 -0.00080 0.00235
O2 -0.00010 -0.00152 -0.00063
O3 -0.00212 -0.00853 -0.00391
O4 -0.00016 0.00205 0.00262
O5 0.00107 0.00500 0.00274
O6 -0.00076 -0.00199 -0.00053
O7 -0.07274 -0.10386 -0.13196
O8 -0.00095 0.00427 0.00063
O9 -0.00155 0.00103 0.00251
O10 0.00045 0.00352 -0.00031
O11 -0.00113 -0.00073 -0.00404
O12 0.00453 0.01101 0.01472
O13 0.00099 -0.00115 0.00057
O14 -0.00174 0.00109 0.00112
O15 0.00142 0.00173 -0.00079
O16 0.00364 -0.00756 0.00005
Na1 0.00038 0.00013 0.00021
Na2 0.01081 0.01484 0.00650
Sb1 0.00128 -0.00347 0.00142
Sb2 0.05223 0.09094 0.10986
Sb3 0.00056 0.00160 -0.00132
Sb4 0.00117 -0.00313 -0.00317
Cs1 0.00117 -0.00039 0.00134
Cs2 0.00116 -0.00035 -0.00112
Cs3 -0.00028 -0.00128 -0.00032
Cs4 0.00040 0.00249 -0.00059
Cs5 -0.00080 0.00252 0.00038
Cs6 0.00122 -0.00721 0.00188
Cs7 0.00211 0.00123 -0.00127
Cs8 -0.00068 -0.00039 -0.00123
Cs9 -0.00002 0.00052 0.00096
Cs10 -0.00216 -0.00164 0.00133

O7 moved by 0.00002 -0.01500 -0.00013; energy -94908.618146
O1 0.00081 -0.00168 0.00087
O2 -0.00130 0.00402 -0.00257
O3 0.00516 0.01123 -0.00249
O4 -0.00292 -0.00475 0.00370
O5 0.00226 -0.00828 -0.00722
O6 0.00063 0.00043 0.00048
O7 0.07551 0.10753 0.13633
O8 0.00079 0.00080 -0.00049
O9 -0.00176 0.00222 0.00191
O10 -0.00032 -0.00199 0.00033
O11 -0.00220 -0.00214 -0.00298
O12 -0.00425 -0.01584 -0.01446
O13 0.00099 0.00143 -0.00067
O14 -0.00024 -0.00137 -0.00102
O15 0.00242 -0.00168 0.00084
O16 -0.00752 0.00746 -0.00013
Na1 0.00081 -0.00059 -0.00133
Na2 -0.01294 -0.01507 -0.00591
Sb1 0.00213 0.00358 -0.00107
Sb2 -0.05415 -0.09142 -0.10723
Sb3 0.00020 -0.00371 0.00065
Sb4 -0.00195 0.00528 0.00387
Cs1 -0.00183 0.00039 -0.00174
Cs2 -0.00056 0.00055 0.00148
Cs3 -0.00013 0.00082 0.00040
Cs4 0.00002 -0.00204 0.00052
Cs5 0.00078 -0.00170 -0.00043
Cs6 -0.00121 0.00632 -0.00182
Cs7 -0.00156 -0.00130 -0.00072
Cs8 0.00082 0.00058 0.00125
Cs9 -0.00049 -0.00052 0.00101
Cs10 0.00201 0.00148 -0.00135

O7 moved by -0.00004 -0.00014 0.01500; energy -94908.616806
O1 0.00102 -0.00201 0.00528
O2 0.00418 0.00026 0.00067
O3 0.00148 0.00116 0.02063
O4 -0.00101 -0.00081 0.00043
O5 0.00068 0.00327 0.00014
O6 0.00003 -0.00181 0.00168
O7 -0.13532 -0.13390 -0.29648
O8 0.00041 0.00361 -0.00145
O9 -0.00238 0.00191 0.00588
O10 -0.00037 -0.00061 0.00247
O11 -0.00220 -0.00198 -0.00369
O12 -0.00034 0.01114 -0.00298
O13 -0.00037 -0.00030 0.00241
O14 -0.00202 -0.00006 0.00176
O15 0.00296 0.00052 -0.00150
O16 0.01176 -0.00038 -0.00302
Na1 0.00256 0.00178 -0.00350
Na2 0.00614 0.00689 0.00831
Sb1 0.00125 -0.00042 0.00318
Sb2 0.10876 0.10893 0.26876
Sb3 -0.00007 0.00062 -0.00553
Sb4 0.00130 0.00067 -0.00488
Cs1 -0.00086 0.00153 0.00286
Cs2 0.00155 -0.00101 -0.00243
Cs3 -0.00056 -0.00057 -0.00110
Cs4 0.00078 0.00082 -0.00239
Cs5 0.00020 0.00030 0.00212
Cs6 -0.00008 -0.00024 0.00218
Cs7 0.00189 -0.00059 0.00204
Cs8 -0.00091 -0.00088 -0.00276
Cs9 -0.00137 0.00128 -0.00162
Cs10 0.00090 0.00087 0.00250

O7 moved by 0.00004 0.00014 -0.01500; energy -94908.616781
O1 0.00041 -0.00052 -0.00207
O2 -0.00563 0.00223 -0.00385
O3 0.00158 0.00155 -0.02628
O4 -0.00203 -0.00188 0.00587
O5 0.00263 -0.00655 -0.00453
O6 -0.00015 0.00028 -0.00171
O7 0.12916 0.12738 0.28749
O8 -0.00056 0.00147 0.00156
O9 -0.00097 0.00135 -0.00146
O10 0.00049 0.00218 -0.00242
O11 -0.00113 -0.00091 -0.00335
O12 0.00047 -0.01600 0.00275
O13 0.00239 0.00059 -0.00250
O14 0.00004 -0.00022 -0.00165
O15 0.00085 -0.00048 0.00152
O16 -0.01535 0.00032 0.00288
Na1 -0.00133 -0.00218 0.00240
Na2 -0.00757 -0.00669 -0.00720
Sb1 0.00213 0.00052 -0.00278
Sb2 -0.10264 -0.09960 -0.25320
Sb3 0.00083 -0.00279 0.00482
Sb4 -0.00208 0.00148 0.00553
Cs1 0.00025 -0.00167 -0.00327
Cs2 -0.00094 0.00116 0.00282
Cs3 0.00015 0.00012 0.00117
Cs4 -0.00036 -0.00037 0.00188
Cs5 -0.00025 0.00053 -0.00214
Cs6 0.00011 -0.00062 -0.00210
Cs7 -0.00134 0.00055 -0.00405
Cs8 0.00104 0.00103 0.00279
Cs9 0.00084 -0.00124 0.00361
Cs10 -0.00103 -0.00103 -0.00255

O8 moved by 0.01500 0.00002 0.00002; energy -94908.618590
O1 0.00191 -0.00055 0.00170
O2 -0.00199 0.00086 -0.00205
O3 0.00318 0.00050 -0.00363
O4 -0.00906 0.00326 0.00361
O5 0.00288 -0.00092 -0.00230
O6 -0.00336 -0.00123 -0.00004
O7 0.00335 0.00056 0.00399
O8 -0.05088 0.06241 0.00091
O9 -0.00291 0.00122 0.00262
O10 0.00498 0.00177 0.00003
O11 -0.00922 0.00295 -0.00392
O12 0.00599 -0.00368 -0.00005
O13 -0.00056 0.00046 -0.00004
O14 0.00032 -0.00046 0.00007
O15 0.00805 -0.01918 -0.00019
O16 0.00140 0.00151 -0.00001
Na1 0.00022 -0.00031 -0.00060
Na2 -0.00100 0.00012 0.00060
Sb1 0.04985 -0.04753 -0.00043
Sb2 -0.00815 0.00226 -0.00019
Sb3 0.00431 -0.00050 -0.00031
Sb4 -0.00392 -0.00007 0.00032
Cs1 0.00327 -0.00041 -0.00283
Cs2 0.00370 -0.00028 0.00269
Cs3 0.00092 -0.00047 0.00005
Cs4 -0.00098 0.00070 -0.00004
Cs5 0.00251 -0.00121 -0.00003
Cs6 -0.00473 -0.00178 -0.00001
Cs7 0.00039 0.00074 -0.00224
Cs8 -0.00015 -0.00067 0.00307
Cs9 -0.00013 0.00074 0.00225
Cs10 -0.00020 -0.00079 -0.00303

O8 moved by -0.01500 -0.00002 -0.00002; energy -94908.618597
O1 -0.00050 -0.00193 0.00151
O2 0.00057 0.00162 -0.00115
O3 -0.00014 0.00218 -0.00268
O4 0.00593 -0.00602 0.00276
O5 0.00043 -0.00231 -0.00212
O6 0.00323 -0.00032 0.00000
O7 -0.00004 0.00230 0.00303
O8 0.04980 -0.05573 -0.00075
O9 -0.00041 0.00201 0.00179
O10 -0.00485 -0.00021 0.00000
O11 0.00583 -0.00589 -0.00317
O12 -0.00582 -0.00144 -0.00008
O13 0.00257 -0.00019 -0.00006
O14 -0.00230 0.00019 0.00003
O15 -0.00428 0.01958 0.00023
O16 -0.00520 -0.00158 -0.00003
Na1 0.00100 -0.00011 -0.00051
Na2 -0.00017 0.00033 0.00051
Sb1 -0.04549 0.04590 0.00077
Sb2 0.00477 -0.00230 -0.00018
Sb3 -0.00358 -0.00161 -0.00037
Sb4 0.00317 0.00217 0.00036
Cs1 -0.00370 0.00021 0.00224
Cs2 -0.00294 0.00042 -0.00210
Cs3 -0.00133 0.00002 0.00002
Cs4 0.00139 -0.00025 -0.00004
Cs5 -0.00254 0.00205 -0.00002
Cs6 0.00473 0.00093 0.00006
Cs7 0.00010 -0.00075 0.00026
Cs8 0.00020 0.00083 -0.00299
Cs9 -0.00040 -0.00071 -0.00028
Cs10 -0.00004 0.00062 0.00294

O8 moved by -0.00002 0.01500 0.00013; energy -94908.615921
O1 0.00148 -0.00247 0.00264
O2 -0.00074 0.00402 -0.00026
O3 0.00101 0.00314 -0.00418
O4 0.00439 0.01296 -0.01005
O5 0.00244 -0.00283 -0.00327
O6 0.00039 -0.00101 0.00000
O7 0.00118 0.00319 0.00458
O8 0.06239 -0.41433 -0.00575
O9 -0.00167 0.00439 0.00094
O10 -0.00093 -0.00139 0.00002
O11 0.00393 0.01213 0.01040
O12 -0.00106 -0.00405 -0.00008
O13 0.00165 0.00147 -0.00003
O14 -0.00166 -0.00172 0.00004
O15 -0.01691 0.00616 -0.00002
O16 0.00215 0.00330 -0.00001
Na1 -0.00105 -0.00359 -0.00081
Na2 -0.00224 -0.00316 0.00079
Sb1 -0.05125 0.36728 0.00527
Sb2 -0.00231 -0.00177 -0.00024
Sb3 -0.00073 -0.00251 -0.00040
Sb4 -0.00026 0.00564 0.00038
Cs1 -0.00074 0.00279 -0.00030
Cs2 -0.00015 0.00301 0.00036
Cs3 0.00007 0.00108 0.00003
Cs4 0.00043 -0.00072 -0.00005
Cs5 -0.00103 0.00866 -0.00004
Cs6 0.00029 0.00038 0.00001
Cs7 0.00121 -0.00299 0.00015
Cs8 -0.00044 0.00303 0.00088
Cs9 0.00074 -0.00294 -0.00020
Cs10 -0.00057 0.00289 -0.00081

O8 moved by 0.00002 -0.01500 -0.00013; energy -94908.615997
O1 -0.00004 -0.00007 0.00060
O2 -0.00069 -0.00148 -0.00300
O3 0.00206 -0.00040 -0.00211
O4 -0.00730 -0.01538 0.01593
O5 0.00090 -0.00045 -0.00117
O6 -0.00051 -0.00049 -0.00004
O7 0.00216 -0.00028 0.00243
O8 -0.05696 0.38883 0.00540
O9 -0.00166 -0.00110 0.00353
O10 0.00104 0.00288 0.00002
O11 -0.00712 -0.01475 -0.01699
O12 0.00119 -0.00098 -0.00005
O13 0.00032 -0.00115 -0.00007
O14 -0.00034 0.00140 0.00006
O15 0.02026 -0.00610 0.00006
O16 -0.00603 -0.00331 -0.00003
Na1 0.00221 0.00316 -0.00034
Na2 0.00101 0.00360 0.00036
Sb1 0.04923 -0.33621 -0.00443
Sb2 -0.00109 0.00156 -0.00013
Sb3 0.00152 0.00027 -0.00028
Sb4 -0.00050 -0.00341 0.00030
Cs1 0.00014 -0.00296 -0.00008
Cs2 0.00074 -0.00284 0.00002
Cs3 -0.00048 -0.00149 0.00004
Cs4 -0.00001 0.00114 -0.00003
Cs5 0.00111 -0.00885 -0.00002
Cs6 -0.00026 -0.00116 0.00004
Cs7 -0.00067 0.00297 -0.00208
Cs8 0.00057 -0.00288 -0.00084
Cs9 -0.00122 0.00296 0.00213
Cs10 0.00042 -0.00307 0.00077

O8 moved by -0.00004 -0.00014 0.01500; energy -94908.618657
O1 0.00177 -0.00078 0.00330
O2 -0.00009 0.00158 0.00084
O3 0.00235 0.00086 -0.00465
O4 -0.00166 -0.01537 -0.00034
O5 0.00061 -0.00211 -0.00052
O6 -0.00008 -0.00081 0.00507
O7 0.00083 0.00199 0.00200
O8 -0.00008 0.00222 -0.04183
O9 -0.00230 0.00131 0.00465
O10 0.00007 0.00070 0.00647
O11 -0.00152 0.01311 -0.00643
O12 0.00009 -0.00251 -0.00404
O13 0.00100 0.00013 0.00184
O14 -0.00099 -0.00016 0.00194
O15 0.00195 -0.00001 -0.00769
O16 -0.00193 -0.00002 -0.00200
Na1 -0.00041 -0.00094 -0.00092
Na2 0.00038 0.00091 0.00018
Sb1 0.00154 0.00001 0.04215
Sb2 -0.00168 -0.00008 0.00390
Sb3 0.00040 -0.00104 -0.00625
Sb4 -0.00037 0.00111 -0.00378
Cs1 -0.00293 -0.00012 0.00380
Cs2 0.00299 0.00003 0.00434
Cs3 -0.00020 -0.00017 -0.00362
Cs4 0.00020 0.00024 -0.00158
Cs5 -0.00001 0.00035 0.00279
Cs6 0.00001 -0.00043 0.00182
Cs7 -0.00039 0.00027 -0.00117
Cs8 0.00123 0.00045 -0.00052
Cs9 0.00042 -0.00028 0.00081
Cs10 -0.00120 -0.00043 -0.00054

O8 moved by 0.00004 0.00014 -0.01500; energy -94908.618655
O1 -0.00036 -0.00170 -0.00010
O2 -0.00134 0.00090 -0.00405
O3 0.00071 0.00183 -0.00167
O4 -0.00139 0.01280 0.00678
O5 0.00271 -0.00111 -0.00389
O6 -0.00005 -0.00075 -0.00511
O7 0.00249 0.00087 0.00503
O8 -0.00101 0.00534 0.04203
O9 -0.00102 0.00191 -0.00024
O10 0.00006 0.00087 -0.00644
O11 -0.00179 -0.01584 -0.00071
O12 0.00006 -0.00258 0.00391
O13 0.00100 0.00013 -0.00194
O14 -0.00099 -0.00010 -0.00184
O15 0.00201 -0.00003 0.00773
O16 -0.00187 -0.00003 0.00197
Na1 0.00163 0.00053 -0.00018
Na2 -0.00156 -0.00047 0.00093
Sb1 0.00224 -0.00251 -0.04184
Sb2 -0.00172 0.00000 -0.00427
Sb3 0.00036 -0.00105 0.00558
Sb4 -0.00039 0.00097 0.00445
Cs1 0.00263 -0.00009 -0.00446
Cs2 -0.00212 0.00009 -0.00368
Cs3 -0.00021 -0.00030 0.00370
Cs4 0.00021 0.00023 0.00151
Cs5 -0.00001 0.00050 -0.00284
Cs6 -0.00001 -0.00040 -0.00177
Cs7 0.00089 -0.00028 -0.00082
Cs8 -0.00118 -0.00030 0.00063
Cs9 -0.00094 0.00031 0.00118
Cs10 0.00097 0.00025 0.00042

O13 moved by 0.01500 0.00002 0.00002; energy -94908.615897
O1 0.00247 -0.00076 0.00266
O2 0.01306 -0.00460 0.01202
O3 0.00429 0.00137 -0.00188
O4 -0.00271 -0.00215 0.00419
O5 0.00344 -0.00113 -0.00326
O6 0.00608 0.01805 0.00019
O7 0.00443 0.00146 0.00217
O8 -0.00166 0.00321 0.00007
O9 0.01245 -0.00403 -0.01129
O10 0.00338 -0.00329 -0.00003
O11 -0.00289 -0.00219 -0.00456
O12 0.00140 -0.00319 -0.00006
O13 -0.41603 -0.06233 -0.00268
O14 -0.00250 0.00099 0.00005
O15 -0.00025 0.00101 0.00001
O16 -0.00215 -0.00047 0.00000
Na1 -0.00277 0.00143 -0.00030
Na2 -0.00398 0.00186 0.00034
Sb1 0.00627 -0.00007 0.00019
Sb2 -0.00313 0.00106 -0.00019
Sb3 0.36774 0.05188 0.00199
Sb4 -0.00210 0.00169 0.00036
Cs1 -0.00327 -0.00105 -0.00136
Cs2 -0.00266 -0.00090 0.00133
Cs3 0.00059 -0.00050 0.00004
Cs4 0.00845 0.00125 -0.00003
Cs5 0.00129 0.00013 -0.00003
Cs6 -0.00094 -0.00063 0.00001
Cs7 0.00316 0.00042 -0.00083
Cs8 0.00303 0.00060 -0.00080
Cs9 0.00265 0.00047 0.00086
Cs10 0.00289 0.00042 0.00085

O13 moved by -0.01500 -0.00002 -0.00002; energy -94908.616020
O1 -0.00101 -0.00177 0.00054
O2 -0.01422 0.00697 -0.01481
O3 -0.00120 0.00134 -0.00447
O4 -0.00037 -0.00057 0.00213
O5 -0.00008 -0.00215 -0.00116
O6 -0.00618 -0.01912 -0.00022
O7 -0.00107 0.00142 0.00490
O8 0.00147 0.00189 0.00006
O9 -0.01550 0.00715 0.01529
O10 -0.00323 0.00489 0.00007
O11 -0.00046 -0.00070 -0.00248
O12 -0.00122 -0.00187 -0.00006
O13 0.38742 0.05703 0.00235
O14 0.00056 -0.00126 0.00005
O15 0.00402 -0.00096 0.00003
O16 -0.00163 0.00043 -0.00004
Na1 0.00397 -0.00183 -0.00079
Na2 0.00279 -0.00140 0.00076
Sb1 -0.00279 0.00018 0.00018
Sb2 -0.00035 -0.00119 -0.00018
Sb3 -0.33601 -0.04861 -0.00244
Sb4 0.00124 0.00047 0.00032
Cs1 0.00267 0.00085 0.00095
Cs2 0.00326 0.00104 -0.00092
Cs3 -0.00096 0.00005 0.00004
Cs4 -0.00905 -0.00089 -0.00005
Cs5 -0.00127 0.00068 -0.00002
Cs6 0.00093 -0.00019 0.00004
Cs7 -0.00264 -0.00044 -0.00113
Cs8 -0.00291 -0.00042 0.00079
Cs9 -0.00316 -0.00044 0.00111
Cs10 -0.00304 -0.00057 -0.00084

O13 moved by -0.00002 0.01500 0.00013; energy -94908.618598
O1 0.00156 0.00044 0.00114
O2 -0.00528 -0.00622 -0.00134
O3 0.00190 0.00010 -0.00272
O4 -0.00220 -0.00015 0.00307
O5 0.00249 0.00005 -0.00173
O6 0.01950 0.00542 0.00014
O7 0.00205 0.00016 0.00307
O8 0.00026 0.00385 0.00009
O9 -0.00622 -0.00584 0.00176
O10 -0.00150 0.00406 0.00005
O11 -0.00236 -0.00019 -0.00341
O12 -0.00026 -0.00411 -0.00009
O13 -0.05732 -0.04971 -0.00093
O14 0.00011 0.00575 0.00009
O15 0.00093 0.00493 0.00009
O16 -0.00146 -0.00331 -0.00005
Na1 0.00071 -0.00063 -0.00061
Na2 -0.00049 -0.00020 0.00060
Sb1 0.00280 -0.00350 0.00015
Sb2 -0.00224 0.00391 -0.00015
Sb3 0.04627 0.04611 0.00031
Sb4 -0.00263 -0.00539 0.00028
Cs1 -0.00102 0.00008 -0.00144
Cs2 -0.00044 0.00022 0.00144
Cs3 0.00114 -0.00495 0.00000
Cs4 0.00185 0.00275 -0.00001
Cs5 0.00023 0.00154 -0.00001
Cs6 -0.00046 -0.00159 0.00001
Cs7 0.00056 0.00325 -0.00324
Cs8 0.00080 -0.00003 0.00299
Cs9 0.00007 0.00338 0.00342
Cs10 0.00065 -0.00014 -0.00297

O13 moved by 0.00002 -0.01500 -0.00013; energy -94908.618589
O1 -0.00016 -0.00293 0.00207
O2 0.00379 0.00880 -0.00195
O3 0.00113 0.00260 -0.00357
O4 -0.00084 -0.00254 0.00323
O5 0.00081 -0.00328 -0.00270
O6 -0.01925 -0.00692 -0.00017
O7 0.00125 0.00272 0.00394
O8 -0.00039 0.00123 0.00004
O9 0.00283 0.00917 0.00274
O10 0.00159 -0.00254 -0.00001
O11 -0.00095 -0.00267 -0.00361
O12 0.00039 -0.00099 -0.00003
O13 0.06091 0.05093 0.00085
O14 -0.00213 -0.00606 0.00001
O15 0.00291 -0.00490 -0.00005
O16 -0.00237 0.00328 0.00001
Na1 0.00050 0.00018 -0.00052
Na2 -0.00069 0.00060 0.00053
Sb1 0.00055 0.00360 0.00022
Sb2 -0.00112 -0.00399 -0.00022
Sb3 -0.04725 -0.04922 -0.00100
Sb4 0.00193 0.00753 0.00040
Cs1 0.00044 -0.00023 0.00107
Cs2 0.00104 -0.00003 -0.00107
Cs3 -0.00158 0.00452 0.00008
Cs4 -0.00141 -0.00230 -0.00007
Cs5 -0.00026 -0.00071 -0.00004
Cs6 0.00049 0.00077 0.00005
Cs7 -0.00008 -0.00343 0.00149
Cs8 -0.00067 0.00030 -0.00304
Cs9 -0.00062 -0.00352 -0.00168
Cs10 -0.00079 0.00006 0.00302

O13 moved by -0.00004 -0.00014 0.01500; energy -94908.618655
O1 0.00124 -0.00041 0.00011
O2 0.01372 0.00114 -0.00475
O3 0.00183 0.00070 -0.00073
O4 -0.00106 -0.00242 0.00482
O5 0.00114 -0.00243 -0.00372
O6 -0.00008 -0.00074 -0.00773
O7 0.00131 0.00205 0.00597
O8 -0.00005 0.00253 0.00195
O9 -0.01581 0.00179 -0.00106
O10 0.00005 0.00078 -0.00197
O11 -0.00215 -0.00039 -0.00179
O12 0.00008 -0.00256 0.00182
O13 0.00149 0.00074 -0.04193
O14 -0.00100 -0.00012 -0.00392
O15 0.00193 -0.00006 0.00647
O16 -0.00190 -0.00007 0.00508
Na1 0.00131 -0.00121 -0.00095
Na2 -0.00131 0.00121 0.00021
Sb1 0.00167 0.00008 -0.00393
Sb2 -0.00172 0.00001 -0.00610
Sb3 -0.00031 -0.00157 0.04162
Sb4 -0.00036 0.00103 0.00442
Cs1 -0.00058 -0.00075 -0.00036
Cs2 0.00059 0.00075 0.00000
Cs3 -0.00021 -0.00022 0.00183
Cs4 0.00022 0.00021 0.00277
Cs5 0.00000 0.00044 -0.00369
Cs6 0.00001 -0.00040 -0.00152
Cs7 0.00023 -0.00277 0.00315
Cs8 -0.00030 0.00127 -0.00055
Cs9 -0.00026 0.00258 0.00498
Cs10 0.00027 -0.00119 -0.00051

O13 moved by 0.00004 0.00014 -0.01500; energy -94908.618657
O1 0.00017 -0.00209 0.00311
O2 -0.01500 0.00137 0.00141
O3 0.00120 0.00200 -0.00556
O4 -0.00197 -0.00028 0.00148
O5 0.00216 -0.00082 -0.00072
O6 -0.00012 -0.00094 0.00769
O7 0.00198 0.00083 0.00103
O8 -0.00007 0.00255 -0.00182
O9 0.01262 0.00146 0.00562
O10 0.00006 0.00074 0.00200
O11 -0.00115 -0.00248 -0.00522
O12 0.00004 -0.00253 -0.00195
O13 0.00298 0.00049 0.04187
O14 -0.00099 -0.00016 0.00402
O15 0.00192 0.00009 -0.00644
O16 -0.00194 0.00003 -0.00511
Na1 -0.00010 0.00077 -0.00018
Na2 0.00013 -0.00080 0.00093
Sb1 0.00166 0.00003 0.00430
Sb2 -0.00161 -0.00011 0.00573
Sb3 -0.00154 -0.00097 -0.04233
Sb4 -0.00037 0.00112 -0.00374
Cs1 0.00000 0.00059 0.00001
Cs2 0.00002 -0.00057 0.00034
Cs3 -0.00020 -0.00022 -0.00175
Cs4 0.00022 0.00024 -0.00285
Cs5 -0.00004 0.00038 0.00364
Cs6 0.00002 -0.00042 0.00157
Cs7 0.00023 0.00247 -0.00483
Cs8 0.00042 -0.00102 0.00047
Cs9 -0.00030 -0.00284 -0.00331
Cs10 -0.00043 0.00110 0.00059

O15 moved by 0.01500 0.00002 0.00002; energy -94908.615911
O1 0.00347 -0.00124 0.00030
O2 -0.00194 0.00203 -0.00265
O3 0.00331 0.00086 -0.00420
O4 0.01271 0.00467 -0.01009
O5 0.00444 -0.00166 -0.00091
O6 -0.00164 -0.00144 -0.00003
O7 0.00342 0.00095 0.00456
O8 0.00610 -0.01627 -0.00014
O9 -0.00286 0.00239 0.00326
O10 0.00139 0.00143 0.00004
O11 0.01196 0.00409 0.01036
O12 0.00338 0.00152 -0.00005
O13 -0.00116 -0.00085 -0.00005
O14 -0.00124 0.00031 0.00008
O15 -0.41517 0.06165 -0.00272
O16 -0.00341 -0.00116 -0.00004
Na1 -0.00278 -0.00187 -0.00080
Na2 -0.00397 -0.00144 0.00080
Sb1 0.36911 -0.05216 0.00260
Sb2 -0.00341 -0.00067 -0.00022
Sb3 0.00495 -0.00094 -0.00033
Sb4 -0.00181 -0.00004 0.00028
Cs1 -0.00327 0.00086 0.00097
Cs2 -0.00267 0.00108 -0.00097
Cs3 0.00109 0.00006 0.00003
Cs4 -0.00074 0.00044 -0.00004
Cs5 0.00078 0.00069 -0.00004
Cs6 0.00826 -0.00141 -0.00005
Cs7 0.00314 -0.00046 -0.00111
Cs8 0.00303 -0.00043 0.00086
Cs9 0.00267 -0.00042 0.00113
Cs10 0.00290 -0.00058 -0.00083

O15 moved by -0.01500 -0.00002 -0.00002; energy -94908.616007
O1 -0.00200 -0.00127 0.00297
O2 0.00048 0.00049 -0.00058
O3 -0.00022 0.00187 -0.00209
O4 -0.01549 -0.00723 0.01598
O5 -0.00108 -0.00160 -0.00356
O6 0.00148 -0.00011 -0.00001
O7 -0.00006 0.00195 0.00245
O8 -0.00623 0.02088 0.00026
O9 -0.00049 0.00087 0.00119
O10 -0.00123 0.00010 0.00000
O11 -0.01502 -0.00684 -0.01695
O12 -0.00320 -0.00667 -0.00008
O13 0.00310 0.00113 -0.00005
O14 -0.00071 -0.00059 0.00002
O15 0.38839 -0.05609 0.00251
O16 -0.00035 0.00110 0.00000
Na1 0.00398 0.00141 -0.00035
Na2 0.00277 0.00184 0.00034
Sb1 -0.33474 0.04691 -0.00199
Sb2 -0.00008 0.00056 -0.00015
Sb3 -0.00410 -0.00121 -0.00035
Sb4 0.00096 0.00222 0.00040
Cs1 0.00267 -0.00100 -0.00131
Cs2 0.00326 -0.00088 0.00131
Cs3 -0.00147 -0.00050 0.00005
Cs4 0.00113 0.00000 -0.00003
Cs5 -0.00076 0.00014 -0.00001
Cs6 -0.00925 0.00068 0.00010
Cs7 -0.00262 0.00043 -0.00086
Cs8 -0.00290 0.00058 -0.00082
Cs9 -0.00318 0.00044 0.00084
Cs10 -0.00305 0.00039 0.00079

O15 moved by -0.00002 0.01500 0.00013; energy -94908.618591
O1 0.00030 -0.00252 0.00201
O2 0.00000 0.00248 -0.00169
O3 0.00067 0.00300 -0.00361
O4 0.00308 -0.00888 0.00354
O5 0.00127 -0.00289 -0.00266
O6 -0.00038 0.00054 0.00000
O7 0.00078 0.00313 0.00401
O8 -0.01929 0.00865 0.00001
O9 -0.00097 0.00282 0.00231
O10 0.00038 -0.00079 0.00002
O11 0.00276 -0.00899 -0.00400
O12 0.00160 0.00077 -0.00004
O13 0.00199 0.00506 -0.00002
O14 -0.00145 -0.00344 0.00001
O15 0.06195 -0.05067 0.00020
O16 -0.00306 0.00590 0.00005
Na1 0.00051 -0.00059 -0.00060
Na2 -0.00069 -0.00018 0.00060
Sb1 -0.04605 0.04811 0.00022
Sb2 0.00063 -0.00650 -0.00025
Sb3 -0.00076 -0.00462 -0.00037
Sb4 0.00019 0.00501 0.00039
Cs1 0.00045 0.00006 -0.00144
Cs2 0.00103 0.00020 0.00145
Cs3 -0.00046 0.00090 0.00006
Cs4 0.00069 -0.00096 -0.00004
Cs5 -0.00137 -0.00433 -0.00008
Cs6 -0.00162 0.00210 0.00005
Cs7 -0.00011 0.00361 -0.00363
Cs8 -0.00066 -0.00015 0.00306
Cs9 -0.00061 0.00337 0.00350
Cs10 -0.00081 -0.00021 -0.00303

O15 moved by 0.00002 -0.01500 -0.00013; energy -94908.618595
O1 0.00110 0.00002 0.00119
O2 -0.00140 0.00001 -0.00152
O3 0.00236 -0.00031 -0.00270
O4 -0.00619 0.00610 0.00283
O5 0.00203 -0.00036 -0.00175
O6 0.00028 -0.00208 -0.00004
O7 0.00252 -0.00026 0.00301
O8 0.01950 -0.00361 0.00012
O9 -0.00233 0.00042 0.00211
O10 -0.00028 0.00234 0.00001
O11 -0.00614 0.00603 -0.00309
O12 -0.00148 -0.00584 -0.00009
O13 0.00002 -0.00477 -0.00008
O14 -0.00055 0.00315 0.00009
O15 -0.05654 0.04978 -0.00014
O16 -0.00079 -0.00591 -0.00009
Na1 0.00071 0.00019 -0.00051
Na2 -0.00049 0.00064 0.00051
Sb1 0.04770 -0.04704 0.00014
Sb2 -0.00396 0.00640 -0.00012
Sb3 0.00147 0.00248 -0.00031
Sb4 -0.00091 -0.00289 0.00029
Cs1 -0.00103 -0.00025 0.00106
Cs2 -0.00043 -0.00005 -0.00107
Cs3 0.00004 -0.00135 0.00002
Cs4 -0.00026 0.00140 -0.00003
Cs5 0.00132 0.00514 0.00003
Cs6 0.00165 -0.00294 0.00000
Cs7 0.00058 -0.00346 0.00144
Cs8 0.00079 0.00023 -0.00298
Cs9 0.00006 -0.00319 -0.00131
Cs10 0.00066 -0.00006 0.00295

O15 moved by -0.00004 -0.00014 0.01500; energy -94908.618656
O1 0.00040 -0.00191 0.00405
O2 -0.00120 0.00018 0.00008
O3 0.00102 0.00218 -0.00464
O4 -0.01556 -0.00149 -0.00026
O5 0.00199 -0.00102 0.00023
O6 -0.00006 -0.00079 0.00187
O7 0.00221 0.00062 0.00199
O8 -0.00014 0.00263 -0.00765
O9 -0.00119 0.00267 0.00391
O10 0.00007 0.00075 0.00190
O11 0.01288 -0.00125 -0.00651
O12 0.00006 -0.00255 -0.00205
O13 0.00099 0.00012 0.00641
O14 -0.00099 -0.00019 0.00514
O15 0.00118 0.00039 -0.04188
O16 -0.00191 0.00003 -0.00399
Na1 -0.00012 -0.00123 -0.00092
Na2 0.00009 0.00120 0.00018
Sb1 0.00205 -0.00039 0.04214
Sb2 -0.00169 -0.00007 0.00390
Sb3 0.00037 -0.00103 -0.00446
Sb4 -0.00041 0.00113 -0.00558
Cs1 -0.00002 -0.00073 -0.00038
Cs2 0.00000 0.00077 0.00002
Cs3 -0.00018 -0.00019 -0.00362
Cs4 0.00021 0.00023 -0.00159
Cs5 -0.00001 0.00040 0.00177
Cs6 -0.00002 -0.00044 0.00284
Cs7 0.00026 -0.00271 0.00301
Cs8 0.00042 0.00125 -0.00051
Cs9 -0.00028 0.00266 0.00515
Cs10 -0.00042 -0.00122 -0.00055

O15 moved by 0.00004 0.00014 -0.01500; energy -94908.618656
O1 0.00099 -0.00059 -0.00085
O2 -0.00020 0.00231 -0.00329
O3 0.00201 0.00052 -0.00168
O4 0.01264 -0.00122 0.00670
O5 0.00130 -0.00223 -0.00464
O6 -0.00004 -0.00075 -0.00190
O7 0.00109 0.00226 0.00504
O8 -0.00008 0.00259 0.00777
O9 -0.00211 0.00057 0.00051
O10 0.00003 0.00079 -0.00187
O11 -0.01605 -0.00163 -0.00063
O12 0.00008 -0.00252 0.00192
O13 0.00104 0.00018 -0.00650
O14 -0.00102 -0.00010 -0.00504
O15 0.00512 -0.00128 0.04196
O16 -0.00191 -0.00007 0.00396
Na1 0.00134 0.00082 -0.00018
Na2 -0.00128 -0.00075 0.00093
Sb1 -0.00127 0.00089 -0.04182
Sb2 -0.00168 -0.00005 -0.00427
Sb3 0.00032 -0.00111 0.00378
Sb4 -0.00029 0.00102 0.00625
Cs1 -0.00056 0.00055 -0.00002
Cs2 0.00060 -0.00060 0.00038
Cs3 -0.00026 -0.00026 0.00370
Cs4 0.00023 0.00021 0.00151
Cs5 -0.00001 0.00042 -0.00182
Cs6 0.00007 -0.00038 -0.00279
Cs7 0.00020 0.00298 -0.00526
Cs8 -0.00030 -0.00116 0.00062
Cs9 -0.00028 -0.00236 -0.00289
Cs10 0.00027 0.00096 0.00043

Na1 moved by 0.01500 0.00002 0.00002; energy -94908.618416
O1 0.01619 -0.01366 0.00883
O2 -0.00033 0.00144 0.00034
O3 0.01672 0.01367 -0.01040
O4 -0.00108 -0.00153 0.00119
O5 0.00208 -0.00140 -0.00418
O6 -0.00046 0.00086 0.00099
O7 0.00202 0.00121 0.00545
O8 -0.00046 0.00091 -0.00099
O9 0.01289 -0.00973 -0.00464
O10 -0.00034 0.00241 -0.00097
O11 0.01303 0.00997 0.00326
O12 -0.00034 -0.00418 0.00089
O13 -0.00239 0.00023 0.00065
O14 -0.00437 -0.00003 -0.00067
O15 -0.00148 -0.00007 -0.00073
O16 -0.00527 -0.00014 0.00066
Na1 -0.07449 -0.00020 -0.00048
Na2 -0.00247 0.00021 0.00055
Sb1 0.00626 0.00357 0.00526
Sb2 0.00294 0.00357 -0.00500
Sb3 0.00498 -0.00456 -0.00529
Sb4 0.00423 -0.00256 0.00529
Cs1 -0.00173 -0.00009 -0.00019
Cs2 -0.00204 0.00008 0.00018
Cs3 0.00127 0.00323 -0.00436
Cs4 0.00169 0.00370 0.00448
Cs5 0.00146 -0.00308 0.00436
Cs6 0.00152 -0.00384 -0.00451
Cs7 0.00161 -0.00001 -0.00098
Cs8 0.00156 0.00009 0.00001
Cs9 0.00582 0.00002 0.00099
Cs10 0.00096 -0.00008 0.00000

Na1 moved by -0.01500 -0.00002 -0.00002; energy -94908.618398
O1 -0.01407 0.01026 -0.00509
O2 -0.00109 0.00106 -0.00355
O3 -0.01299 -0.01009 0.00358
O4 -0.00197 -0.00117 0.00512
O5 0.00124 -0.00185 -0.00025
O6 0.00035 -0.00239 -0.00102
O7 0.00130 0.00167 0.00157
O8 0.00031 0.00416 0.00110
O9 -0.01689 0.01384 0.00959
O10 0.00045 -0.00089 0.00102
O11 -0.01704 -0.01374 -0.01080
O12 0.00048 -0.00089 -0.00103
O13 0.00436 0.00004 -0.00074
O14 0.00240 -0.00024 0.00078
O15 0.00528 0.00012 0.00076
O16 0.00148 0.00009 -0.00070
Na1 0.07568 -0.00019 -0.00064
Na2 0.00127 0.00022 0.00057
Sb1 -0.00288 -0.00351 -0.00487
Sb2 -0.00632 -0.00362 0.00465
Sb3 -0.00424 0.00246 0.00459
Sb4 -0.00497 0.00466 -0.00463
Cs1 0.00114 -0.00008 -0.00018
Cs2 0.00264 0.00009 0.00019
Cs3 -0.00167 -0.00371 0.00448
Cs4 -0.00130 -0.00322 -0.00452
Cs5 -0.00145 0.00393 -0.00445
Cs6 -0.00153 0.00299 0.00452
Cs7 -0.00110 -0.00001 -0.00099
Cs8 -0.00143 0.00008 0.00001
Cs9 -0.00633 0.00000 0.00098
Cs10 -0.00110 -0.00009 -0.00002

Na1 moved by -0.00002 0.01500 0.00013; energy -94908.618404
O1 -0.01072 0.01334 -0.00497
O2 -0.00050 0.00167 -0.00356
O3 0.01377 0.01670 -0.01041
O4 -0.00172 -0.00089 0.00120
O5 0.00186 -0.00123 -0.00026
O6 0.00005 -0.00414 -0.00075
O7 0.00144 0.00179 0.00546
O8 -0.00016 -0.00084 -0.00071
O9 -0.01404 0.01699 0.00973
O10 0.00016 -0.00262 0.00071
O11 0.00976 0.01317 0.00326
O12 -0.00003 -0.00592 0.00059
O13 0.00263 -0.00025 -0.00104
O14 0.00064 -0.00054 0.00106
O15 0.00027 -0.00036 -0.00102
O16 -0.00354 -0.00044 0.00094
Na1 0.00077 -0.07530 -0.00114
Na2 -0.00060 -0.00166 0.00054
Sb1 0.00523 0.00458 0.00526
Sb2 0.00188 0.00463 -0.00500
Sb3 -0.00323 0.00351 0.00462
Sb4 -0.00391 0.00569 -0.00460
Cs1 -0.00030 0.00127 -0.00017
Cs2 0.00029 0.00616 0.00024
Cs3 0.00321 0.00128 -0.00436
Cs4 0.00371 0.00170 0.00448
Cs5 -0.00349 0.00196 -0.00453
Cs6 -0.00343 0.00100 0.00444
Cs7 0.00026 -0.00145 -0.00100
Cs8 0.00007 0.00158 0.00002
Cs9 -0.00025 -0.00233 0.00096
Cs10 -0.00007 0.00095 0.00001

Na1 moved by 0.00002 -0.01500 -0.00013; energy -94908.618411
O1 0.01302 -0.01652 0.00869
O2 -0.00092 0.00084 0.00035
O3 -0.00985 -0.01331 0.00359
O4 -0.00133 -0.00181 0.00511
O5 0.00146 -0.00202 -0.00417
O6 -0.00016 0.00262 0.00072
O7 0.00188 0.00109 0.00156
O8 0.00003 0.00590 0.00083
O9 0.00984 -0.01306 -0.00477
O10 -0.00005 0.00414 -0.00067
O11 -0.01396 -0.01673 -0.01080
O12 0.00017 0.00085 -0.00072
O13 -0.00065 0.00053 0.00095
O14 -0.00262 0.00026 -0.00095
O15 0.00354 0.00040 0.00104
O16 -0.00026 0.00040 -0.00099
Na1 0.00045 0.07485 0.00002
Na2 -0.00060 0.00209 0.00058
Sb1 -0.00189 -0.00449 -0.00488
Sb2 -0.00522 -0.00472 0.00465
Sb3 0.00393 -0.00564 -0.00532
Sb4 0.00321 -0.00356 0.00526
Cs1 -0.00030 -0.00144 -0.00020
Cs2 0.00030 -0.00599 0.00014
Cs3 -0.00365 -0.00170 0.00448
Cs4 -0.00327 -0.00128 -0.00452
Cs5 0.00345 -0.00116 0.00443
Cs6 0.00348 -0.00180 -0.00443
Cs7 0.00025 0.00143 -0.00097
Cs8 0.00007 -0.00141 0.00000
Cs9 -0.00026 0.00235 0.00101
Cs10 -0.00007 -0.00112 -0.00002

Na1 moved by -0.00004 -0.00014 0.01500; energy -94908.618612
O1 0.00698 -0.00754 0.00933
O2 0.00011 0.00046 -0.00458
O3 -0.00470 -0.00496 0.00472
O4 -0.00237 -0.00217 0.00016
O5 0.00082 -0.00076 -0.00518
O6 -0.00001 -0.00099 -0.00039
O7 0.00242 0.00222 0.00054
O8 -0.00011 0.00233 -0.00031
O9 -0.00802 0.00793 0.01012
O10 0.00002 0.00098 -0.00034
O11 0.00427 0.00443 0.00424
O12 0.00012 -0.00227 -0.00046
O13 0.00122 0.00010 -0.00042
O14 -0.00120 -0.00010 -0.00031
O15 0.00170 -0.00002 -0.00035
O16 -0.00164 0.00003 -0.00042
Na1 0.00095 0.00030 -0.04722
Na2 -0.00061 0.00018 0.00409
Sb1 0.00509 0.00343 0.00360
Sb2 -0.00501 -0.00340 0.00333
Sb3 -0.00301 0.00228 0.00309
Sb4 0.00303 -0.00236 0.00367
Cs1 -0.00030 -0.00010 0.00144
Cs2 0.00031 0.00010 -0.00188
Cs3 -0.00484 -0.00488 0.00352
Cs4 0.00485 0.00485 0.00348
Cs5 0.00455 -0.00420 0.00342
Cs6 -0.00459 0.00410 0.00355
Cs7 0.00025 -0.00002 0.00064
Cs8 0.00007 0.00009 -0.00140
Cs9 -0.00026 0.00003 -0.00109
Cs10 -0.00007 -0.00010 0.00140

Na1 moved by 0.00004 0.00014 -0.01500; energy -94908.618629
O1 -0.00536 0.00484 -0.00613
O2 -0.00150 0.00201 0.00138
O3 0.00796 0.00788 -0.01102
O4 -0.00065 -0.00050 0.00613
O5 0.00247 -0.00246 0.00077
O6 -0.00010 -0.00053 0.00037
O7 0.00088 0.00063 0.00647
O8 -0.00003 0.00273 0.00041
O9 0.00449 -0.00448 -0.00569
O10 0.00010 0.00053 0.00040
O11 -0.00777 -0.00750 -0.01125
O12 0.00003 -0.00279 0.00031
O13 0.00075 0.00018 0.00034
O14 -0.00077 -0.00019 0.00043
O15 0.00210 0.00006 0.00037
O16 -0.00215 -0.00007 0.00035
Na1 0.00023 -0.00077 0.04610
Na2 -0.00059 0.00025 -0.00297
Sb1 -0.00174 -0.00336 -0.00314
Sb2 0.00165 0.00333 -0.00362
Sb3 0.00373 -0.00439 -0.00385
Sb4 -0.00375 0.00446 -0.00308
Cs1 -0.00030 -0.00007 -0.00181
Cs2 0.00029 0.00007 0.00226
Cs3 0.00436 0.00436 -0.00342
Cs4 -0.00436 -0.00434 -0.00354
Cs5 -0.00463 0.00510 -0.00348
Cs6 0.00468 -0.00500 -0.00351
Cs7 0.00026 0.00000 -0.00261
Cs8 0.00007 0.00008 0.00142
Cs9 -0.00025 -0.00001 0.00305
Cs10 -0.00007 -0.00007 -0.00141

Sb1 moved by 0.01500 0.00002 0.00002; energy -94908.614403
O1 -0.00346 -0.00144 0.00112
O2 0.00192 -0.00034 0.00009
O3 -0.00197 0.00084 -0.00272
O4 0.09448 0.05822 -0.10680
O5 -0.00256 -0.00181 -0.00173
O6 0.00388 0.00035 0.00002
O7 -0.00185 0.00101 0.00306
O8 0.04703 -0.04648 -0.00056
O9 0.00091 0.00013 0.00057
O10 -0.00349 0.00064 0.00000
O11 0.08976 0.05198 0.10499
O12 -0.00638 -0.00313 -0.00006
O13 0.00551 0.00127 -0.00003
O14 -0.00240 -0.00070 -0.00002
O15 0.33835 -0.04380 0.00217
O16 -0.00360 0.00227 0.00000
Na1 0.00516 0.00335 0.00293
Na2 0.00402 0.00382 -0.00274
Sb1 -0.60542 -0.01431 0.00005
Sb2 0.00548 0.00066 -0.00020
Sb3 -0.00867 -0.00109 -0.00041
Sb4 0.00599 0.00108 0.00036
Cs1 0.00546 -0.00630 -0.00677
Cs2 0.00602 -0.00628 0.00676
Cs3 -0.00311 -0.00081 -0.00003
Cs4 0.00244 0.00000 -0.00002
Cs5 -0.00416 0.00132 0.00000
Cs6 0.02584 -0.00123 0.00007
Cs7 0.00074 -0.00690 0.00770
Cs8 0.00192 0.00736 -0.00899
Cs9 0.00037 -0.00674 -0.00793
Cs10 0.00175 0.00707 0.00911

Sb1 moved by -0.01500 -0.00002 -0.00002; energy -94908.614189
O1 0.00488 -0.00107 0.00207
O2 -0.00334 0.00286 -0.00332
O3 0.00504 0.00187 -0.00359
O4 -0.09782 -0.05897 0.10943
O5 0.00589 -0.00145 -0.00267
O6 -0.00401 -0.00190 -0.00006
O7 0.00518 0.00187 0.00397
O8 -0.04830 0.05288 0.00070
O9 -0.00424 0.00314 0.00387
O10 0.00361 0.00090 0.00004
O11 -0.09357 -0.05323 -0.10866
O12 0.00654 -0.00190 -0.00006
O13 -0.00355 -0.00098 -0.00007
O14 0.00039 0.00041 0.00012
O15 -0.36546 0.04930 -0.00238
O16 -0.00025 -0.00230 -0.00004
Na1 -0.00398 -0.00374 -0.00401
Na2 -0.00524 -0.00335 0.00382
Sb1 0.64141 0.00411 0.00087
Sb2 -0.00888 -0.00080 -0.00017
Sb3 0.00948 -0.00106 -0.00027
Sb4 -0.00675 0.00106 0.00032
Cs1 -0.00607 0.00608 0.00633
Cs2 -0.00545 0.00641 -0.00632
Cs3 0.00269 0.00037 0.00010
Cs4 -0.00203 0.00044 -0.00005
Cs5 0.00414 -0.00054 -0.00006
Cs6 -0.02567 0.00042 -0.00002
Cs7 -0.00020 0.00691 -0.00970
Cs8 -0.00175 -0.00724 0.00909
Cs9 -0.00084 0.00680 0.00993
Cs10 -0.00186 -0.00729 -0.00921

Sb1 moved by -0.00002 0.01500 0.00013; energy -94908.614379
O1 -0.00079 0.00136 0.00000
O2 -0.00088 -0.00299 -0.00116
O3 0.00102 -0.00215 -0.00275
O4 0.05702 0.09534 -0.10626
O5 0.00007 0.00096 -0.00048
O6 -0.00061 -0.00218 -0.00006
O7 0.00124 -0.00206 0.00304
O8 -0.04458 0.33882 0.00467
O9 -0.00184 -0.00252 0.00169
O10 0.00118 0.00529 0.00005
O11 0.05236 0.08950 0.10549
O12 0.00237 -0.00423 -0.00008
O13 0.00087 -0.00340 -0.00009
O14 0.00012 0.00380 0.00010
O15 -0.04727 0.04703 0.00005
O16 -0.00249 -0.00647 -0.00006
Na1 0.00418 0.00432 0.00294
Na2 0.00297 0.00487 -0.00274
Sb1 -0.01131 -0.60698 -0.00440
Sb2 -0.00100 0.00712 -0.00016
Sb3 0.00037 0.00530 -0.00027
Sb4 -0.00038 -0.00798 0.00021
Cs1 -0.00712 0.00034 0.00855
Cs2 -0.00652 0.00074 -0.00867
Cs3 -0.00079 -0.00312 -0.00003
Cs4 -0.00002 0.00245 -0.00001
Cs5 -0.00088 0.02624 0.00020
Cs6 0.00093 -0.00456 0.00002
Cs7 -0.00602 0.00579 -0.00749
Cs8 0.00727 0.00200 -0.00901
Cs9 -0.00659 0.00565 0.00763
Cs10 0.00716 0.00170 0.00909

Sb1 moved by 0.00002 -0.01500 -0.00013; energy -94908.614214
O1 0.00223 -0.00387 0.00323
O2 -0.00054 0.00550 -0.00203
O3 0.00203 0.00487 -0.00357
O4 -0.05815 -0.09830 0.10889
O5 0.00327 -0.00421 -0.00396
O6 0.00049 0.00061 0.00002
O7 0.00208 0.00495 0.00399
O8 0.04995 -0.36464 -0.00501
O9 -0.00149 0.00578 0.00271
O10 -0.00106 -0.00378 -0.00001
O11 -0.05402 -0.09288 -0.10915
O12 -0.00221 -0.00089 -0.00005
O13 0.00112 0.00370 -0.00001
O14 -0.00212 -0.00409 0.00000
O15 0.05240 -0.04811 -0.00001
O16 -0.00128 0.00644 0.00002
Na1 -0.00295 -0.00477 -0.00401
Na2 -0.00413 -0.00446 0.00381
Sb1 0.00434 0.63966 0.00555
Sb2 -0.00243 -0.00723 -0.00021
Sb3 0.00038 -0.00744 -0.00040
Sb4 -0.00039 0.01017 0.00047
Cs1 0.00656 -0.00048 -0.00896
Cs2 0.00715 -0.00053 0.00908
Cs3 0.00038 0.00268 0.00011
Cs4 0.00043 -0.00201 -0.00007
Cs5 0.00088 -0.02527 -0.00025
Cs6 -0.00095 0.00373 0.00003
Cs7 0.00648 -0.00583 0.00546
Cs8 -0.00718 -0.00180 0.00911
Cs9 0.00603 -0.00566 -0.00559
Cs10 -0.00734 -0.00184 -0.00919

Sb1 moved by -0.00004 -0.00014 0.01500; energy -94908.614286
O1 -0.00281 -0.00020 -0.00355
O2 -0.00173 0.00476 -0.00682
O3 0.00027 0.00007 -0.00007
O4 -0.10700 -0.10859 0.24744
O5 0.00513 -0.00260 -0.00745
O6 -0.00005 -0.00068 -0.00593
O7 0.00294 0.00270 0.00650
O8 -0.00055 0.00491 0.04209
O9 -0.00064 -0.00185 -0.00298
O10 0.00006 0.00080 -0.00410
O11 0.11012 0.10886 0.26547
O12 0.00006 -0.00262 0.00402
O13 0.00099 0.00017 -0.00417
O14 -0.00097 -0.00009 -0.00586
O15 0.00470 -0.00075 0.04202
O16 -0.00194 -0.00007 0.00406
Na1 0.00563 0.00480 0.00284
Na2 -0.00546 -0.00468 0.00401
Sb1 -0.00666 -0.00422 -0.62506
Sb2 -0.00173 -0.00003 -0.00753
Sb3 0.00035 -0.00118 0.00866
Sb4 -0.00042 0.00100 0.00934
Cs1 -0.00730 0.00761 0.00446
Cs2 0.00747 -0.00791 0.00464
Cs3 -0.00022 -0.00036 0.01712
Cs4 0.00021 0.00021 0.00248
Cs5 0.00002 0.00043 -0.00533
Cs6 -0.00004 -0.00034 -0.00528
Cs7 0.00799 -0.00704 0.00355
Cs8 -0.00734 -0.00736 0.00483
Cs9 -0.00824 0.00712 0.00555
Cs10 0.00716 0.00713 0.00507

Sb1 moved by 0.00004 0.00014 -0.01500; energy -94908.614286
O1 0.00425 -0.00232 0.00679
O2 0.00029 -0.00224 0.00358
O3 0.00280 0.00265 -0.00622
O4 0.11372 0.11576 -0.25591
O5 -0.00179 -0.00067 0.00300
O6 -0.00008 -0.00080 0.00590
O7 0.00040 0.00020 0.00050
O8 0.00015 0.00234 -0.04190
O9 -0.00269 0.00511 0.00743
O10 0.00006 0.00074 0.00414
O11 -0.10376 -0.10214 -0.25654
O12 0.00009 -0.00248 -0.00414
O13 0.00099 0.00011 0.00407
O14 -0.00096 -0.00019 0.00597
O15 0.00129 0.00053 -0.04193
O16 -0.00189 0.00003 -0.00410
Na1 -0.00440 -0.00519 -0.00395
Na2 0.00429 0.00515 -0.00290
Sb1 -0.01124 -0.01701 0.62414
Sb2 -0.00167 -0.00008 0.00716
Sb3 0.00042 -0.00101 -0.00934
Sb4 -0.00038 0.00116 -0.00866
Cs1 0.00678 -0.00783 -0.00482
Cs2 -0.00680 0.00803 -0.00428
Cs3 -0.00017 -0.00006 -0.01705
Cs4 0.00020 0.00024 -0.00255
Cs5 -0.00004 0.00035 0.00528
Cs6 0.00002 -0.00049 0.00533
Cs7 -0.00753 0.00710 -0.00550
Cs8 0.00737 0.00743 -0.00482
Cs9 0.00768 -0.00702 -0.00359
Cs10 -0.00739 -0.00740 -0.00508

Sb3 moved by 0.01500 0.00002 0.00002; energy -94908.614383
O1 -0.00280 -0.00079 0.00117
O2 0.09196 -0.05534 0.10655
O3 -0.00265 0.00151 -0.00266
O4 0.00102 0.00022 0.00151
O5 -0.00184 -0.00115 -0.00178
O6 0.04695 0.04843 0.00048
O7 -0.00255 0.00163 0.00304
O8 0.00387 0.00143 0.00008
O9 0.09331 -0.05435 -0.10824
O10 -0.00639 0.00135 0.00001
O11 0.00099 0.00009 -0.00181
O12 -0.00347 -0.00242 -0.00007
O13 0.33740 0.04466 0.00196
O14 -0.00268 -0.00244 0.00003
O15 0.00643 -0.00110 0.00004
O16 -0.00332 0.00054 -0.00009
Na1 0.00520 -0.00376 -0.00396
Na2 0.00399 -0.00339 0.00395
Sb1 -0.00736 0.00005 0.00014
Sb2 0.00468 -0.00005 -0.00017
Sb3 -0.60678 0.01192 -0.00067
Sb4 0.00680 0.00038 0.00034
Cs1 0.00544 0.00616 0.00648
Cs2 0.00600 0.00644 -0.00630
Cs3 -0.00436 -0.00114 0.00002
Cs4 0.02604 0.00109 0.00004
Cs5 -0.00291 0.00100 -0.00005
Cs6 0.00224 -0.00019 0.00004
Cs7 0.00085 0.00688 -0.00973
Cs8 0.00188 -0.00721 0.00898
Cs9 0.00022 0.00676 0.00983
Cs10 0.00182 -0.00722 -0.00916

Sb3 moved by -0.01500 -0.00002 -0.00002; energy -94908.614208
O1 0.00423 -0.00171 0.00206
O2 -0.09382 0.05608 -0.10636
O3 0.00572 0.00119 -0.00362
O4 -0.00408 -0.00294 0.00481
O5 0.00517 -0.00209 -0.00266
O6 -0.04818 -0.05129 -0.00053
O7 0.00587 0.00125 0.00396
O8 -0.00403 0.00367 0.00005
O9 -0.09697 0.05579 0.10904
O10 0.00652 0.00014 0.00003
O11 -0.00431 -0.00299 -0.00522
O12 0.00363 -0.00267 -0.00006
O13 -0.36633 -0.04990 -0.00229
O14 0.00066 0.00214 0.00007
O15 -0.00264 0.00114 -0.00001
O16 -0.00053 -0.00057 0.00005
Na1 -0.00402 0.00330 0.00280
Na2 -0.00521 0.00378 -0.00279
Sb1 0.01079 0.00006 0.00023
Sb2 -0.00806 -0.00005 -0.00020
Sb3 0.64014 -0.00371 0.00045
Sb4 -0.00756 0.00181 0.00034
Cs1 -0.00605 -0.00628 -0.00678
Cs2 -0.00543 -0.00622 0.00660
Cs3 0.00394 0.00073 0.00005
Cs4 -0.02547 -0.00066 -0.00012
Cs5 0.00289 -0.00018 0.00000
Cs6 -0.00223 -0.00063 0.00001
Cs7 -0.00031 -0.00694 0.00780
Cs8 -0.00172 0.00743 -0.00904
Cs9 -0.00069 -0.00677 -0.00790
Cs10 -0.00193 0.00710 0.00923

Sb3 moved by -0.00002 0.01500 0.00013; energy -94908.614198
O1 0.00117 -0.00477 0.00203
O2 -0.05469 0.09608 -0.10677
O3 0.00312 0.00393 -0.00482
O4 -0.00135 -0.00552 0.00359
O5 0.00215 -0.00514 -0.00269
O6 0.04923 0.36667 0.00327
O7 0.00319 0.00408 0.00521
O8 0.00048 0.00116 0.00000
O9 -0.05710 0.09500 0.10868
O10 -0.00222 -0.00089 0.00001
O11 -0.00147 -0.00567 -0.00399
O12 -0.00105 0.00200 0.00001
O13 0.05137 0.04837 0.00062
O14 -0.00035 -0.00660 -0.00002
O15 0.00204 -0.00353 -0.00001
O16 -0.00304 0.00393 0.00002
Na1 -0.00295 0.00438 0.00282
Na2 -0.00415 0.00483 -0.00277
Sb1 0.00168 0.00642 0.00024
Sb2 -0.00168 -0.00915 -0.00027
Sb3 0.00442 -0.64086 -0.00591
Sb4 -0.00113 0.00825 0.00042
Cs1 0.00655 0.00033 0.00868
Cs2 0.00716 0.00071 -0.00862
Cs3 0.00062 0.02546 0.00029
Cs4 -0.00074 -0.00393 -0.00010
Cs5 0.00058 -0.00249 -0.00005
Cs6 0.00023 0.00183 0.00005
Cs7 0.00652 0.00577 -0.00742
Cs8 -0.00720 0.00200 -0.00916
Cs9 0.00597 0.00574 0.00756
Cs10 -0.00733 0.00161 0.00910

Sb3 moved by 0.00002 -0.01500 -0.00013; energy -94908.614393
O1 0.00025 0.00225 0.00120
O2 0.05503 -0.09321 0.10708
O3 -0.00005 -0.00122 -0.00150
O4 -0.00171 0.00281 0.00270
O5 0.00118 0.00188 -0.00175
O6 -0.04389 -0.33728 -0.00303
O7 0.00015 -0.00119 0.00183
O8 -0.00063 0.00394 0.00012
O9 0.05560 -0.09134 -0.10778
O10 0.00235 0.00246 0.00003
O11 -0.00185 0.00279 -0.00300
O12 0.00120 -0.00705 -0.00013
O13 -0.04805 -0.04696 -0.00070
O14 -0.00158 0.00631 0.00012
O15 0.00178 0.00357 0.00005
O16 -0.00078 -0.00396 -0.00006
Na1 0.00419 -0.00479 -0.00398
Na2 0.00299 -0.00439 0.00393
Sb1 0.00170 -0.00632 0.00013
Sb2 -0.00171 0.00900 -0.00010
Sb3 -0.01396 0.60610 0.00494
Sb4 0.00033 -0.00610 0.00026
Cs1 -0.00711 -0.00054 -0.00901
Cs2 -0.00653 -0.00057 0.00895
Cs3 -0.00102 -0.02606 -0.00022
Cs4 0.00112 0.00437 0.00002
Cs5 -0.00060 0.00331 0.00000
Cs6 -0.00021 -0.00264 0.00000
Cs7 -0.00605 -0.00577 0.00552
Cs8 0.00729 -0.00186 0.00910
Cs9 -0.00653 -0.00570 -0.00566
Cs10 0.00715 -0.00181 -0.00905

Sb3 moved by -0.00004 -0.00014 0.01500; energy -94908.614279
O1 0.00199 -0.00256 0.00461
O2 0.11194 -0.11477 0.26287
O3 0.00501 0.00242 -0.00835
O4 -0.00052 0.00218 -0.00199
O5 0.00039 -0.00040 0.00085
O6 -0.00034 -0.00250 0.04194
O7 -0.00184 0.00048 -0.00169
O8 -0.00005 0.00252 -0.00585
O9 -0.10686 0.10326 0.25073
O10 0.00006 0.00078 0.00410
O11 -0.00267 -0.00489 -0.00877
O12 0.00008 -0.00250 -0.00418
O13 0.00276 -0.00002 0.04193
O14 -0.00099 -0.00016 0.00413
O15 0.00191 0.00006 -0.00410
O16 -0.00191 0.00005 -0.00593
Na1 -0.00431 0.00467 0.00292
Na2 0.00440 -0.00479 0.00393
Sb1 0.00164 0.00000 0.00918
Sb2 -0.00173 -0.00018 0.00881
Sb3 -0.00832 0.01549 -0.62521
Sb4 -0.00039 0.00115 -0.00700
Cs1 0.00684 0.00777 0.00442
Cs2 -0.00670 -0.00777 0.00468
Cs3 -0.00020 -0.00021 -0.00527
Cs4 0.00013 0.00025 -0.00534
Cs5 -0.00002 0.00024 0.01706
Cs6 0.00001 -0.00043 0.00254
Cs7 -0.00765 -0.00716 0.00348
Cs8 0.00732 -0.00723 0.00492
Cs9 0.00752 0.00703 0.00561
Cs10 -0.00748 0.00723 0.00498

Sb3 moved by 0.00004 0.00014 -0.01500; energy -94908.614291
O1 -0.00055 0.00004 -0.00141
O2 -0.10367 0.10738 -0.25064
O3 -0.00194 0.00030 0.00202
O4 -0.00255 -0.00490 0.00832
O5 0.00295 -0.00287 -0.00527
O6 -0.00003 -0.00121 -0.04199
O7 0.00517 0.00242 0.00874
O8 -0.00010 0.00250 0.00598
O9 0.11335 -0.10958 -0.26159
O10 0.00006 0.00078 -0.00406
O11 -0.00066 0.00200 0.00172
O12 0.00007 -0.00257 0.00405
O13 0.00140 0.00057 -0.04201
O14 -0.00101 -0.00012 -0.00403
O15 0.00190 -0.00002 0.00413
O16 -0.00185 -0.00008 0.00590
Na1 0.00554 -0.00513 -0.00405
Na2 -0.00556 0.00518 -0.00280
Sb1 0.00176 0.00015 -0.00881
Sb2 -0.00171 0.00006 -0.00918
Sb3 -0.01228 0.00368 0.62436
Sb4 -0.00038 0.00100 0.00768
Cs1 -0.00736 -0.00789 -0.00480
Cs2 0.00737 0.00799 -0.00429
Cs3 -0.00021 -0.00020 0.00534
Cs4 0.00024 0.00020 0.00527
Cs5 0.00004 0.00055 -0.01711
Cs6 0.00000 -0.00039 -0.00249
Cs7 0.00811 0.00706 -0.00546
Cs8 -0.00728 0.00750 -0.00490
Cs9 -0.00808 -0.00708 -0.00364
Cs10 0.00724 -0.00730 -0.00500

Cs1 moved by 0.01500 0.00002 0.00002; energy -94908.618657
O1 0.00125 -0.00211 0.00283
O2 0.00049 -0.00034 -0.00221
O3 0.00211 0.00222 -0.00438
O4 -0.00035 0.00031 0.00377
O5 0.00293 -0.00318 -0.00168
O6 0.00326 -0.00037 0.00255
O7 0.00295 0.00292 0.00300
O8 0.00331 0.00215 -0.00258
O9 -0.00110 0.00078 0.00097
O10 0.00354 0.00125 -0.00275
O11 -0.00115 -0.00060 -0.00227
O12 0.00348 -0.00302 0.00262
O13 -0.00198 -0.00058 -0.00035
O14 -0.00395 -0.00089 0.00032
O15 -0.00107 0.00075 0.00029
O16 -0.00487 0.00072 -0.00033
Na1 -0.00084 -0.00022 -0.00056
Na2 -0.00294 0.00021 0.00056
Sb1 0.00747 -0.00668 -0.00685
Sb2 0.00403 -0.00699 0.00693
Sb3 0.00613 0.00568 0.00682
Sb4 0.00533 0.00801 -0.00665
Cs1 -0.04145 -0.00011 -0.00032
Cs2 -0.00202 0.00008 0.00017
Cs3 0.00055 -0.00345 0.00286
Cs4 0.00092 -0.00293 -0.00293
Cs5 0.00074 0.00359 -0.00283
Cs6 0.00072 0.00279 0.00293
Cs7 0.00195 -0.00001 -0.00098
Cs8 0.00155 0.00009 0.00002
Cs9 0.00078 0.00001 0.00099
Cs10 0.00821 -0.00008 0.00003

Cs1 moved by -0.01500 -0.00002 -0.00002; energy -94908.618666
O1 0.00018 -0.00039 0.00039
O2 -0.00197 0.00280 -0.00104
O3 0.00095 0.00048 -0.00193
O4 -0.00276 -0.00296 0.00256
O5 0.00045 -0.00002 -0.00278
O6 -0.00357 -0.00122 -0.00283
O7 0.00043 -0.00010 0.00406
O8 -0.00365 0.00298 0.00296
O9 -0.00223 0.00247 0.00346
O10 -0.00323 0.00034 0.00254
O11 -0.00218 -0.00228 -0.00476
O12 -0.00315 -0.00211 -0.00251
O13 0.00396 0.00088 0.00026
O14 0.00197 0.00060 -0.00021
O15 0.00487 -0.00072 -0.00026
O16 0.00106 -0.00075 0.00028
Na1 0.00204 -0.00021 -0.00056
Na2 0.00174 0.00022 0.00056
Sb1 -0.00407 0.00685 0.00729
Sb2 -0.00744 0.00682 -0.00723
Sb3 -0.00536 -0.00790 -0.00757
Sb4 -0.00611 -0.00579 0.00726
Cs1 0.04086 -0.00005 -0.00006
Cs2 0.00261 0.00009 0.00020
Cs3 -0.00094 0.00303 -0.00281
Cs4 -0.00053 0.00335 0.00283
Cs5 -0.00073 -0.00280 0.00280
Cs6 -0.00073 -0.00358 -0.00286
Cs7 -0.00144 -0.00001 -0.00098
Cs8 -0.00141 0.00008 0.00000
Cs9 -0.00130 0.00001 0.00098
Cs10 -0.00834 -0.00009 -0.00005

Cs1 moved by -0.00002 0.01500 0.00013; energy -94908.618760
O1 0.00048 -0.00174 0.00272
O2 -0.00267 0.00064 -0.00333
O3 0.00175 0.00083 -0.00204
O4 0.00041 -0.00195 0.00144
O5 -0.00022 -0.00212 -0.00056
O6 0.00030 0.00213 0.00005
O7 0.00355 0.00094 0.00517
O8 -0.00040 0.00541 0.00010
O9 -0.00189 0.00114 0.00109
O10 0.00037 0.00365 0.00006
O11 -0.00142 -0.00188 -0.00462
O12 -0.00028 0.00037 -0.00005
O13 0.00005 0.00029 -0.00072
O14 -0.00195 -0.00001 0.00071
O15 0.00286 0.00017 -0.00062
O16 -0.00093 0.00011 0.00067
Na1 0.00060 0.00115 -0.00055
Na2 -0.00061 0.00629 0.00061
Sb1 -0.00460 0.00044 0.00797
Sb2 -0.00795 0.00060 -0.00810
Sb3 0.00661 -0.00060 0.00752
Sb4 0.00593 0.00167 -0.00750
Cs1 -0.00026 -0.02796 -0.00034
Cs2 0.00030 -0.00131 0.00017
Cs3 -0.00336 0.00276 -0.00415
Cs4 -0.00281 0.00300 0.00404
Cs5 0.00301 0.00327 -0.00403
Cs6 0.00316 0.00251 0.00429
Cs7 0.00025 0.00168 -0.00097
Cs8 0.00007 -0.00067 0.00000
Cs9 -0.00026 0.00105 0.00099
Cs10 -0.00007 -0.00187 -0.00003

Cs1 moved by 0.00002 -0.01500 -0.00013; energy -94908.618763
O1 0.00094 -0.00074 0.00049
O2 0.00117 0.00166 0.00006
O3 0.00130 0.00187 -0.00429
O4 -0.00353 -0.00055 0.00491
O5 0.00361 -0.00091 -0.00391
O6 -0.00040 -0.00369 -0.00005
O7 -0.00015 0.00172 0.00191
O8 0.00027 -0.00033 0.00000
O9 -0.00143 0.00210 0.00335
O10 -0.00027 -0.00211 0.00002
O11 -0.00189 -0.00098 -0.00240
O12 0.00040 -0.00547 -0.00011
O13 0.00196 -0.00001 0.00062
O14 -0.00004 -0.00026 -0.00060
O15 0.00097 -0.00012 0.00065
O16 -0.00288 -0.00016 -0.00071
Na1 0.00060 -0.00157 -0.00057
Na2 -0.00059 -0.00587 0.00051
Sb1 0.00793 -0.00039 -0.00754
Sb2 0.00462 -0.00065 0.00780
Sb3 -0.00591 -0.00149 -0.00826
Sb4 -0.00663 0.00042 0.00812
Cs1 -0.00035 0.02781 -0.00004
Cs2 0.00030 0.00148 0.00021
Cs3 0.00288 -0.00318 0.00414
Cs4 0.00329 -0.00259 -0.00421
Cs5 -0.00309 -0.00248 0.00406
Cs6 -0.00307 -0.00330 -0.00415
Cs7 0.00026 -0.00170 -0.00100
Cs8 0.00007 0.00084 0.00002
Cs9 -0.00025 -0.00103 0.00098
Cs10 -0.00007 0.00170 0.00001

Cs1 moved by -0.00004 -0.00014 0.01500; energy -94908.618584
O1 0.00067 0.00006 -0.00099
O2 -0.00104 -0.00036 0.00137
O3 0.00155 0.00269 -0.00570
O4 -0.00122 -0.00299 0.00610
O5 0.00198 -0.00004 0.00076
O6 0.00225 -0.00097 0.00389
O7 0.00137 0.00294 0.00660
O8 -0.00278 0.00240 0.00436
O9 -0.00162 0.00034 -0.00039
O10 -0.00226 0.00090 0.00391
O11 -0.00168 -0.00272 -0.00614
O12 0.00260 -0.00246 0.00412
O13 -0.00014 -0.00111 -0.00025
O14 0.00014 0.00112 -0.00012
O15 0.00305 -0.00123 -0.00016
O16 -0.00305 0.00124 -0.00019
Na1 0.00060 -0.00023 0.00107
Na2 -0.00059 0.00023 -0.00151
Sb1 -0.00488 0.00881 0.00481
Sb2 0.00494 -0.00899 0.00425
Sb3 0.00687 0.00768 0.00429
Sb4 -0.00686 -0.00774 0.00484
Cs1 -0.00024 0.00047 -0.05139
Cs2 0.00028 0.00001 0.00817
Cs3 0.00253 -0.00461 0.00234
Cs4 -0.00250 0.00452 0.00234
Cs5 -0.00275 -0.00399 0.00225
Cs6 0.00279 0.00403 0.00243
Cs7 0.00026 0.00000 -0.00265
Cs8 0.00007 0.00006 0.00254
Cs9 -0.00026 0.00000 0.00257
Cs10 -0.00009 -0.00006 -0.00353

Cs1 moved by 0.00004 0.00014 -0.01500; energy -94908.618589
O1 0.00074 -0.00258 0.00420
O2 -0.00041 0.00284 -0.00463
O3 0.00149 0.00002 -0.00059
O4 -0.00186 0.00031 0.00024
O5 0.00137 -0.00318 -0.00523
O6 -0.00267 -0.00063 -0.00427
O7 0.00198 -0.00009 0.00047
O8 0.00232 0.00275 -0.00389
O9 -0.00168 0.00292 0.00480
O10 0.00268 0.00070 -0.00421
O11 -0.00163 -0.00017 -0.00087
O12 -0.00216 -0.00269 -0.00391
O13 0.00213 0.00140 0.00014
O14 -0.00214 -0.00140 0.00021
O15 0.00077 0.00127 0.00021
O16 -0.00077 -0.00127 0.00016
Na1 0.00060 -0.00020 -0.00219
Na2 -0.00060 0.00021 0.00263
Sb1 0.00818 -0.00863 -0.00448
Sb2 -0.00823 0.00880 -0.00465
Sb3 -0.00621 -0.00990 -0.00494
Sb4 0.00619 0.00997 -0.00412
Cs1 -0.00035 -0.00065 0.05101
Cs2 0.00032 0.00016 -0.00780
Cs3 -0.00299 0.00424 -0.00226
Cs4 0.00296 -0.00415 -0.00242
Cs5 0.00269 0.00474 -0.00230
Cs6 -0.00272 -0.00478 -0.00237
Cs7 0.00025 -0.00002 0.00068
Cs8 0.00006 0.00011 -0.00252
Cs9 -0.00025 0.00002 -0.00060
Cs10 -0.00004 -0.00011 0.00351

Cs3 moved by 0.01500 0.00002 0.00002; energy -94908.618702
O1 -0.00597 -0.00047 0.00182
O2 0.00143 0.00003 -0.00170
O3 0.00051 0.00125 -0.00280
O4 0.00073 -0.00116 0.00252
O5 -0.00495 -0.00083 -0.00236
O6 0.00246 0.00031 0.00001
O7 0.00061 0.00136 0.00315
O8 0.00105 0.00281 0.00007
O9 0.00046 0.00039 0.00229
O10 -0.00467 0.00051 0.00002
O11 0.00060 -0.00125 -0.00294
O12 -0.00110 -0.00232 -0.00007
O13 0.00174 0.00149 -0.00004
O14 0.00716 0.00144 0.00009
O15 0.00317 -0.00023 0.00005
O16 -0.00284 0.00045 -0.00003
Na1 0.00205 0.00327 -0.00514
Na2 0.00087 0.00369 0.00522
Sb1 -0.00118 -0.00053 0.00017
Sb2 0.00054 -0.00027 -0.00017
Sb3 -0.00374 -0.00023 -0.00035
Sb4 0.02537 0.00014 0.00034
Cs1 0.00043 -0.00325 0.00256
Cs2 0.00100 -0.00294 -0.00258
Cs3 -0.03545 -0.00140 -0.00015
Cs4 0.00172 0.00086 -0.00003
Cs5 -0.00067 0.00041 -0.00003
Cs6 0.00089 -0.00041 0.00004
Cs7 0.00317 -0.00314 -0.00534
Cs8 0.00108 0.00167 0.00192
Cs9 0.00259 -0.00316 0.00530
Cs10 0.00095 0.00153 -0.00186

Cs3 moved by -0.01500 -0.00002 -0.00002; energy -94908.618702
O1 0.00749 -0.00203 0.00140
O2 -0.00285 0.00249 -0.00150
O3 0.00255 0.00144 -0.00350
O4 -0.00377 -0.00154 0.00378
O5 0.00838 -0.00242 -0.00207
O6 -0.00258 -0.00181 -0.00004
O7 0.00272 0.00151 0.00387
O8 -0.00120 0.00225 0.00006
O9 -0.00378 0.00287 0.00212
O10 0.00480 0.00108 0.00002
O11 -0.00392 -0.00163 -0.00409
O12 0.00126 -0.00276 -0.00005
O13 0.00020 -0.00122 -0.00006
O14 -0.01034 -0.00185 0.00001
O15 0.00061 0.00027 -0.00002
O16 -0.00097 -0.00050 -0.00001
Na1 -0.00089 -0.00367 0.00399
Na2 -0.00212 -0.00323 -0.00407
Sb1 0.00462 0.00065 0.00020
Sb2 -0.00393 0.00017 -0.00020
Sb3 0.00456 -0.00192 -0.00033
Sb4 -0.02615 0.00194 0.00034
Cs1 -0.00106 0.00305 -0.00291
Cs2 -0.00045 0.00309 0.00293
Cs3 0.03617 0.00097 0.00022
Cs4 -0.00131 -0.00041 -0.00005
Cs5 0.00067 0.00041 -0.00002
Cs6 -0.00088 -0.00041 0.00001
Cs7 -0.00268 0.00319 0.00347
Cs8 -0.00093 -0.00152 -0.00193
Cs9 -0.00312 0.00325 -0.00342
Cs10 -0.00107 -0.00172 0.00187

Cs3 moved by -0.00002 0.01500 0.00013; energy -94908.618701
O1 -0.00051 0.00086 0.00171
O2 0.00009 -0.00539 -0.00183
O3 0.00143 0.00033 -0.00281
O4 -0.00134 0.00091 0.00254
O5 0.00041 0.00052 -0.00227
O6 0.00150 0.00738 0.00009
O7 0.00158 0.00039 0.00314
O8 -0.00032 0.00380 0.00011
O9 -0.00086 -0.00502 0.00236
O10 0.00140 0.00152 0.00003
O11 -0.00147 0.00082 -0.00291
O12 0.00055 -0.00347 -0.00008
O13 0.00075 -0.00459 -0.00008
O14 0.00008 0.00238 0.00008
O15 0.00217 0.00114 0.00003
O16 -0.00169 -0.00120 -0.00004
Na1 0.00404 0.00125 -0.00514
Na2 0.00290 0.00168 0.00522
Sb1 0.00112 -0.00282 0.00016
Sb2 -0.00191 0.00218 -0.00016
Sb3 -0.00061 0.02468 -0.00015
Sb4 0.00048 -0.00304 0.00028
Cs1 -0.00348 0.00287 -0.00453
Cs2 -0.00284 0.00287 0.00452
Cs3 -0.00131 -0.03546 -0.00033
Cs4 0.00085 0.00173 -0.00002
Cs5 -0.00001 0.00129 -0.00001
Cs6 0.00001 -0.00108 0.00002
Cs7 -0.00287 0.00069 0.00177
Cs8 0.00167 0.00109 0.00192
Cs9 -0.00333 0.00073 -0.00176
Cs10 0.00152 0.00096 -0.00187

Cs3 moved by 0.00002 -0.01500 -0.00013; energy -94908.618702
O1 0.00194 -0.00336 0.00149
O2 -0.00152 0.00800 -0.00139
O3 0.00161 0.00238 -0.00350
O4 -0.00171 -0.00360 0.00376
O5 0.00292 -0.00376 -0.00213
O6 -0.00174 -0.01011 -0.00014
O7 0.00173 0.00249 0.00388
O8 0.00018 0.00124 0.00002
O9 -0.00246 0.00837 0.00208
O10 -0.00130 -0.00003 0.00001
O11 -0.00185 -0.00369 -0.00411
O12 -0.00040 -0.00161 -0.00005
O13 0.00129 0.00488 -0.00002
O14 -0.00203 -0.00266 0.00002
O15 0.00162 -0.00111 0.00001
O16 -0.00213 0.00117 0.00000
Na1 -0.00282 -0.00173 0.00399
Na2 -0.00407 -0.00130 -0.00407
Sb1 0.00229 0.00298 0.00021
Sb2 -0.00147 -0.00229 -0.00021
Sb3 0.00130 -0.02685 -0.00053
Sb4 -0.00123 0.00525 0.00040
Cs1 0.00295 -0.00307 0.00425
Cs2 0.00351 -0.00272 -0.00424
Cs3 0.00091 0.03615 0.00041
Cs4 -0.00042 -0.00130 -0.00005
Cs5 0.00000 -0.00048 -0.00004
Cs6 0.00000 0.00026 0.00003
Cs7 0.00335 -0.00075 -0.00372
Cs8 -0.00155 -0.00090 -0.00193
Cs9 0.00279 -0.00074 0.00371
Cs10 -0.00169 -0.00111 0.00187

Cs3 moved by -0.00004 -0.00014 0.01500; energy -94908.618752
O1 0.00260 -0.00164 0.00372
O2 -0.00032 -0.00064 0.00057
O3 0.00187 0.00170 -0.00428
O4 -0.00089 -0.00070 0.00096
O5 -0.00019 -0.00126 0.00000
O6 -0.00005 -0.00077 0.00280
O7 0.00131 0.00110 0.00238
O8 -0.00005 0.00258 -0.00360
O9 -0.00203 0.00347 0.00436
O10 0.00005 0.00075 0.00181
O11 -0.00222 -0.00198 -0.00590
O12 0.00008 -0.00253 -0.00161
O13 0.00098 0.00013 0.00175
O14 -0.00103 -0.00016 0.00286
O15 0.00192 0.00007 -0.00365
O16 -0.00191 0.00000 -0.00157
Na1 -0.00382 -0.00465 0.00291
Na2 0.00389 0.00470 0.00408
Sb1 0.00160 -0.00016 0.01727
Sb2 -0.00168 -0.00006 0.00233
Sb3 0.00039 -0.00099 -0.00564
Sb4 -0.00035 0.00111 -0.00496
Cs1 0.00259 -0.00430 0.00211
Cs2 -0.00254 0.00413 0.00256
Cs3 -0.00035 -0.00010 -0.02919
Cs4 0.00020 0.00023 -0.00102
Cs5 -0.00001 0.00041 0.00132
Cs6 0.00002 -0.00043 0.00137
Cs7 -0.00392 0.00284 0.00135
Cs8 0.00145 0.00146 0.00085
Cs9 0.00384 -0.00284 0.00333
Cs10 -0.00144 -0.00147 0.00074

Cs3 moved by 0.00004 0.00014 -0.01500; energy -94908.618750
O1 -0.00117 -0.00085 -0.00055
O2 -0.00109 0.00315 -0.00374
O3 0.00118 0.00099 -0.00203
O4 -0.00214 -0.00198 0.00581
O5 0.00352 -0.00198 -0.00438
O6 -0.00005 -0.00077 -0.00284
O7 0.00200 0.00178 0.00465
O8 -0.00009 0.00255 0.00373
O9 -0.00128 -0.00022 0.00002
O10 0.00006 0.00077 -0.00178
O11 -0.00107 -0.00086 -0.00161
O12 0.00007 -0.00255 0.00148
O13 0.00099 0.00015 -0.00185
O14 -0.00096 -0.00011 -0.00277
O15 0.00194 -0.00002 0.00368
O16 -0.00191 -0.00004 0.00153
Na1 0.00510 0.00431 -0.00404
Na2 -0.00501 -0.00419 -0.00294
Sb1 0.00175 0.00022 -0.01690
Sb2 -0.00170 -0.00003 -0.00270
Sb3 0.00037 -0.00111 0.00496
Sb4 -0.00036 0.00105 0.00564
Cs1 -0.00314 0.00406 -0.00249
Cs2 0.00318 -0.00404 -0.00219
Cs3 -0.00028 -0.00056 0.02930
Cs4 0.00021 0.00021 0.00095
Cs5 0.00000 0.00042 -0.00137
Cs6 0.00000 -0.00040 -0.00132
Cs7 0.00436 -0.00282 -0.00333
Cs8 -0.00132 -0.00130 -0.00080
Cs9 -0.00443 0.00290 -0.00135
Cs10 0.00130 0.00129 -0.00079

Cs5 moved by 0.01500 0.00002 0.00002; energy -94908.618704
O1 -0.00033 -0.00116 0.00125
O2 0.00154 0.00106 -0.00103
O3 -0.00505 0.00055 -0.00331
O4 0.00061 -0.00009 0.00325
O5 0.00063 -0.00154 -0.00186
O6 0.00106 -0.00104 -0.00002
O7 -0.00505 0.00064 0.00372
O8 0.00245 0.00147 0.00006
O9 0.00060 0.00145 0.00159
O10 -0.00112 0.00055 0.00001
O11 0.00046 -0.00024 -0.00358
O12 -0.00466 -0.00230 -0.00006
O13 0.00226 0.00039 -0.00003
O14 -0.00193 -0.00061 0.00004
O15 0.00266 -0.00132 0.00001
O16 0.00625 -0.00158 -0.00005
Na1 0.00203 -0.00374 0.00402
Na2 0.00090 -0.00320 -0.00411
Sb1 -0.00242 -0.00081 0.00019
Sb2 0.02405 0.00094 -0.00014
Sb3 -0.00249 -0.00050 -0.00035
Sb4 0.00185 0.00129 0.00035
Cs1 0.00042 0.00299 -0.00289
Cs2 0.00100 0.00320 0.00299
Cs3 -0.00087 -0.00022 0.00003
Cs4 0.00109 0.00022 -0.00002
Cs5 -0.03527 0.00151 -0.00020
Cs6 0.00152 -0.00105 0.00002
Cs7 0.00315 0.00312 0.00342
Cs8 0.00109 -0.00150 -0.00188
Cs9 0.00260 0.00320 -0.00329
Cs10 0.00095 -0.00169 0.00186

Cs5 moved by -0.01500 -0.00002 -0.00002; energy -94908.618699
O1 0.00176 -0.00134 0.00197
O2 -0.00296 0.00144 -0.00219
O3 0.00821 0.00216 -0.00300
O4 -0.00366 -0.00263 0.00304
O5 0.00270 -0.00170 -0.00256
O6 -0.00119 -0.00049 -0.00002
O7 0.00846 0.00224 0.00332
O8 -0.00260 0.00358 0.00006
O9 -0.00391 0.00180 0.00284
O10 0.00125 0.00099 0.00003
O11 -0.00378 -0.00266 -0.00343
O12 0.00481 -0.00284 -0.00007
O13 -0.00030 -0.00011 -0.00007
O14 -0.00006 0.00033 0.00006
O15 0.00111 0.00138 0.00003
O16 -0.01126 0.00167 0.00001
Na1 -0.00088 0.00329 -0.00510
Na2 -0.00214 0.00361 0.00519
Sb1 0.00588 0.00091 0.00018
Sb2 -0.02746 -0.00097 -0.00023
Sb3 0.00331 -0.00167 -0.00033
Sb4 -0.00262 0.00085 0.00032
Cs1 -0.00105 -0.00314 0.00250
Cs2 -0.00044 -0.00300 -0.00260
Cs3 0.00047 -0.00022 0.00004
Cs4 -0.00068 0.00022 -0.00005
Cs5 0.03638 -0.00070 0.00015
Cs6 -0.00151 0.00022 0.00003
Cs7 -0.00266 -0.00321 -0.00548
Cs8 -0.00093 0.00169 0.00193
Cs9 -0.00313 -0.00325 0.00534
Cs10 -0.00108 0.00154 -0.00191

Cs5 moved by -0.00002 0.01500 0.00013; energy -94908.618705
O1 0.00079 -0.00230 0.00195
O2 -0.00090 0.00351 -0.00220
O3 0.00280 0.00349 -0.00303
O4 -0.00232 -0.00804 0.00294
O5 0.00175 -0.00266 -0.00258
O6 0.00019 0.00053 -0.00001
O7 0.00287 0.00356 0.00343
O8 -0.00178 0.01189 0.00010
O9 -0.00185 0.00387 0.00283
O10 -0.00042 -0.00017 0.00001
O11 -0.00244 -0.00824 -0.00338
O12 -0.00129 -0.00175 -0.00006
O13 0.00071 0.00127 -0.00004
O14 -0.00122 -0.00133 0.00004
O15 0.00221 -0.00472 -0.00002
O16 -0.00295 0.00250 0.00000
Na1 -0.00285 0.00137 -0.00516
Na2 -0.00405 0.00164 0.00513
Sb1 0.00256 0.02583 0.00042
Sb2 -0.00254 -0.00423 -0.00020
Sb3 0.00098 -0.00400 -0.00037
Sb4 -0.00016 0.00331 0.00036
Cs1 0.00291 0.00280 -0.00454
Cs2 0.00353 0.00300 0.00469
Cs3 -0.00021 0.00067 0.00005
Cs4 0.00020 -0.00045 -0.00005
Cs5 0.00119 -0.03597 -0.00042
Cs6 -0.00063 0.00111 0.00004
Cs7 0.00334 0.00071 0.00178
Cs8 -0.00155 0.00108 0.00192
Cs9 0.00280 0.00080 -0.00172
Cs10 -0.00170 0.00093 -0.00192

Cs5 moved by 0.00002 -0.01500 -0.00013; energy -94908.618698
O1 0.00063 -0.00021 0.00126
O2 -0.00052 -0.00102 -0.00102
O3 0.00026 -0.00079 -0.00325
O4 -0.00074 0.00524 0.00337
O5 0.00157 -0.00060 -0.00185
O6 -0.00030 -0.00203 -0.00003
O7 0.00047 -0.00068 0.00357
O8 0.00151 -0.00562 0.00003
O9 -0.00147 -0.00062 0.00160
O10 0.00053 0.00170 0.00003
O11 -0.00088 0.00526 -0.00366
O12 0.00142 -0.00329 -0.00007
O13 0.00126 -0.00098 -0.00006
O14 -0.00078 0.00104 0.00006
O15 0.00165 0.00475 0.00006
O16 -0.00083 -0.00254 -0.00004
Na1 0.00408 -0.00176 0.00408
Na2 0.00288 -0.00116 -0.00404
Sb1 0.00076 -0.02570 -0.00005
Sb2 -0.00085 0.00406 -0.00017
Sb3 -0.00020 0.00180 -0.00031
Sb4 -0.00059 -0.00116 0.00032
Cs1 -0.00344 -0.00295 0.00408
Cs2 -0.00287 -0.00281 -0.00423
Cs3 -0.00021 -0.00110 0.00002
Cs4 0.00021 0.00089 -0.00003
Cs5 -0.00119 0.03566 0.00037
Cs6 0.00065 -0.00192 0.00002
Cs7 -0.00286 -0.00069 -0.00376
Cs8 0.00166 -0.00092 -0.00187
Cs9 -0.00334 -0.00074 0.00371
Cs10 0.00154 -0.00111 0.00187

Cs5 moved by -0.00004 -0.00014 0.01500; energy -94908.618751
O1 0.00036 -0.00089 0.00048
O2 -0.00128 0.00185 -0.00408
O3 -0.00029 0.00095 -0.00094
O4 -0.00190 -0.00320 0.00530
O5 0.00201 -0.00196 -0.00335
O6 -0.00005 -0.00075 -0.00368
O7 0.00357 0.00180 0.00562
O8 -0.00006 0.00243 0.00288
O9 -0.00103 0.00103 0.00011
O10 0.00005 0.00078 -0.00153
O11 -0.00128 0.00045 -0.00133
O12 0.00006 -0.00257 0.00173
O13 0.00102 0.00017 -0.00372
O14 -0.00100 -0.00014 -0.00150
O15 0.00188 0.00000 0.00181
O16 -0.00201 -0.00005 0.00279
Na1 0.00508 -0.00477 0.00290
Na2 -0.00505 0.00457 0.00408
Sb1 0.00174 0.00005 -0.00512
Sb2 -0.00168 0.00003 -0.00549
Sb3 0.00031 -0.00120 0.01675
Sb4 -0.00037 0.00105 0.00285
Cs1 -0.00312 -0.00416 0.00210
Cs2 0.00318 0.00429 0.00258
Cs3 -0.00021 -0.00023 0.00138
Cs4 0.00022 0.00021 0.00130
Cs5 -0.00016 0.00071 -0.02926
Cs6 0.00000 -0.00040 -0.00096
Cs7 0.00439 0.00282 0.00141
Cs8 -0.00131 0.00146 0.00079
Cs9 -0.00439 -0.00289 0.00327
Cs10 0.00131 -0.00146 0.00080

Cs5 moved by 0.00004 0.00014 -0.01500; energy -94908.618752
O1 0.00106 -0.00161 0.00274
O2 -0.00011 0.00062 0.00038
O3 0.00335 0.00174 -0.00532
O4 -0.00115 0.00049 0.00096
O5 0.00131 -0.00128 -0.00109
O6 -0.00007 -0.00084 0.00365
O7 -0.00025 0.00107 0.00135
O8 -0.00007 0.00266 -0.00275
O9 -0.00226 0.00219 0.00479
O10 0.00006 0.00076 0.00157
O11 -0.00203 -0.00333 -0.00564
O12 0.00008 -0.00250 -0.00186
O13 0.00102 0.00011 0.00362
O14 -0.00099 -0.00015 0.00160
O15 0.00192 0.00005 -0.00178
O16 -0.00182 -0.00001 -0.00283
Na1 -0.00380 0.00426 -0.00401
Na2 0.00394 -0.00423 -0.00298
Sb1 0.00166 0.00000 0.00549
Sb2 -0.00166 -0.00014 0.00512
Sb3 0.00041 -0.00090 -0.01742
Sb4 -0.00038 0.00109 -0.00218
Cs1 0.00257 0.00406 -0.00246
Cs2 -0.00254 -0.00404 -0.00222
Cs3 -0.00021 -0.00022 -0.00130
Cs4 0.00020 0.00023 -0.00138
Cs5 -0.00007 0.00032 0.02922
Cs6 0.00001 -0.00041 0.00101
Cs7 -0.00396 -0.00288 -0.00337
Cs8 0.00144 -0.00128 -0.00081
Cs9 0.00380 0.00287 -0.00131
Cs10 -0.00146 0.00130 -0.00078

Cs7 moved by 0.01500 0.00002 0.00002; energy -94908.618765
O1 0.00024 -0.00147 0.00050
O2 -0.00109 -0.00059 0.00000
O3 0.00099 0.00156 -0.00201
O4 -0.00215 0.00061 0.00145
O5 0.00094 -0.00360 -0.00396
O6 0.00008 -0.00175 0.00064
O7 0.00117 0.00330 0.00517
O8 0.00008 0.00349 -0.00057
O9 -0.00216 0.00139 0.00335
O10 0.00020 -0.00017 -0.00065
O11 -0.00211 -0.00119 -0.00462
O12 0.00020 -0.00158 0.00063
O13 0.00390 0.00045 -0.00002
O14 0.00191 0.00022 0.00010
O15 0.00479 -0.00031 0.00004
O16 0.00101 -0.00035 -0.00002
Na1 0.00196 -0.00021 -0.00056
Na2 0.00547 0.00022 0.00057
Sb1 0.00214 -0.00630 0.00792
Sb2 -0.00107 -0.00625 -0.00815
Sb3 0.00093 0.00531 -0.00820
Sb4 0.00011 0.00724 0.00819
Cs1 0.00139 -0.00008 -0.00018
Cs2 0.00134 0.00009 0.00018
Cs3 0.00273 -0.00332 -0.00416
Cs4 0.00305 -0.00284 0.00403
Cs5 0.00292 0.00351 0.00424
Cs6 0.00285 0.00266 -0.00399
Cs7 -0.02763 -0.00004 -0.00086
Cs8 -0.00069 0.00008 0.00000
Cs9 -0.00165 0.00001 0.00096
Cs10 -0.00185 -0.00009 -0.00001

Cs7 moved by -0.01500 -0.00002 -0.00002; energy -94908.618757
O1 0.00117 -0.00103 0.00273
O2 -0.00011 0.00318 -0.00326
O3 0.00205 0.00114 -0.00430
O4 -0.00069 -0.00338 0.00490
O5 0.00217 0.00028 -0.00051
O6 -0.00018 0.00020 -0.00068
O7 0.00192 -0.00034 0.00190
O8 -0.00021 0.00160 0.00069
O9 -0.00114 0.00186 0.00109
O10 -0.00010 0.00172 0.00069
O11 -0.00120 -0.00168 -0.00241
O12 -0.00006 -0.00351 -0.00076
O13 -0.00190 -0.00019 -0.00005
O14 -0.00390 -0.00048 0.00003
O15 -0.00097 0.00037 -0.00004
O16 -0.00483 0.00029 -0.00005
Na1 -0.00076 -0.00022 -0.00056
Na2 -0.00667 0.00021 0.00055
Sb1 0.00120 0.00634 -0.00749
Sb2 -0.00227 0.00620 0.00785
Sb3 -0.00023 -0.00739 0.00745
Sb4 -0.00081 -0.00515 -0.00757
Cs1 -0.00199 -0.00009 -0.00019
Cs2 -0.00074 0.00008 0.00019
Cs3 -0.00311 0.00281 0.00415
Cs4 -0.00267 0.00335 -0.00420
Cs5 -0.00290 -0.00263 -0.00420
Cs6 -0.00287 -0.00355 0.00413
Cs7 0.02815 0.00000 -0.00111
Cs8 0.00083 0.00009 0.00002
Cs9 0.00114 0.00001 0.00100
Cs10 0.00172 -0.00008 -0.00001

Cs7 moved by -0.00002 0.01500 0.00013; energy -94908.618661
O1 -0.00014 -0.00070 0.00037
O2 -0.00222 0.00253 -0.00107
O3 0.00238 0.00194 -0.00438
O4 0.00015 -0.00018 0.00378
O5 0.00002 -0.00044 -0.00281
O6 -0.00080 -0.00373 0.00025
O7 0.00313 0.00274 0.00300
O8 0.00066 -0.00044 0.00030
O9 -0.00252 0.00217 0.00345
O10 -0.00067 -0.00221 -0.00029
O11 -0.00081 -0.00093 -0.00227
O12 0.00081 -0.00550 -0.00039
O13 0.00145 0.00358 -0.00272
O14 -0.00058 0.00321 0.00270
O15 0.00149 0.00346 -0.00263
O16 -0.00237 0.00335 0.00267
Na1 0.00060 -0.00165 -0.00057
Na2 -0.00060 -0.00213 0.00054
Sb1 -0.00510 0.00588 -0.00678
Sb2 -0.00859 0.00559 0.00700
Sb3 0.00725 0.00470 -0.00736
Sb4 0.00641 0.00680 0.00746
Cs1 -0.00030 0.00161 -0.00017
Cs2 0.00030 0.00113 0.00020
Cs3 -0.00340 0.00051 0.00288
Cs4 -0.00298 0.00095 -0.00291
Cs5 0.00320 0.00110 0.00286
Cs6 0.00318 0.00037 -0.00280
Cs7 0.00031 -0.04116 -0.00139
Cs8 0.00007 0.00156 0.00003
Cs9 -0.00025 -0.00231 0.00096
Cs10 -0.00008 0.00820 0.00008

Cs7 moved by 0.00002 -0.01500 -0.00013; energy -94908.618662
O1 0.00157 -0.00181 0.00285
O2 0.00085 0.00003 -0.00219
O3 0.00067 0.00076 -0.00193
O4 -0.00315 -0.00258 0.00256
O5 0.00325 -0.00287 -0.00165
O6 0.00067 0.00220 -0.00027
O7 0.00014 0.00020 0.00406
O8 -0.00082 0.00551 -0.00019
O9 -0.00080 0.00108 0.00098
O10 0.00079 0.00374 0.00034
O11 -0.00251 -0.00195 -0.00476
O12 -0.00066 0.00042 0.00026
O13 0.00060 -0.00311 0.00238
O14 -0.00146 -0.00369 -0.00286
O15 0.00238 -0.00362 0.00292
O16 -0.00150 -0.00320 -0.00247
Na1 0.00060 0.00122 -0.00055
Na2 -0.00060 0.00256 0.00058
Sb1 0.00856 -0.00576 0.00722
Sb2 0.00514 -0.00571 -0.00730
Sb3 -0.00643 -0.00686 0.00661
Sb4 -0.00723 -0.00464 -0.00686
Cs1 -0.00030 -0.00178 -0.00020
Cs2 0.00030 -0.00095 0.00018
Cs3 0.00302 -0.00093 -0.00283
Cs4 0.00336 -0.00053 0.00281
Cs5 -0.00319 -0.00030 -0.00290
Cs6 -0.00320 -0.00117 0.00287
Cs7 0.00020 0.04116 -0.00058
Cs8 0.00007 -0.00139 -0.00001
Cs9 -0.00026 0.00233 0.00101
Cs10 -0.00006 -0.00836 -0.00010

Cs7 moved by -0.00004 -0.00014 0.01500; energy -94908.618572
O1 -0.00058 -0.00120 -0.00100
O2 0.00087 0.00154 0.00138
O3 0.00284 0.00140 -0.00571
O4 -0.00314 -0.00107 0.00612
O5 0.00005 -0.00198 0.00075
O6 0.00120 0.00037 -0.00019
O7 0.00318 0.00113 0.00658
O8 -0.00133 0.00368 -0.00010
O9 -0.00036 0.00160 -0.00038
O10 -0.00119 -0.00036 -0.00018
O11 -0.00296 -0.00144 -0.00613
O12 0.00133 -0.00368 -0.00025
O13 0.00117 -0.00214 0.00377
O14 -0.00117 0.00219 0.00402
O15 0.00180 -0.00274 0.00433
O16 -0.00181 0.00247 0.00417
Na1 0.00060 -0.00023 0.00107
Na2 -0.00061 0.00023 -0.00151
Sb1 0.01050 -0.00654 0.00470
Sb2 -0.01062 0.00652 0.00436
Sb3 -0.00841 -0.00762 0.00415
Sb4 0.00836 0.00754 0.00498
Cs1 -0.00030 -0.00007 -0.00185
Cs2 0.00030 0.00007 0.00177
Cs3 -0.00456 0.00248 0.00238
Cs4 0.00455 -0.00251 0.00230
Cs5 0.00444 0.00317 0.00237
Cs6 -0.00438 -0.00319 0.00231
Cs7 0.00053 0.00043 -0.05219
Cs8 0.00007 0.00007 0.00254
Cs9 -0.00028 -0.00007 0.00897
Cs10 -0.00007 -0.00007 -0.00353

Cs7 moved by 0.00004 0.00014 -0.01500; energy -94908.618601
O1 0.00202 -0.00129 0.00421
O2 -0.00226 0.00099 -0.00464
O3 0.00022 0.00129 -0.00058
O4 0.00011 -0.00166 0.00023
O5 0.00325 -0.00129 -0.00522
O6 -0.00132 -0.00191 0.00014
O7 0.00011 0.00178 0.00049
O8 0.00118 0.00141 0.00023
O9 -0.00297 0.00163 0.00479
O10 0.00131 0.00191 0.00021
O11 -0.00037 -0.00142 -0.00088
O12 -0.00118 -0.00141 0.00013
O13 0.00089 0.00273 -0.00421
O14 -0.00088 -0.00278 -0.00426
O15 0.00208 0.00247 -0.00395
O16 -0.00208 -0.00221 -0.00386
Na1 0.00060 -0.00020 -0.00219
Na2 -0.00059 0.00020 0.00263
Sb1 -0.00703 0.00655 -0.00437
Sb2 0.00714 -0.00653 -0.00476
Sb3 0.00925 0.00557 -0.00479
Sb4 -0.00920 -0.00548 -0.00427
Cs1 -0.00030 -0.00010 0.00148
Cs2 0.00030 0.00010 -0.00140
Cs3 0.00422 -0.00297 -0.00230
Cs4 -0.00421 0.00300 -0.00238
Cs5 -0.00438 -0.00231 -0.00242
Cs6 0.00433 0.00232 -0.00226
Cs7 -0.00002 -0.00044 0.05023
Cs8 0.00007 0.00010 -0.00252
Cs9 -0.00023 0.00008 -0.00700
Cs10 -0.00007 -0.00010 0.00351

Cs8 moved by 0.01500 0.00002 0.00002; energy -94908.618801
O1 -0.00085 0.00079 0.00258
O2 -0.00121 0.00201 -0.00258
O3 -0.00002 -0.00065 -0.00409
O4 -0.00205 -0.00211 0.00411
O5 0.00114 -0.00088 -0.00124
O6 -0.00010 -0.00027 -0.00109
O7 0.00117 0.00069 0.00253
O8 -0.00019 0.00205 0.00122
O9 -0.00319 0.00368 0.00128
O10 -0.00017 0.00127 0.00124
O11 -0.00320 -0.00354 -0.00256
O12 -0.00007 -0.00304 -0.00121
O13 0.00398 0.00089 -0.00039
O14 0.00196 0.00058 0.00042
O15 0.00489 -0.00070 0.00038
O16 0.00105 -0.00076 -0.00037
Na1 0.00209 -0.00021 -0.00056
Na2 0.00043 0.00022 0.00056
Sb1 0.00350 0.00736 -0.00714
Sb2 0.00014 0.00713 0.00714
Sb3 0.00215 -0.00841 0.00694
Sb4 0.00152 -0.00606 -0.00703
Cs1 0.00118 -0.00009 -0.00017
Cs2 0.00858 0.00010 0.00018
Cs3 0.00080 0.00139 0.00145
Cs4 0.00122 0.00183 -0.00138
Cs5 0.00100 -0.00119 -0.00142
Cs6 0.00103 -0.00203 0.00139
Cs7 -0.00051 -0.00001 -0.00098
Cs8 -0.02265 0.00006 -0.00017
Cs9 -0.00204 0.00001 0.00098
Cs10 -0.00159 -0.00009 -0.00001

Cs8 moved by -0.01500 -0.00002 -0.00002; energy -94908.618799
O1 0.00226 -0.00331 0.00063
O2 -0.00021 0.00049 -0.00064
O3 0.00305 0.00338 -0.00220
O4 -0.00100 -0.00059 0.00220
O5 0.00218 -0.00236 -0.00319
O6 0.00011 -0.00129 0.00115
O7 0.00214 0.00218 0.00450
O8 0.00016 0.00307 -0.00118
O9 -0.00011 -0.00042 0.00313
O10 0.00016 0.00029 -0.00111
O11 -0.00010 0.00064 -0.00445
O12 0.00009 -0.00207 0.00098
O13 -0.00196 -0.00061 0.00030
O14 -0.00397 -0.00085 -0.00031
O15 -0.00104 0.00074 -0.00035
O16 -0.00489 0.00071 0.00032
Na1 -0.00090 -0.00022 -0.00056
Na2 -0.00163 0.00021 0.00055
Sb1 -0.00016 -0.00720 0.00742
Sb2 -0.00348 -0.00728 -0.00759
Sb3 -0.00144 0.00621 -0.00753
Sb4 -0.00222 0.00826 0.00779
Cs1 -0.00177 -0.00009 -0.00020
Cs2 -0.00798 0.00008 0.00019
Cs3 -0.00122 -0.00182 -0.00136
Cs4 -0.00080 -0.00140 0.00132
Cs5 -0.00102 0.00199 0.00135
Cs6 -0.00100 0.00123 -0.00136
Cs7 0.00102 -0.00001 -0.00098
Cs8 0.02278 0.00011 0.00019
Cs9 0.00153 0.00001 0.00099
Cs10 0.00145 -0.00008 0.00000

Cs8 moved by -0.00002 0.01500 0.00013; energy -94908.618801
O1 0.00279 -0.00277 0.00064
O2 0.00004 0.00073 -0.00064
O3 -0.00048 -0.00020 -0.00409
O4 -0.00228 -0.00188 0.00411
O5 0.00241 -0.00212 -0.00319
O6 0.00066 0.00219 0.00036
O7 0.00091 0.00095 0.00253
O8 -0.00080 0.00551 0.00046
O9 0.00037 0.00006 0.00314
O10 0.00079 0.00375 -0.00032
O11 -0.00375 -0.00299 -0.00256
O12 -0.00066 0.00042 -0.00038
O13 0.00151 -0.00007 0.00114
O14 -0.00051 -0.00019 -0.00105
O15 0.00142 -0.00009 0.00117
O16 -0.00242 -0.00017 -0.00117
Na1 0.00060 0.00128 -0.00055
Na2 -0.00060 0.00125 0.00057
Sb1 0.00894 0.00191 -0.00717
Sb2 0.00553 0.00176 0.00711
Sb3 -0.00683 0.00086 -0.00763
Sb4 -0.00766 0.00277 0.00770
Cs1 -0.00030 -0.00085 -0.00019
Cs2 0.00030 -0.00170 0.00017
Cs3 0.00141 0.00077 0.00145
Cs4 0.00181 0.00125 -0.00139
Cs5 -0.00162 0.00142 0.00135
Cs6 -0.00160 0.00060 -0.00135
Cs7 0.00025 0.00147 -0.00096
Cs8 0.00009 -0.02263 -0.00027
Cs9 -0.00026 0.00829 0.00105
Cs10 -0.00007 -0.00160 -0.00002

Cs8 moved by 0.00002 -0.01500 -0.00013; energy -94908.618799
O1 -0.00134 0.00029 0.00257
O2 -0.00146 0.00176 -0.00258
O3 0.00355 0.00288 -0.00220
O4 -0.00077 -0.00081 0.00220
O5 0.00091 -0.00112 -0.00124
O6 -0.00077 -0.00375 -0.00039
O7 0.00241 0.00192 0.00450
O8 0.00066 -0.00040 -0.00034
O9 -0.00371 0.00317 0.00128
O10 -0.00068 -0.00219 0.00036
O11 0.00041 0.00013 -0.00446
O12 0.00081 -0.00553 0.00025
O13 0.00051 0.00022 -0.00115
O14 -0.00151 0.00003 0.00125
O15 0.00242 0.00026 -0.00122
O16 -0.00143 0.00001 0.00103
Na1 0.00060 -0.00171 -0.00057
Na2 -0.00060 -0.00082 0.00055
Sb1 -0.00550 -0.00186 0.00745
Sb2 -0.00897 -0.00181 -0.00756
Sb3 0.00764 -0.00296 0.00704
Sb4 0.00685 -0.00068 -0.00693
Cs1 -0.00030 0.00068 -0.00018
Cs2 0.00029 0.00187 0.00020
Cs3 -0.00180 -0.00122 -0.00135
Cs4 -0.00141 -0.00080 0.00133
Cs5 0.00162 -0.00059 -0.00142
Cs6 0.00160 -0.00143 0.00139
Cs7 0.00026 -0.00149 -0.00100
Cs8 0.00004 0.02280 0.00029
Cs9 -0.00025 -0.00827 0.00092
Cs10 -0.00007 0.00143 0.00001

Cs8 moved by -0.00004 -0.00014 0.01500; energy -94908.618789
O1 0.00207 -0.00263 0.00411
O2 -0.00194 0.00251 -0.00434
O3 0.00015 -0.00004 -0.00073
O4 -0.00029 -0.00009 0.00047
O5 0.00290 -0.00283 -0.00494
O6 -0.00301 0.00005 -0.00046
O7 0.00044 0.00024 0.00073
O8 0.00299 0.00339 -0.00056
O9 -0.00302 0.00296 0.00471
O10 0.00306 -0.00003 -0.00047
O11 -0.00030 -0.00010 -0.00100
O12 -0.00293 -0.00337 -0.00062
O13 0.00019 0.00313 -0.00048
O14 -0.00017 -0.00310 -0.00045
O15 0.00276 0.00308 -0.00059
O16 -0.00273 -0.00304 -0.00059
Na1 0.00060 -0.00020 -0.00197
Na2 -0.00059 0.00021 0.00197
Sb1 -0.00737 -0.00905 0.00500
Sb2 0.00732 0.00897 0.00492
Sb3 0.00950 -0.01028 0.00455
Sb4 -0.00958 0.01015 0.00533
Cs1 -0.00029 -0.00011 0.00235
Cs2 0.00032 0.00012 -0.00333
Cs3 0.00171 0.00169 0.00086
Cs4 -0.00169 -0.00168 0.00071
Cs5 -0.00190 0.00228 0.00079
Cs6 0.00190 -0.00231 0.00082
Cs7 0.00024 -0.00003 0.00155
Cs8 -0.00001 0.00023 -0.02417
Cs9 -0.00025 0.00005 -0.00253
Cs10 -0.00008 -0.00016 0.00837

Cs8 moved by 0.00004 0.00014 -0.01500; energy -94908.618789
O1 -0.00066 0.00013 -0.00086
O2 0.00051 0.00000 0.00112
O3 0.00289 0.00274 -0.00560
O4 -0.00277 -0.00261 0.00583
O5 0.00042 -0.00042 0.00051
O6 0.00296 -0.00161 0.00055
O7 0.00288 0.00265 0.00629
O8 -0.00307 0.00171 0.00057
O9 -0.00029 0.00028 -0.00025
O10 -0.00300 0.00159 0.00063
O11 -0.00301 -0.00277 -0.00606
O12 0.00301 -0.00174 0.00037
O13 0.00182 -0.00291 0.00051
O14 -0.00185 0.00288 0.00067
O15 0.00109 -0.00298 0.00051
O16 -0.00111 0.00293 0.00043
Na1 0.00060 -0.00023 0.00085
Na2 -0.00060 0.00022 -0.00085
Sb1 0.01086 0.00925 -0.00461
Sb2 -0.01081 -0.00917 -0.00527
Sb3 -0.00865 0.00804 -0.00525
Sb4 0.00872 -0.00790 -0.00467
Cs1 -0.00030 -0.00006 -0.00272
Cs2 0.00028 0.00005 0.00370
Cs3 -0.00210 -0.00212 -0.00080
Cs4 0.00208 0.00211 -0.00080
Cs5 0.00190 -0.00148 -0.00082
Cs6 -0.00190 0.00150 -0.00075
Cs7 0.00027 0.00001 -0.00352
Cs8 0.00015 -0.00006 0.02419
Cs9 -0.00026 -0.00003 0.00450
Cs10 -0.00006 -0.00001 -0.00839
```

The force constants are Φ(iα, jβ) = −ΔF(jβ)/Δu(iα), with the forces at rest taken off. In the first cell the force on O1 changes by -0.10745 eV/Å along its shift, so its spring that way is 0.10745/0.015 = 7.163 eV/Å² from this one sense. The two senses are averaged, and symmetry supplies the other atoms.

An exact Φ is symmetric, and each row sums to zero over the atoms, since moving the whole crystal costs nothing. The raw one is asymmetric by 0.0009 eV/Å² in root mean square and 0.0082 at most, and its sums miss zero by up to 0.0017. Both faults were taken out. That repair, weighted by the masses and applied to a mode's eigenvector, measures the mode's noise, which is taken as no less than the root-mean-square asymmetry divided by the mode's mean mass, weighted by the squared displacements. For the lowest mode its size is 0.000164 eV/Å²/amu, which is worth 521.47 × √0.000164 = 6.7 cm⁻¹. A mode whose frequency is under its own noise can't be told from zero.

Each site's own block of Φ gives the springs that hold it when all other atoms stand still, and the frequencies at which it would rattle alone:

| Site | Atoms | Principal springs (eV/Å²) | Lone frequencies (cm⁻¹) |
| --- | --- | --- | --- |
| O1 | 2 | 2.13 2.64 28.86 | 190 212 700 |
| O3 | 2 | 2.10 2.58 28.91 | 189 210 701 |
| O5 | 2 | 2.12 2.61 28.89 | 190 211 701 |
| O6 | 2 | 2.70 2.79 27.43 | 214 218 683 |
| O7 | 2 | 2.15 2.67 28.80 | 191 213 700 |
| O8 | 2 | 2.70 2.79 27.43 | 214 218 683 |
| O13 | 2 | 2.70 2.79 27.43 | 214 218 683 |
| O15 | 2 | 2.70 2.79 27.43 | 214 218 683 |
| Na1 | 2 | 3.11 5.00 5.01 | 192 243 243 |
| Sb1 | 2 | 40.99 41.64 42.13 | 303 305 307 |
| Sb3 | 2 | 41.00 41.65 42.13 | 303 305 307 |
| Cs1 | 2 | 1.86 2.74 3.41 | 62 75 84 |
| Cs3 | 2 | 1.95 2.31 2.46 | 63 69 71 |
| Cs5 | 2 | 1.95 2.31 2.46 | 63 69 71 |
| Cs7 | 2 | 1.86 2.74 3.41 | 62 75 84 |
| Cs8 | 2 | 1.51 1.51 1.61 | 56 56 57 |

### The modes

Dividing Φ by the square roots of the two masses gives the dynamical matrix, whose eigenvalues are the squared frequencies. Three are the crystal's rigid translations, which leaves 93 optical modes. The matrix was first split by the point group's representations, so that each mode has a label however close two frequencies lie. By symmetry the optical modes are 48Ag, allowed in Raman spectra alone; 45Au, allowed in infrared spectra alone.

For the highest mode the eigenvalue is 2.0882 eV/Å²/amu, and 521.47 × √2.0882 = 753.5 cm⁻¹. These are transverse frequencies, without the field of a long polar wave. The number of atoms that take part is the inverse of the sum of the squares of their shares of the kinetic energy.

| Mode | cm⁻¹ | THz | Symmetry | Allowed in | Atoms taking part | Kinetic energy and motion |
| --- | --- | --- | --- | --- | --- | --- |
| 1 | 24.9 | 0.75 | Ag | Raman | 8.9 | Cs 62%, O 33% |
| 2 | 25.1 | 0.75 | Ag | Raman | 8.9 | Cs 62%, O 33% |
| 3 | 43.7 | 1.31 | Ag | Raman | 13.5 | Cs 55%, O 24%, Sb 20% |
| 4 | 44.0 | 1.32 | Ag | Raman | 10.9 | Cs 54%, O 25%, Sb 21% |
| 5 | 45.3 | 1.36 | Ag | Raman | 12.9 | Cs 60%, O 22%, Sb 17% |
| 6 | 47.2 | 1.41 | Au | infrared | 2.8 | Cs 98% |
| 7 | 48.3 | 1.45 | Au | infrared | 6.8 | Cs 95% |
| 8 | 48.4 | 1.45 | Au | infrared | 6.3 | Cs 97% |
| 9 | 48.7 | 1.46 | Ag | Raman | 3.4 | Cs 97% |
| 10 | 48.7 | 1.46 | Ag | Raman | 3.4 | Cs 97% |
| 11 | 50.7 | 1.52 | Au | infrared | 12.3 | Cs 56%, O 44% |
| 12 | 52.5 | 1.57 | Ag | Raman | 4.9 | Cs 95% |
| 13 | 52.6 | 1.58 | Ag | Raman | 11.7 | Cs 56%, Sb 29%, O 15% |
| 14 | 56.7 | 1.70 | Au | infrared | 8.5 | Cs 68%, O 19% |
| 15 | 58.0 | 1.74 | Au | infrared | 6.4 | Cs 90% |
| 16 | 58.2 | 1.74 | Au | infrared | 6.7 | Cs 88% |
| 17 | 60.8 | 1.82 | Ag | Raman | 11.5 | Cs 79% |
| 18 | 60.9 | 1.82 | Ag | Raman | 8.0 | Cs 76%, Sb 15% |
| 19 | 61.0 | 1.83 | Ag | Raman | 12.6 | Cs 84% |
| 20 | 61.8 | 1.85 | Ag | Raman | 4.9 | Cs 92% |
| 21 | 66.2 | 1.99 | Ag | Raman | 4.4 | Cs 96% |
| 22 | 67.2 | 2.02 | Au | infrared | 9.0 | Cs 79% |
| 23 | 67.9 | 2.04 | Au | infrared | 9.4 | Cs 69%, Sb 17% |
| 24 | 67.9 | 2.04 | Au | infrared | 9.6 | Cs 69%, Sb 17% |
| 25 | 72.6 | 2.18 | Au | infrared | 9.1 | Cs 84% |
| 26 | 72.6 | 2.18 | Au | infrared | 8.9 | Cs 84% |
| 27 | 74.5 | 2.23 | Au | infrared | 14.9 | O 35%, Cs 34%, Sb 32% |
| 28 | 76.5 | 2.29 | Ag | Raman | 8.0 | Cs 66%, O 32% |
| 29 | 76.6 | 2.30 | Ag | Raman | 8.0 | Cs 66%, O 32% |
| 30 | 80.7 | 2.42 | Au | infrared | 12.3 | Cs 57%, O 21%, Sb 19% |
| 31 | 80.7 | 2.42 | Au | infrared | 12.3 | Cs 57%, O 21%, Sb 19% |
| 32 | 83.6 | 2.51 | Ag | Raman | 21.2 | O 61%, Cs 38%; turns SbO₄ groups |
| 33 | 88.3 | 2.65 | Au | infrared | 16.1 | O 41%, Cs 40%, Sb 18% |
| 34 | 91.6 | 2.75 | Ag | Raman | 5.4 | Cs 97% |
| 35 | 92.4 | 2.77 | Ag | Raman | 12.7 | Sb 52%, O 25%, Cs 16%; shifts SbO₄ groups |
| 36 | 94.2 | 2.82 | Au | infrared | 16.9 | O 45%, Sb 36%, Cs 18%; shifts SbO₄ groups |
| 37 | 94.2 | 2.82 | Au | infrared | 16.9 | O 45%, Sb 36%, Cs 18%; shifts SbO₄ groups |
| 38 | 96.1 | 2.88 | Au | infrared | 13.9 | O 55%, Cs 45% |
| 39 | 96.4 | 2.89 | Ag | Raman | 22.9 | O 53%, Cs 25%, Sb 16% |
| 40 | 96.4 | 2.89 | Ag | Raman | 23.0 | O 53%, Cs 25%, Sb 15% |
| 41 | 99.7 | 2.99 | Ag | Raman | 11.4 | Sb 55%, O 37%; shifts SbO₄ groups |
| 42 | 109.8 | 3.29 | Ag | Raman | 17.9 | O 66%, Cs 19%; turns SbO₄ groups |
| 43 | 109.9 | 3.29 | Ag | Raman | 17.7 | O 67%, Cs 19%; turns SbO₄ groups |
| 44 | 113.1 | 3.39 | Au | infrared | 25.5 | O 59%, Cs 18% |
| 45 | 118.1 | 3.54 | Ag | Raman | 7.8 | Sb 70%, O 26%; shifts SbO₄ groups |
| 46 | 118.2 | 3.54 | Ag | Raman | 15.8 | Cs 43%, O 41%, Sb 15% |
| 47 | 120.3 | 3.61 | Au | infrared | 8.4 | O 70%, Cs 19%; turns SbO₄ groups |
| 48 | 120.4 | 3.61 | Au | infrared | 8.4 | O 71%, Cs 19%; turns SbO₄ groups |
| 49 | 124.2 | 3.72 | Au | infrared | 15.6 | O 100%; turns SbO₄ groups |
| 50 | 126.2 | 3.78 | Ag | Raman | 13.6 | O 90%; turns SbO₄ groups |
| 51 | 144.4 | 4.33 | Au | infrared | 19.4 | O 72%, Sb 27%; turns SbO₄ groups |
| 52 | 187.4 | 5.62 | Au | infrared | 3.2 | Na 79%, O 19% |
| 53 | 203.9 | 6.11 | Ag | Raman | 2.6 | Na 87% |
| 54 | 209.9 | 6.29 | Au | infrared | 10.4 | O 60%, Na 35%; bends SbO₄ groups |
| 55 | 209.9 | 6.29 | Au | infrared | 10.4 | O 60%, Na 35%; bends SbO₄ groups |
| 56 | 221.7 | 6.65 | Au | infrared | 15.4 | O 99%; bends SbO₄ groups |
| 57 | 226.6 | 6.79 | Ag | Raman | 6.0 | Na 51%, O 48% |
| 58 | 226.7 | 6.80 | Ag | Raman | 6.1 | Na 51%, O 48% |
| 59 | 230.3 | 6.91 | Ag | Raman | 9.2 | O 94%; bends SbO₄ groups |
| 60 | 230.4 | 6.91 | Ag | Raman | 9.3 | O 94%; bends SbO₄ groups |
| 61 | 257.8 | 7.73 | Au | infrared | 14.5 | O 69%, Sb 22%; bends SbO₄ groups |
| 62 | 257.8 | 7.73 | Au | infrared | 14.5 | O 69%, Sb 22%; bends SbO₄ groups |
| 63 | 258.7 | 7.76 | Ag | Raman | 18.9 | O 75%, Sb 24%; bends SbO₄ groups |
| 64 | 259.0 | 7.76 | Ag | Raman | 16.0 | O 98%; bends SbO₄ groups |
| 65 | 263.8 | 7.91 | Ag | Raman | 11.9 | O 99%; bends SbO₄ groups |
| 66 | 269.8 | 8.09 | Au | infrared | 11.9 | O 73%, Sb 21%; bends SbO₄ groups |
| 67 | 269.9 | 8.09 | Au | infrared | 11.8 | O 72%, Sb 21%; bends SbO₄ groups |
| 68 | 272.0 | 8.15 | Au | infrared | 15.5 | O 99%; bends SbO₄ groups |
| 69 | 280.4 | 8.41 | Au | infrared | 8.7 | O 58%, Na 35%; bends SbO₄ groups |
| 70 | 280.8 | 8.42 | Au | infrared | 7.3 | O 56%, Na 41%; bends SbO₄ groups |
| 71 | 282.2 | 8.46 | Au | infrared | 18.8 | O 69%, Sb 21%; bends SbO₄ groups |
| 72 | 289.3 | 8.67 | Ag | Raman | 19.8 | O 79%, Sb 18%; bends SbO₄ groups |
| 73 | 299.9 | 8.99 | Ag | Raman | 18.3 | O 86%; bends SbO₄ groups |
| 74 | 304.2 | 9.12 | Ag | Raman | 11.1 | O 52%, Na 28%, Sb 19%; bends SbO₄ groups |
| 75 | 304.3 | 9.12 | Ag | Raman | 11.0 | O 52%, Na 29%, Sb 19%; bends SbO₄ groups |
| 76 | 312.4 | 9.37 | Ag | Raman | 13.7 | O 88%; bends SbO₄ groups |
| 77 | 330.1 | 9.90 | Au | infrared | 15.3 | O 86%; bends SbO₄ groups |
| 78 | 707.7 | 21.22 | Ag | Raman | 10.3 | O 86%; stretches Sb–O out of phase |
| 79 | 714.9 | 21.43 | Au | infrared | 7.0 | O 87%; stretches Sb–O out of phase |
| 80 | 714.9 | 21.43 | Au | infrared | 7.1 | O 87%; stretches Sb–O out of phase |
| 81 | 718.4 | 21.54 | Ag | Raman | 10.4 | O 85%; stretches Sb–O out of phase |
| 82 | 719.2 | 21.56 | Au | infrared | 10.3 | O 87%; stretches Sb–O out of phase |
| 83 | 721.7 | 21.64 | Au | infrared | 8.4 | O 88%; stretches Sb–O out of phase |
| 84 | 721.7 | 21.64 | Au | infrared | 8.4 | O 88%; stretches Sb–O out of phase |
| 85 | 722.2 | 21.65 | Ag | Raman | 14.2 | O 88%; stretches Sb–O out of phase |
| 86 | 726.8 | 21.79 | Ag | Raman | 9.3 | O 93%; stretches Sb–O |
| 87 | 728.9 | 21.85 | Ag | Raman | 5.1 | O 87%; stretches Sb–O out of phase |
| 88 | 729.1 | 21.86 | Ag | Raman | 5.1 | O 87%; stretches Sb–O out of phase |
| 89 | 738.8 | 22.15 | Ag | Raman | 12.5 | O 99%; stretches Sb–O symmetrically |
| 90 | 741.4 | 22.23 | Au | infrared | 6.0 | O 98%; stretches Sb–O |
| 91 | 741.6 | 22.23 | Au | infrared | 6.0 | O 98%; stretches Sb–O |
| 92 | 750.9 | 22.51 | Ag | Raman | 9.1 | O 93%; stretches Sb–O |
| 93 | 753.5 | 22.59 | Au | infrared | 10.1 | O 87%; stretches Sb–O out of phase |

The eigenvectors of the lowest and highest modes follow, weighted by mass and of unit length, with one partner of any degenerate set:

| Atom | 25 cm⁻¹ (Ag) | 25 cm⁻¹ (Ag) | 44 cm⁻¹ (Ag) | 751 cm⁻¹ (Ag) | 754 cm⁻¹ (Au) |
| --- | --- | --- | --- | --- | --- |
| O1 | -0.143 0.144 0.164 | -0.030 -0.017 0.008 | -0.108 0.047 0.180 | 0.150 -0.153 0.264 | 0.139 -0.142 0.258 |
| O2 | 0.143 -0.144 -0.164 | 0.030 0.017 -0.008 | 0.108 -0.047 -0.180 | -0.150 0.153 -0.264 | 0.139 -0.142 0.258 |
| O3 | 0.017 -0.032 -0.009 | 0.145 0.141 0.167 | 0.058 -0.096 -0.046 | 0.158 0.160 -0.269 | 0.151 0.153 -0.271 |
| O4 | -0.017 0.032 0.009 | -0.145 -0.141 -0.167 | -0.058 0.096 0.046 | -0.158 -0.160 0.269 | 0.151 0.153 -0.271 |
| O5 | 0.143 -0.147 0.163 | 0.033 0.015 0.009 | 0.030 -0.127 0.180 | 0.155 -0.151 -0.270 | -0.145 0.141 0.266 |
| O6 | -0.001 -0.001 0.105 | 0.000 0.001 -0.039 | -0.022 0.027 -0.012 | -0.009 -0.017 0.000 | 0.000 -0.001 0.011 |
| O7 | -0.015 0.031 -0.009 | -0.145 -0.144 0.158 | 0.024 0.016 -0.045 | 0.143 0.141 0.258 | -0.131 -0.130 -0.251 |
| O8 | 0.000 0.001 -0.050 | -0.002 -0.003 0.100 | 0.023 0.030 -0.032 | -0.009 0.016 0.000 | 0.001 -0.005 -0.011 |
| O9 | -0.143 0.147 -0.163 | -0.033 -0.015 -0.009 | -0.030 0.127 -0.180 | -0.155 0.151 0.270 | -0.145 0.141 0.266 |
| O10 | 0.001 0.001 -0.105 | 0.000 -0.001 0.039 | 0.022 -0.027 0.012 | 0.009 0.017 0.000 | 0.000 -0.001 0.011 |
| O11 | 0.015 -0.031 0.009 | 0.145 0.144 -0.158 | -0.024 -0.016 0.045 | -0.143 -0.141 -0.258 | -0.131 -0.130 -0.251 |
| O12 | 0.000 -0.001 0.050 | 0.002 0.003 -0.100 | -0.023 -0.030 0.032 | 0.009 -0.016 0.000 | 0.001 -0.005 -0.011 |
| O13 | -0.001 0.000 0.100 | -0.001 0.000 0.050 | 0.026 -0.021 -0.032 | 0.017 0.009 0.000 | 0.002 0.000 0.011 |
| O14 | 0.001 0.000 -0.100 | 0.001 0.000 -0.050 | -0.026 0.021 0.032 | -0.017 -0.009 0.000 | 0.002 0.000 0.011 |
| O15 | -0.001 -0.001 0.039 | -0.002 -0.003 0.105 | -0.029 -0.023 0.043 | 0.016 -0.009 0.000 | -0.005 0.001 -0.011 |
| O16 | 0.001 0.001 -0.039 | 0.002 0.003 -0.105 | 0.029 0.023 -0.043 | -0.016 0.009 0.000 | -0.005 0.001 -0.011 |
| Na1 | -0.114 0.102 -0.001 | 0.102 0.114 0.005 | -0.032 0.019 -0.002 | -0.001 -0.001 0.000 | -0.001 -0.002 0.000 |
| Na2 | 0.114 -0.102 0.001 | -0.102 -0.114 -0.005 | 0.032 -0.019 0.002 | 0.001 0.001 0.000 | -0.001 -0.002 0.000 |
| Sb1 | -0.002 0.001 0.002 | -0.003 -0.003 -0.041 | -0.060 0.059 0.072 | 0.090 0.090 -0.004 | -0.005 -0.006 0.180 |
| Sb2 | 0.002 -0.001 -0.002 | 0.003 0.003 0.041 | 0.060 -0.059 -0.072 | -0.090 -0.090 0.004 | -0.005 -0.006 0.180 |
| Sb3 | -0.001 0.001 -0.042 | -0.003 0.002 -0.002 | 0.055 0.057 -0.288 | 0.091 -0.091 -0.002 | 0.002 0.000 -0.181 |
| Sb4 | 0.001 -0.001 0.042 | 0.003 -0.002 0.002 | -0.055 -0.057 0.288 | -0.091 0.091 0.002 | 0.002 0.000 -0.181 |
| Cs1 | 0.182 0.091 0.000 | -0.164 0.101 0.003 | -0.030 -0.220 -0.036 | 0.000 0.000 0.000 | 0.000 0.000 0.000 |
| Cs2 | -0.182 -0.091 0.000 | 0.164 -0.101 -0.003 | 0.030 0.220 0.036 | 0.000 0.000 0.000 | 0.000 0.000 0.000 |
| Cs3 | 0.004 0.000 0.024 | 0.002 0.003 -0.454 | -0.090 0.097 -0.013 | 0.004 0.004 0.000 | 0.000 0.000 -0.006 |
| Cs4 | -0.004 0.000 -0.024 | -0.002 -0.003 0.454 | 0.090 -0.097 0.013 | -0.004 -0.004 0.000 | 0.000 0.000 -0.006 |
| Cs5 | 0.004 0.008 -0.453 | 0.008 -0.006 -0.025 | 0.102 0.108 0.060 | 0.004 -0.004 0.000 | 0.000 0.000 0.006 |
| Cs6 | -0.004 -0.008 0.453 | -0.008 0.006 0.025 | -0.102 -0.108 -0.060 | -0.004 0.004 0.000 | 0.000 0.000 0.006 |
| Cs7 | -0.101 -0.163 -0.002 | 0.092 -0.182 0.001 | 0.367 0.019 0.034 | 0.000 0.000 0.000 | 0.000 0.000 0.000 |
| Cs8 | 0.121 -0.109 0.001 | -0.109 -0.121 -0.005 | -0.181 0.109 0.006 | 0.000 0.000 0.000 | 0.000 0.000 0.000 |
| Cs9 | 0.101 0.163 0.002 | -0.092 0.182 -0.001 | -0.367 -0.019 -0.034 | 0.000 0.000 0.000 | 0.000 0.000 0.000 |
| Cs10 | -0.121 0.109 -0.001 | 0.109 0.121 0.005 | 0.181 -0.109 -0.006 | 0.000 0.000 0.000 | 0.000 0.000 0.000 |

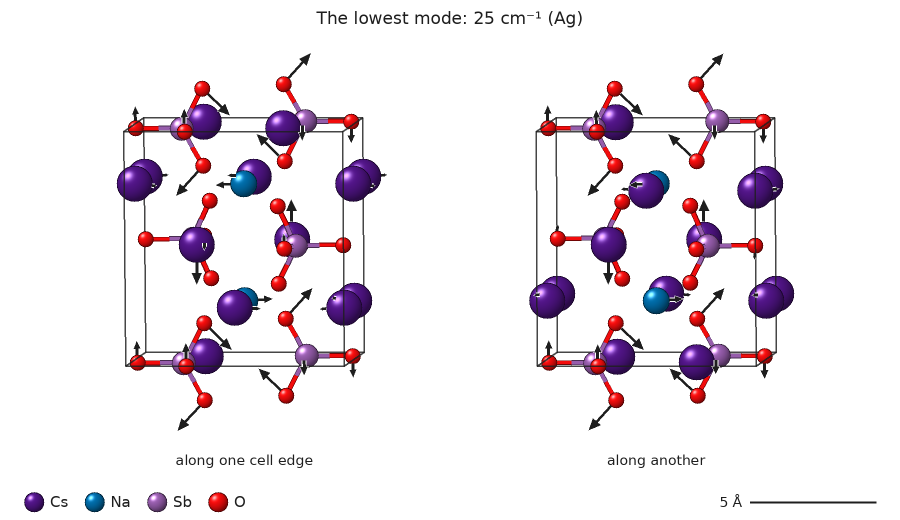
The lowest mode of polymorph F1 of Cs5NaSb2O8, at 25 cm⁻¹ (Ag). Its kinetic energy and motion: Cs 62%, O 33%. The arrows give the atoms' displacements, much enlarged and seen along two edges of the cell. Those under 15% of the largest are left out.

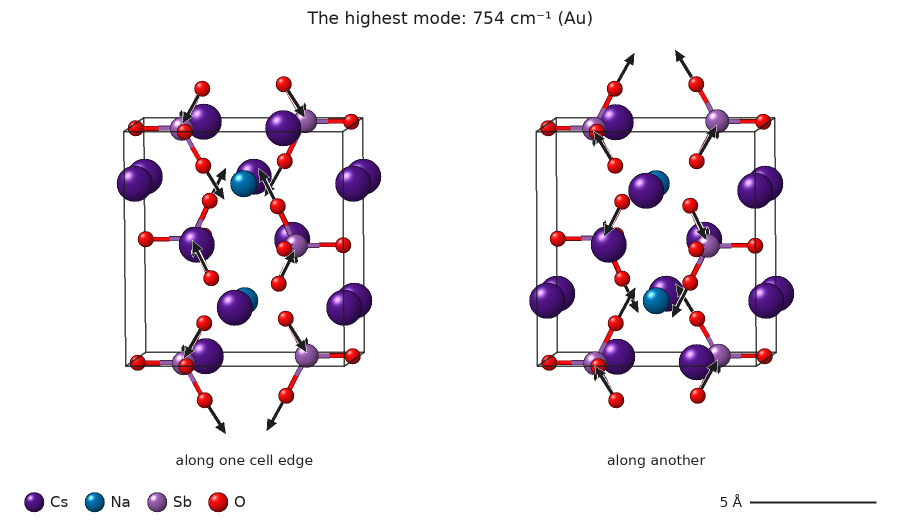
The highest mode of polymorph F1 of Cs5NaSb2O8, at 754 cm⁻¹ (Au). Its kinetic energy and motion: O 87%; stretches Sb–O out of phase. The arrows give the atoms' displacements, much enlarged and seen along two edges of the cell. Those under 15% of the largest are left out.

### Convergence and error bars

To test the settings, a mode was frozen in, by 0.03 Å for the atom that moves most, in both senses. The table has its normal coordinate Q in Å √amu, and the returned forces projected on it, in eV/(Å √amu). The frequency is 521.47 times the root of (F₋ − F₊)/2Q.

| Mode | k-mesh | Cutoff (eV) | Q | F₊ | F₋ | cm⁻¹ |
| --- | --- | --- | --- | --- | --- | --- |
| 67 cm⁻¹ (Au) | 3×3×3 | 500 | 0.86269 | -0.014423 | 0.014423 | 67.43 |
| 67 cm⁻¹ (Au) | 4×4×4 | 500 | 0.86269 | -0.014423 | 0.014423 | 67.43 |
| 67 cm⁻¹ (Au) | 3×3×3 | 650 | 0.86269 | -0.014451 | 0.014451 | 67.49 |
| 754 cm⁻¹ (Au) | 3×3×3 | 500 | 0.34739 | -0.728300 | 0.728300 | 755.05 |
| 754 cm⁻¹ (Au) | 4×4×4 | 500 | 0.34739 | -0.728299 | 0.728299 | 755.05 |
| 754 cm⁻¹ (Au) | 3×3×3 | 650 | 0.34739 | -0.727907 | 0.727908 | 754.85 |

So the mode at 67 cm⁻¹ (Au) moves by 0.00 for the finer mesh, 0.07 for the higher cutoff, 0.18 for freezing the mode in place of single atoms and 0.09 for the noise in the force constants, which add in quadrature to ±0.3 cm⁻¹.

So the mode at 754 cm⁻¹ (Au) moves by 0.00 for the finer mesh, 0.20 for the higher cutoff, 1.50 for freezing the mode in place of single atoms and 0.06 for the noise in the force constants, which add in quadrature to ±1.6 cm⁻¹.

The error bars are numerical, and rounded up. They leave out the functional's own error, which is usually the larger, and all effects of temperature.

### Against the learned potential

The search for structures calculated the same modes in its learned interatomic potential, which is neither PET-MAD nor PET-OMat, and returned the frequencies in the last column.

| Place | DFT (cm⁻¹) | Potential (cm⁻¹) |
| --- | --- | --- |
| 1 | 25 | 18 |
| 2 | 25 | 18 |
| 3 | 44 | 42 |
| 4 | 44 | 42 |
| 5 | 45 | 43 |
| 6 | 47 | 44 |
| 7 | 48 | 45 |
| 8 | 48 | 47 |
| 9 | 49 | 47 |
| 10 | 49 | 48 |
| 11 | 51 | 48 |
| 12 | 53 | 50 |
| 13 | 53 | 52 |
| 14 | 57 | 53 |
| 15 | 58 | 58 |
| 16 | 58 | 58 |
| 17 | 61 | 61 |
| 18 | 61 | 61 |
| 19 | 61 | 61 |
| 20 | 62 | 62 |
| 21 | 66 | 65 |
| 22 | 67 | 68 |
| 23 | 68 | 68 |
| 24 | 68 | 68 |
| 25 | 73 | 70 |
| 26 | 73 | 70 |
| 27 | 74 | 75 |
| 28 | 77 | 75 |
| 29 | 77 | 77 |
| 30 | 81 | 78 |
| 31 | 81 | 78 |
| 32 | 84 | 81 |
| 33 | 88 | 87 |
| 34 | 92 | 91 |
| 35 | 92 | 92 |
| 36 | 94 | 93 |
| 37 | 94 | 93 |
| 38 | 96 | 94 |
| 39 | 96 | 95 |
| 40 | 96 | 95 |
| 41 | 100 | 99 |
| 42 | 110 | 109 |
| 43 | 110 | 109 |
| 44 | 113 | 113 |
| 45 | 118 | 117 |
| 46 | 118 | 119 |
| 47 | 120 | 121 |
| 48 | 120 | 121 |
| 49 | 124 | 122 |
| 50 | 126 | 127 |
| 51 | 144 | 142 |
| 52 | 187 | 183 |
| 53 | 204 | 199 |
| 54 | 210 | 214 |
| 55 | 210 | 214 |
| 56 | 222 | 226 |
| 57 | 227 | 226 |
| 58 | 227 | 229 |
| 59 | 230 | 238 |
| 60 | 230 | 238 |
| 61 | 258 | 266 |
| 62 | 258 | 266 |
| 63 | 259 | 267 |
| 64 | 259 | 272 |
| 65 | 264 | 273 |
| 66 | 270 | 279 |
| 67 | 270 | 280 |
| 68 | 272 | 280 |
| 69 | 280 | 287 |
| 70 | 281 | 287 |
| 71 | 282 | 293 |
| 72 | 289 | 302 |
| 73 | 300 | 310 |
| 74 | 304 | 310 |
| 75 | 304 | 313 |
| 76 | 312 | 325 |
| 77 | 330 | 342 |
| 78 | 708 | 719 |
| 79 | 715 | 726 |
| 80 | 715 | 726 |
| 81 | 718 | 730 |
| 82 | 719 | 733 |
| 83 | 722 | 733 |
| 84 | 722 | 733 |
| 85 | 722 | 733 |
| 86 | 727 | 735 |
| 87 | 729 | 742 |
| 88 | 729 | 742 |
| 89 | 739 | 747 |
| 90 | 741 | 750 |
| 91 | 742 | 750 |
| 92 | 751 | 761 |
| 93 | 754 | 766 |

Paired in order of frequency, the learned potential's 93 optical modes differ from DFT's by 6 cm⁻¹ in root mean square, and by 13 at most. Above 100 cm⁻¹ the potential is 1.7% higher at the median. Its lowest is 18 cm⁻¹ and its highest 766. Each method is on its own relaxed cell.

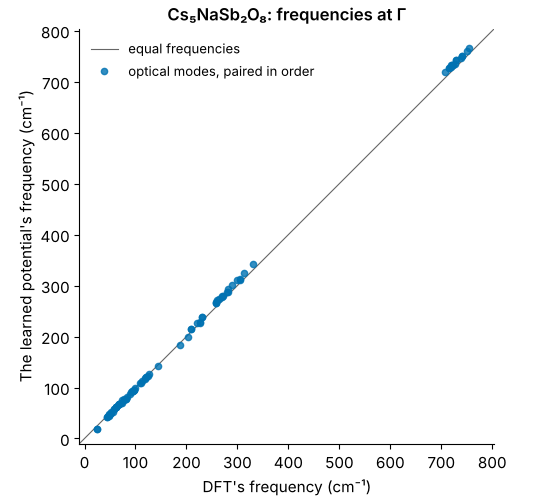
The optical frequencies at Γ of polymorph F1 of Cs5NaSb2O8, in the learned potential against DFT, paired in order of frequency and not by symmetry. An imaginary frequency is drawn as negative.


```
Our DFT code, r²SCAN+rVV10, a relaxation of the cell and the atoms: 32 atoms (P-1 at rest), 3×3×3 k-points, 500 eV, 32 s on one NVIDIA GB200 GPU
Our DFT code, r²SCAN+rVV10, the forces and stress at rest: 32 atoms (P-1 at rest), 3×3×3 k-points, 500 eV, 3 s on one NVIDIA GB200 GPU
Our DFT code, r²SCAN+rVV10, the forces of a displaced cell: 32 atoms (P-1 at rest), 3×3×3 k-points, 500 eV, 3 s (median of 96 runs) on one NVIDIA GB200 GPU
Our DFT code, r²SCAN+rVV10, the forces of a frozen mode: 32 atoms (P-1 at rest), 3×3×3 k-points, 500 eV, 3 s (median of 4 runs) on one NVIDIA GB200 GPU
Our DFT code, r²SCAN+rVV10, the forces of a frozen mode: 32 atoms (P-1 at rest), 4×4×4 k-points, 500 eV, 5 s (median of 4 runs) on one NVIDIA GB200 GPU
Our DFT code, r²SCAN+rVV10, the forces of a frozen mode: 32 atoms (P-1 at rest), 3×3×3 k-points, 650 eV, 4 s (median of 4 runs) on one NVIDIA GB200 GPU
```

### Limits

Only Γ was calculated, so these modes say nothing of distortions that enlarge the cell. They are harmonic, at 0 K.

## Optical properties of Cs5NaSb2O8 in polymorph F1

Values are for ordering F1-1 (P-1) alone. It stands for 100% of this polymorph's weight at 300 K, which includes any orderings that have no DFT of their own.

#### Set-up

The cell has 32 atoms, and these vectors in Å, which fix the axes x, y and z and all fractional coordinates: a₁ = (8.7519, -0.0006, -0.0005); a₂ = (-0.0111, 8.7690, 0.0073); a₃ = (-0.0202, -0.1954, 9.3180). The ground state is that of r²SCAN+rVV10 in VASP, at 600 eV on a 3×3×3 mesh, with 260 valence electrons.

```
       N       E                     dE             d eps       ncg     rms          rms(c)
DAV:   1    -0.519911534400E+03   -0.51991E+03   -0.11547E+01  7845   0.300E+01    0.791E+00
DAV:   2    -0.519292256524E+03    0.61928E+00   -0.28501E+00  8610   0.246E+01    0.370E+00
DAV:   3    -0.519295518084E+03   -0.32616E-02   -0.47419E-01  8760   0.316E+00    0.229E+00
DAV:   4    -0.519290957120E+03    0.45610E-02   -0.45886E-02  8820   0.217E+00    0.156E+00
DAV:   5    -0.519289922703E+03    0.10344E-02   -0.76448E-03  7875   0.664E-01    0.276E-01
DAV:   6    -0.519290070589E+03   -0.14789E-03   -0.17308E-03  8940   0.290E-01    0.817E-02
DAV:   7    -0.519290108832E+03   -0.38243E-04   -0.13148E-04  7200   0.751E-02    0.234E-02
DAV:   8    -0.519290106390E+03    0.24414E-05   -0.12059E-05  4095   0.531E-02
   1 F= -.51929011E+03 E0= -.51929011E+03  d E =-.921629E-20
```

Its density was then held while many empty bands were found on other meshes. ε₂ is the sum of the squared dipoles of all the vertical transitions at each energy, integrated by tetrahedra, and ε₁ follows from it by the Kramers–Kronig relation. This treats electrons and holes as independent, so it has no excitons, no local fields and no transitions that need a phonon. These are the optical run's main settings.

```
ENCUT = 600
NBANDS = 336
ISMEAR = -5
SIGMA = 0.03
METAGGA = R2SCAN
LUSE_VDW = True
BPARAM = 11.95
CPARAM = 0.0093
ICHARG = 11
LOPTICS = True
OMEGAMAX = 120
NEDOS = 12001
CSHIFT = 1e-06
```

#### Convergence

On the 2×2×2 mesh VASP's real part begins with the static tensor:

```
  frequency dependent      REAL DIELECTRIC FUNCTION (independent particle, no local field effects) density-density
     E(ev)        X           Y           Z          XY          YZ          ZX
    0.000000    3.092856    3.093449    3.100796   -0.000256   -0.006067   -0.001155
```

On the 3×3×3 mesh VASP's real part begins with the static tensor:

```
  frequency dependent      REAL DIELECTRIC FUNCTION (independent particle, no local field effects) density-density
     E(ev)        X           Y           Z          XY          YZ          ZX
    0.000000    3.107862    3.106709    3.114272   -0.000427   -0.006094   -0.001068
```

| Mesh | Distinct points | Bands | Complete to (eV) | Least direct gap (eV) | ε₁(0) along x | Along y | Along z | Mean |
| --- | --- | --- | --- | --- | --- | --- | --- | --- |
| 2×2×2 | 8 | 340 | 21.57 | 3.539 | 3.093 | 3.093 | 3.101 | 3.096 |
| 3×3×3 | 14 | 360 | 22.69 | 3.539 | 3.108 | 3.107 | 3.114 | 3.110 |

A run is complete up to its top band's lowest level, measured from the valence top. VASP rounds the number of bands up to suit its processors, so two meshes can have unlike numbers. The finer mesh is the one used from here on. As a check, the static limit was also summed directly from the dipoles at the mesh's points, as ε = 1 + (8π e²/V) Σ w r²/ΔE, where r² is the squared dipole as a mean over x, y and z, with e² = 14.400 eV Å, V = 715.13 Å³ and w each point's weight with its spins. That gives 3.107, against 3.110 from VASP. Up to 19 eV, where both runs are complete, this sum is 3.008 on the coarser mesh and 2.997 on the finer. The table shows how this sum and the oscillator strengths build up with the transitions' energy.

| Up to (eV) | ε₁(0) so far | Electrons' worth of strength |
| --- | --- | --- |
| 4 | 1.011 | 0.09 |
| 5 | 1.185 | 2.08 |
| 6 | 1.378 | 4.85 |
| 7 | 1.490 | 7.36 |
| 8 | 1.714 | 13.86 |
| 9 | 1.844 | 18.71 |
| 10 | 1.993 | 25.77 |
| 11 | 2.138 | 34.06 |
| 12 | 2.270 | 43.12 |
| 14 | 2.584 | 70.81 |
| 16 | 2.812 | 97.21 |
| 18 | 2.959 | 119.03 |
| 20 | 3.021 | 130.35 |
| 22 | 3.060 | 139.39 |
| 24 | 3.081 | 145.08 |
| 26 | 3.091 | 148.13 |
| 28 | 3.095 | 149.75 |
| 30 | 3.098 | 150.83 |
| all | 3.107 | 159.15 |

A complete set of bands would give about the cell's 260 electrons, so 101 are missing, all in transitions above 22.69 eV. One electron's strength at the energy ΔE adds (4π e² ħ²/mV)/ΔE² = 1.93 eV²/ΔE² to the static permittivity. So the permittivity here is too low, by at most 101 × 1.93/22.69² = 0.38, and by less as far as those transitions lie higher.

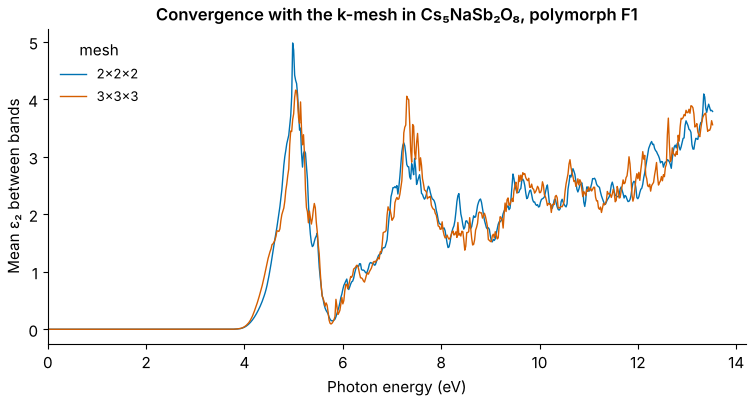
The mean ε₂ of transitions between bands on each k-mesh, as calculated, with no shift and no further smoothing.

#### The gap

The band edges were sought on the finer mesh and in a further run at the held density, at Γ and at the band edges' own points. These are VASP's levels in eV round the gap, where the edges and the least direct gap lie.

```
 k-point     1 :       0.0000    0.0000    0.0000
  band No.  band energies     occupation
    129       1.3053      2.00000
    130       1.4469      2.00000
    131       4.9855      0.00000
    132       5.9664      0.00000
```

So r²SCAN+rVV10 has the valence top at Γ and the conduction bottom at Γ, and its gap is 4.9855 − 1.4469 = 3.539 eV. The least direct gap is 3.539 eV, at Γ.

A semilocal functional tends to make gaps too narrow, so the levels were calculated again in the hybrid HSE06. A gap needs fewer k-points than a spectrum does. It was run at 500 eV on a 2×2×2 mesh, with the band edges' own points added at no weight where the mesh lacks them. r²SCAN was run first with the same settings and no rVV10, to give the starting orbitals and a gap to compare with.

```
 k-point     1 :       0.0000    0.0000    0.0000
  band No.  band energies     occupation
    129       1.3288      2.00000
    130       1.4686      2.00000
    131       5.0632      0.00000
    132       6.0103      0.00000
```

Its gap is 5.0632 − 1.4686 = 3.595 eV, and its least direct gap among these few points 3.595 eV. The hybrid then took these settings and cycles.

```
ENCUT = 500
NBANDS = 150
GGA = PE
LHFCALC = True
HFSCREEN = 0.20787
PRECFOCK = Fast
```

```
       N       E                     dE             d eps       ncg     rms          rms(c)
DAV:   1    -0.211879449696E+03   -0.21188E+03   -0.44728E+00  3570   0.153E+01    0.255E+01
DAV:   2    -0.211955647901E+03   -0.76198E-01   -0.57385E-01  4680   0.412E+00    0.333E+01
DAV:   3    -0.211958119575E+03   -0.24717E-02   -0.25313E-02  4125   0.956E-01    0.266E+01
DAV:   4    -0.211957439177E+03    0.68040E-03   -0.43079E-03  2655   0.346E-01    0.207E+01
DAV:   5    -0.211956815694E+03    0.62348E-03   -0.67505E-04  1860   0.357E-01    0.157E+01
DAV:   6    -0.211956501012E+03    0.31468E-03   -0.56411E-04  1890   0.368E-01    0.118E+01
DAV:   7    -0.211956389182E+03    0.11183E-03   -0.67619E-04  1890   0.433E-01
   1 F= -.21195639E+03 E0= -.21195639E+03  d E =-.103038E-15
```

These are its levels at every point that was run.

```
 k-point     1 :       0.0000    0.0000    0.0000
  band No.  band energies     occupation
    129       0.5230      2.00000
    130       0.6621      2.00000
    131       5.3000      0.00000
    132       6.4069      0.00000
 k-point     2 :       0.5000    0.0000    0.0000
  band No.  band energies     occupation
    129       0.5479      2.00000
    130       0.5852      2.00000
    131       6.0297      0.00000
    132       6.1335      0.00000
 k-point     3 :       0.0000    0.5000    0.0000
  band No.  band energies     occupation
    129       0.5536      2.00000
    130       0.5805      2.00000
    131       6.0284      0.00000
    132       6.1403      0.00000
 k-point     4 :       0.5000    0.5000    0.0000
  band No.  band energies     occupation
    129       0.4864      2.00000
    130       0.5928      2.00000
    131       6.4311      0.00000
    132       6.5753      0.00000
 k-point     5 :       0.0000    0.0000    0.5000
  band No.  band energies     occupation
    129       0.5245      2.00000
    130       0.5267      2.00000
    131       6.0161      0.00000
    132       6.0183      0.00000
 k-point     6 :       0.5000    0.0000    0.5000
  band No.  band energies     occupation
    129       0.5297      2.00000
    130       0.5320      2.00000
    131       6.4287      0.00000
    132       6.4318      0.00000
 k-point     7 :       0.0000    0.5000    0.5000
  band No.  band energies     occupation
    129       0.5393      2.00000
    130       0.5413      2.00000
    131       6.4281      0.00000
    132       6.4316      0.00000
 k-point     8 :       0.5000    0.5000    0.5000
  band No.  band energies     occupation
    129       0.5997      2.00000
    130       0.6009      2.00000
    131       6.6858      0.00000
    132       6.6883      0.00000
```

The valence top lies at Γ and the conduction bottom at Γ, so the gap is 5.3000 − 0.6621 = 4.638 eV. Among these points the least direct gap is 4.638 eV, at Γ. At the same settings the hybrid thus changes the gap by +1.043 eV. Those settings, with no rVV10, a lower cutoff and fewer points, take the gap from r²SCAN+rVV10's 3.539 to 3.595 eV, which no error bar here covers. Against the gap of the spectrum's own bands, HSE06's lies 4.6379 − 3.5386 = 1.0993 eV higher. Moving all their empty levels up by that puts their least direct gap at 3.539 + 1.099 = 4.64 eV.

For an error bar both were run again on a 1×1×1 mesh. First r²SCAN, then HSE06:

```
 k-point     1 :       0.0000    0.0000    0.0000
  band No.  band energies     occupation
    129       1.3703      2.00000
    130       1.4934      2.00000
    131       5.0818      0.00000
    132       6.0367      0.00000
```

```
 k-point     1 :       0.0000    0.0000    0.0000
  band No.  band energies     occupation
    129       0.5444      2.00000
    130       0.6721      2.00000
    131       5.3428      0.00000
    132       6.4484      0.00000
```

Here the gaps are 5.0818 − 1.4934 = 3.588 eV and 5.3428 − 0.6721 = 4.671 eV, so the hybrid's change is +1.082 eV. HSE06's gaps on the two meshes differ by |4.6379 − 4.6707| = 0.0328 eV.

Heavy atoms' orbitals make up part of the band edges, so r²SCAN was also run with spinors and spin–orbit coupling, self-consistently on a 2×2×2 mesh with the band edges' own points added. Without the coupling it gave edges that are already printed above. These are the edges with it, where each level holds one electron.

```
 k-point     1 :       0.0000    0.0000    0.0000
  band No.  band energies     occupation
    257       1.3387      1.00000
    258       1.3387      1.00000
    259       1.4730      1.00000
    260       1.4730      1.00000
    261       5.0629      0.00000
    262       5.0629      0.00000
    263       6.0100      0.00000
    264       6.0100      0.00000
```

The gap goes from 5.0632 − 1.4686 = 3.595 eV to 5.0629 − 1.4730 = 3.590 eV, a change of -0.005 eV. Added to HSE06's gap, that gives 4.63 eV. The spectrum below leaves the coupling out.

#### Which transitions are allowed

A transition's oscillator strength along an axis is f = ΔE |r|² / (ħ²/2m), with r the dipole between its two states, read from VASP's file WAVEDER. It is added up over degenerate levels, for one spin. ħ²/2m is 3.810 eV Å². Here and below, physical constants are CODATA's. V1 is the highest filled band and C1 the lowest empty one. Here a transition counts as allowed if f reaches 0.05 along some axis, as forbidden if it stays under 0.001, and as weak in between. These are the lowest at the points of the further run, among those from at most the 11 highest filled bands to at most the 7 lowest empty ones, with r²SCAN+rVV10's own energies.

At Γ:

| ΔE (eV) | From | To | r² along x, y, z (Å²) | f along x | f along y | f along z | Kind |
| --- | --- | --- | --- | --- | --- | --- | --- |
| 3.539 | V1 (O p 91%) | C1 (O p 33%, Cs s 27%, Sb s 16% and O s 13%) | 0.0000, 0.0000, 0.0000 | 0.0000 | 0.0000 | 0.0000 | forbidden |
| 3.680 | V2 (O p 91%) | C1 (O p 33%, Cs s 27%, Sb s 16% and O s 13%) | 0.0000, 0.0005, 0.0737 | 0.0000 | 0.0005 | 0.0712 | allowed |
| 3.684 | V3 (O p 95%) | C1 (O p 33%, Cs s 27%, Sb s 16% and O s 13%) | 0.0000, 0.0013, 0.0000 | 0.0000 | 0.0013 | 0.0000 | weak |
| 3.719 | V4 (O p 90%) | C1 (O p 33%, Cs s 27%, Sb s 16% and O s 13%) | 0.0000, 0.0000, 0.0000 | 0.0000 | 0.0000 | 0.0000 | forbidden |
| 3.722 | V5 (O p 90%) | C1 (O p 33%, Cs s 27%, Sb s 16% and O s 13%) | 0.0000, 0.0000, 0.0000 | 0.0000 | 0.0000 | 0.0000 | forbidden |
| 3.733 | V6 (O p 94%) | C1 (O p 33%, Cs s 27%, Sb s 16% and O s 13%) | 0.0012, 0.0000, 0.0001 | 0.0012 | 0.0000 | 0.0001 | weak |
| 3.737 | V7 (O p 94%) | C1 (O p 33%, Cs s 27%, Sb s 16% and O s 13%) | 0.0000, 0.0071, 0.0058 | 0.0000 | 0.0070 | 0.0056 | weak |
| 3.763 | V8 (O p 93%) | C1 (O p 33%, Cs s 27%, Sb s 16% and O s 13%) | 0.0000, 0.0000, 0.0000 | 0.0000 | 0.0000 | 0.0000 | forbidden |
| 3.783 | V9 (O p 93%) | C1 (O p 33%, Cs s 27%, Sb s 16% and O s 13%) | 0.0000, 0.0000, 0.0000 | 0.0000 | 0.0000 | 0.0000 | forbidden |
| 3.830 | V10 (O p 88%) | C1 (O p 33%, Cs s 27%, Sb s 16% and O s 13%) | 0.0000, 0.0000, 0.0000 | 0.0000 | 0.0000 | 0.0000 | forbidden |
| 3.861 | V11 (O p 92%) | C1 (O p 33%, Cs s 27%, Sb s 16% and O s 13%) | 0.3151, 0.0020, 0.0001 | 0.3193 | 0.0020 | 0.0001 | allowed |
| 4.519 | V1 (O p 91%) | C2 (O p 48% and Sb s 21%) | 0.0000, 0.0159, 0.0000 | 0.0000 | 0.0189 | 0.0001 | weak |

The lowest transition, at Γ, goes from O p 91% to O p 33%, Cs s 27%, Sb s 16% and O s 13%. It is forbidden. The lowest allowed one at the points listed lies 0.141 eV higher, at Γ.

#### The spectrum

These are rows of VASP's imaginary part, every 0.1 eV and then every 0.5, on the 3×3×3 mesh, from just under the gap, before any shift.

```
  frequency dependent IMAGINARY DIELECTRIC FUNCTION (independent particle, no local field effects) density-density
     E(ev)      X         Y         Z        XY        YZ        ZX
    3.300000    0.000000    0.000000    0.000000    0.000000    0.000000    0.000000
    3.400000    0.000000    0.000000    0.000000    0.000000    0.000000    0.000000
    3.500000    0.000000    0.000000    0.000000    0.000000    0.000000    0.000000
    3.600000    0.000017    0.000013    0.000001   -0.000004    0.000002   -0.000000
    3.700000    0.000143    0.000102    0.000067   -0.000028    0.000019    0.000004
    3.800000    0.002342    0.001917    0.003132   -0.000111    0.000402    0.000326
    3.900000    0.011444    0.010216    0.012468   -0.000276    0.001358    0.001294
    4.000000    0.050175    0.048410    0.034280   -0.001098    0.002490    0.003207
    4.100000    0.145593    0.146690    0.097154   -0.001551    0.003603    0.006427
    4.200000    0.353109    0.345086    0.238859   -0.003127    0.002533    0.005480
    4.300000    0.636453    0.629707    0.455242   -0.005014   -0.009182    0.002504
    4.400000    0.945387    0.954225    0.832572   -0.013495   -0.025421   -0.002413
    4.500000    1.303006    1.310644    1.279390   -0.005435   -0.056382   -0.018534
    4.600000    1.444628    1.468881    1.635935    0.020585   -0.050040   -0.024106
    4.700000    1.555247    1.631797    1.919603    0.033273   -0.100373   -0.052047
    4.800000    1.910250    1.986478    2.277022   -0.018733   -0.124844   -0.026566
    4.900000    2.610385    2.590710    3.146729    0.006456   -0.083864   -0.006280
    5.000000    3.482906    3.254760    4.500019    0.015208    0.157878    0.011620
    5.100000    3.471309    3.468047    4.022931   -0.116335    0.184252    0.086839
    5.200000    3.983940    3.529580    3.399638    0.043482   -0.116129    0.009092
    5.300000    1.783512    1.680342    1.848208   -0.056044    0.107306   -0.012069
    5.400000    1.978664    2.010557    2.173258    0.039778   -0.175380   -0.002555
    5.500000    1.462986    1.487811    1.323009   -0.024499   -0.237260   -0.025165
    5.600000    0.661135    0.767025    0.252941    0.034851   -0.055412   -0.008972
    5.700000    0.446840    0.324595    0.089581    0.019239   -0.039037   -0.018781
    5.800000    0.207251    0.167143    0.017514    0.005456   -0.002535   -0.001965
    5.900000    0.376810    0.348772    0.065019   -0.001507    0.031380    0.005567
    6.000000    0.563837    0.519255    0.155563   -0.005621    0.035385    0.004630
    6.100000    0.909726    0.886511    0.172789    0.000626   -0.034111   -0.008616
    6.200000    1.144093    1.214071    0.428449   -0.016718   -0.079997   -0.010991
    6.300000    1.199957    1.266202    0.840056    0.013487   -0.046539   -0.032965
    6.400000    0.954112    0.898757    0.814355    0.016364   -0.014190    0.019765
    6.500000    0.957631    1.024008    0.992002   -0.004322   -0.087144    0.001426
    6.600000    1.164894    1.020715    1.212887   -0.025963   -0.103111   -0.007275
    6.700000    1.388793    1.366527    0.866720    0.050246   -0.017839    0.014048
    6.800000    1.336130    1.536926    1.499956    0.033589   -0.086719   -0.022383
    6.900000    2.023518    1.764577    2.220974   -0.032253   -0.023514   -0.030004
    7.000000    1.833770    1.968991    1.788616    0.019756   -0.052526   -0.012384
    7.100000    2.233661    2.482814    2.319749   -0.071597   -0.134921    0.015254
    7.200000    2.444862    2.737055    2.493351   -0.008443   -0.306626   -0.057383
    7.300000    4.543101    4.259306    3.609533   -0.056621   -0.096169   -0.027880
    7.400000    2.472577    2.675401    3.065537    0.084125   -0.088488    0.022706
    7.500000    2.927668    2.954362    4.067086    0.066686   -0.014779   -0.010000
    7.600000    2.881640    2.726796    2.982267    0.038404   -0.229769   -0.043349
    7.700000    2.202666    2.091913    2.869378    0.068105   -0.095639   -0.035340
    7.800000    1.998134    2.017108    2.449278    0.009983   -0.039954    0.028813
    7.900000    1.874418    1.904852    2.266530   -0.041139   -0.023869    0.008208
    8.000000    1.677640    1.564042    1.903989   -0.011194   -0.059061   -0.023748
    8.100000    1.628437    1.338144    1.773503    0.038631   -0.028276    0.007689
    8.200000    1.388012    1.330556    2.144481    0.003777    0.159807   -0.001301
    8.300000    1.847105    1.869826    1.639185    0.067334    0.177775   -0.000229
    8.400000    1.660015    1.795935    1.404274    0.025021    0.157884    0.013626
    8.500000    1.457275    1.392108    1.385167    0.005508    0.113910    0.019604
    8.600000    1.618813    1.755655    1.627198   -0.058146    0.101839    0.031286
    8.700000    1.852181    1.699147    1.652998   -0.017933    0.199016    0.046191
    8.800000    1.922360    1.952311    2.145814   -0.002865    0.094604    0.021277
    8.900000    1.752397    1.956623    2.150988   -0.022867    0.189274    0.034797
    9.000000    1.355364    1.420286    1.823217   -0.002863    0.017006    0.013654
    9.100000    1.633855    1.738542    1.890787   -0.019516   -0.012059   -0.002622
    9.200000    1.956309    1.956340    1.460942    0.063831    0.055955   -0.012432
    9.300000    1.947256    2.645141    2.122538   -0.111310    0.124396    0.041044
    9.400000    2.050322    2.245816    2.152129   -0.050751    0.149415    0.034213
    9.500000    2.307579    2.662816    2.365470    0.029560    0.068119    0.000247
    9.600000    2.628135    2.668650    2.140349   -0.018076    0.019049    0.034283
    9.700000    3.019415    2.701857    2.271640   -0.044148   -0.158557   -0.014308
    9.800000    2.640789    2.485894    2.274072   -0.021400    0.030875   -0.022743
    9.900000    2.476375    2.572193    1.995179    0.052847    0.072507    0.001308
   10.000000    2.514407    2.301805    2.301425   -0.010023    0.027153   -0.035847
   10.100000    2.142183    2.324862    2.361388    0.006897    0.007685   -0.024292
   10.200000    1.875972    2.494868    2.386337    0.049629   -0.106923    0.069032
   10.300000    2.141346    1.884813    2.500775   -0.031168    0.030990   -0.048519
   10.400000    2.088080    2.089185    2.087324   -0.020214   -0.045216   -0.032846
   10.500000    2.297739    2.239972    2.066351    0.016208   -0.009523   -0.001962
   10.600000    2.955237    3.243278    2.498377   -0.032729   -0.021069   -0.026867
   10.700000    2.485803    2.550204    2.496322    0.030760   -0.050281    0.000383
   10.800000    2.446964    2.330819    2.667070   -0.020027   -0.007372   -0.004311
   10.900000    2.320517    2.433173    2.548606   -0.013421    0.114334   -0.021020
   11.000000    2.595653    2.534274    2.550726    0.048332    0.094370    0.053991
   11.100000    2.206152    2.241362    2.824192    0.032226   -0.005900   -0.015046
   11.200000    1.834487    2.208911    2.272161   -0.036941   -0.043435   -0.000889
   11.300000    1.962452    2.088066    2.515324   -0.006986   -0.138301    0.011678
   11.400000    2.035068    2.253185    2.684487   -0.012557   -0.272263   -0.051159
   11.500000    2.476782    2.313981    2.626887    0.060507    0.017515    0.023801
   11.600000    2.335260    2.208446    2.759538    0.013475    0.087420   -0.015456
   11.700000    2.426258    2.407737    2.994850   -0.046677    0.033425    0.030331
   11.800000    2.721277    2.615526    3.128539    0.039854    0.108073    0.005636
   11.900000    2.334797    2.285828    1.968148   -0.025126    0.046086   -0.014082
   12.000000    2.757133    2.640599    2.193389   -0.021308    0.023237   -0.000540
   12.100000    3.075137    3.074049    3.410542    0.015713    0.125223    0.052531
   12.200000    2.439861    2.692484    2.380012   -0.007532    0.020623   -0.028861
   12.300000    2.349781    2.760071    2.410119   -0.008738   -0.105233   -0.004519
   12.400000    2.695307    2.500293    2.379426   -0.023565   -0.167981   -0.032287
   12.500000    2.958340    2.763344    1.928168   -0.061652   -0.019993    0.007589
   12.600000    4.072978    3.902120    2.065345   -0.058241   -0.267918    0.005414
   12.700000    2.747061    3.699358    3.167336    0.088640    0.148247   -0.014206
   12.800000    3.235923    2.982076    2.672790   -0.026487   -0.095284    0.067762
   12.900000    3.930887    3.860416    2.961306    0.060818   -0.068013   -0.032595
   13.000000    4.163385    4.164806    2.886897   -0.031113   -0.128266   -0.023434
   13.100000    4.067852    4.205742    3.509189    0.085442   -0.369997   -0.002831
   13.200000    3.840950    4.284735    2.817428    0.097997    0.007308   -0.062300
   13.300000    4.075762    3.828707    2.935955   -0.061479   -0.091290   -0.008989
   13.400000    3.841393    3.777559    2.975346    0.064024   -0.077817   -0.024100
   13.500000    3.984521    3.997949    2.975079   -0.048214    0.103768    0.030556
   14.000000    2.827329    2.892703    3.678413    0.041808    0.087008   -0.015099
   14.500000    2.620431    2.565993    2.595723   -0.033775    0.136731   -0.022233
   15.000000    2.869758    2.623569    2.802645   -0.026146    0.100279    0.016836
   15.500000    2.479413    2.625931    2.864169    0.044700    0.032078    0.000161
   16.000000    2.246740    2.116536    2.433596   -0.038697    0.058657    0.020425
   16.500000    2.335897    2.582231    2.420800    0.045103    0.156284    0.033629
   17.000000    1.843294    1.716556    2.076889   -0.003593   -0.037701    0.007361
   17.500000    1.560314    1.407667    1.817781   -0.011335    0.185448    0.022306
   18.000000    1.029507    1.225171    1.449671    0.017408    0.102886    0.016093
   18.500000    1.193656    1.271922    1.047784   -0.015876    0.012044    0.000143
   19.000000    0.868144    0.871802    0.871230   -0.008411    0.027953    0.000188
   19.500000    0.751277    0.747509    0.637521    0.011143   -0.006752    0.002459
   20.000000    0.670611    0.728721    0.578108   -0.011817    0.046815    0.013673
   20.500000    0.702760    0.724408    0.481190   -0.010582   -0.025230    0.000132
   21.000000    0.795375    0.743772    0.887517   -0.007182   -0.014260    0.006168
   21.500000    0.761626    0.687388    0.568433    0.002754   -0.082532   -0.001695
   22.000000    0.576910    0.593222    0.641947    0.006616   -0.031443    0.012367
   22.500000    0.492175    0.498413    0.507518    0.006183   -0.014368    0.009437
```

Every transition under 30 eV was moved up by the 1.099 eV that brings the gap to HSE06's, with its dipole kept, and ε₁ was found again. That takes the mean static permittivity from 3.11 to 2.88, with principal values from 2.88 to 2.89.

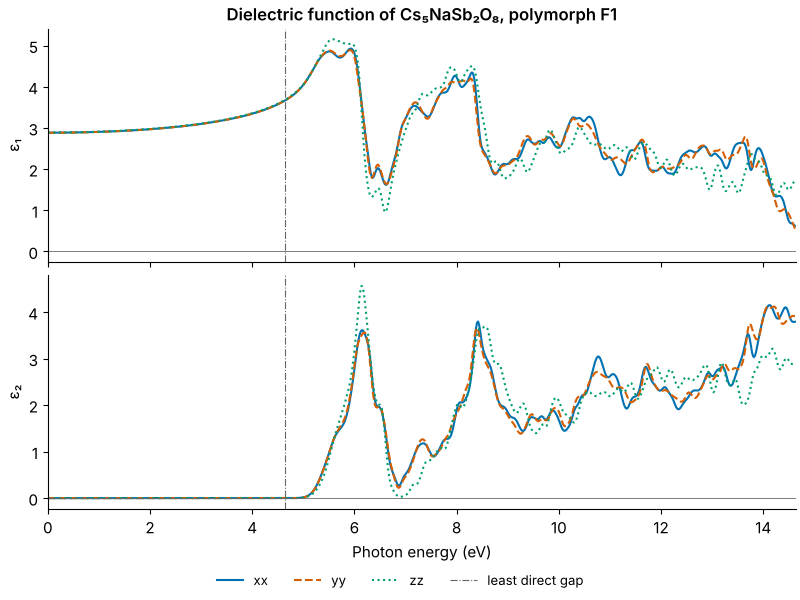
The real (top) and imaginary (bottom) diagonal parts of the dielectric tensor from independent transitions in r²SCAN+rVV10, moved up by 1.10 eV to HSE06's gap, smoothed by 0.05 eV.

The table gives the tensor that results, in the axes above, each value as a mean over 0.02 eV. The complex index is n + ik = √ε, the absorption coefficient is α = 4πk/λ, and the reflectance face on is |(√ε − 1)/(√ε + 1)|². In the table n, k and α are those of the mean of the tensor's diagonal, and R is the mean over its three principal polarisations.

| Energy (eV) | ε₁ xx | ε₁ yy | ε₁ zz | ε₁ xy | ε₁ xz | ε₁ yz | ε₂ xx | ε₂ yy | ε₂ zz | ε₂ xy | ε₂ xz | ε₂ yz | n | k | α (1/µm) | R (%) |
| --- | --- | --- | --- | --- | --- | --- | --- | --- | --- | --- | --- | --- | --- | --- | --- | --- |
| 0.0 | 2.88 | 2.88 | 2.89 | 0.00 | 0.00 | 0.00 | 0.00 | 0.00 | 0.00 | 0.00 | 0.00 | 0.00 | 1.698 | 0.000 | 0.00 | 6.7 |
| 0.5 | 2.89 | 2.89 | 2.89 | 0.00 | 0.00 | 0.00 | 0.00 | 0.00 | 0.00 | 0.00 | 0.00 | 0.00 | 1.700 | 0.000 | 0.00 | 6.7 |
| 1.0 | 2.90 | 2.90 | 2.91 | 0.00 | 0.00 | -0.01 | 0.00 | 0.00 | 0.00 | 0.00 | 0.00 | 0.00 | 1.704 | 0.000 | 0.00 | 6.8 |
| 1.5 | 2.93 | 2.93 | 2.94 | 0.00 | 0.00 | -0.01 | 0.00 | 0.00 | 0.00 | 0.00 | 0.00 | 0.00 | 1.712 | 0.000 | 0.00 | 6.9 |
| 2.0 | 2.97 | 2.97 | 2.97 | 0.00 | 0.00 | -0.01 | 0.00 | 0.00 | 0.00 | 0.00 | 0.00 | 0.00 | 1.723 | 0.000 | 0.00 | 7.1 |
| 2.5 | 3.02 | 3.02 | 3.03 | 0.00 | 0.00 | -0.01 | 0.00 | 0.00 | 0.00 | 0.00 | 0.00 | 0.00 | 1.739 | 0.000 | 0.00 | 7.3 |
| 3.0 | 3.10 | 3.10 | 3.10 | 0.00 | 0.00 | -0.01 | 0.00 | 0.00 | 0.00 | 0.00 | 0.00 | 0.00 | 1.760 | 0.000 | 0.00 | 7.6 |
| 3.5 | 3.20 | 3.20 | 3.21 | 0.00 | 0.00 | -0.01 | 0.00 | 0.00 | 0.00 | 0.00 | 0.00 | 0.00 | 1.789 | 0.000 | 0.00 | 8.0 |
| 3.7 | 3.25 | 3.25 | 3.26 | 0.00 | 0.00 | -0.01 | 0.00 | 0.00 | 0.00 | 0.00 | 0.00 | 0.00 | 1.804 | 0.000 | 0.00 | 8.2 |
| 3.8 | 3.28 | 3.28 | 3.29 | 0.00 | 0.00 | -0.01 | 0.00 | 0.00 | 0.00 | 0.00 | 0.00 | 0.00 | 1.812 | 0.000 | 0.00 | 8.3 |
| 3.9 | 3.31 | 3.31 | 3.32 | 0.00 | 0.00 | -0.01 | 0.00 | 0.00 | 0.00 | 0.00 | 0.00 | 0.00 | 1.820 | 0.000 | 0.00 | 8.5 |
| 4.0 | 3.34 | 3.34 | 3.36 | 0.00 | 0.00 | -0.01 | 0.00 | 0.00 | 0.00 | 0.00 | 0.00 | 0.00 | 1.830 | 0.000 | 0.00 | 8.6 |
| 4.1 | 3.38 | 3.38 | 3.39 | 0.00 | 0.00 | -0.01 | 0.00 | 0.00 | 0.00 | 0.00 | 0.00 | 0.00 | 1.840 | 0.000 | 0.00 | 8.7 |
| 4.2 | 3.42 | 3.42 | 3.43 | 0.00 | 0.00 | -0.01 | 0.00 | 0.00 | 0.00 | 0.00 | 0.00 | 0.00 | 1.851 | 0.000 | 0.00 | 8.9 |
| 4.3 | 3.47 | 3.47 | 3.48 | 0.00 | 0.00 | -0.01 | 0.00 | 0.00 | 0.00 | 0.00 | 0.00 | 0.00 | 1.863 | 0.000 | 0.00 | 9.1 |
| 4.4 | 3.52 | 3.52 | 3.53 | 0.00 | 0.00 | -0.01 | 0.00 | 0.00 | 0.00 | 0.00 | 0.00 | 0.00 | 1.876 | 0.000 | 0.00 | 9.3 |
| 4.5 | 3.57 | 3.57 | 3.59 | 0.00 | 0.00 | -0.01 | 0.00 | 0.00 | 0.00 | 0.00 | 0.00 | 0.00 | 1.891 | 0.000 | 0.00 | 9.5 |
| 4.6 | 3.64 | 3.63 | 3.65 | 0.00 | 0.00 | -0.01 | 0.00 | 0.00 | 0.00 | 0.00 | 0.00 | 0.00 | 1.908 | 0.000 | 0.00 | 9.7 |
| 4.7 | 3.71 | 3.71 | 3.72 | 0.00 | 0.00 | -0.01 | 0.00 | 0.00 | 0.00 | 0.00 | 0.00 | 0.00 | 1.927 | 0.000 | 0.00 | 10.0 |
| 4.8 | 3.79 | 3.79 | 3.81 | 0.00 | 0.00 | -0.01 | 0.00 | 0.00 | 0.00 | 0.00 | 0.00 | 0.00 | 1.949 | 0.000 | 0.00 | 10.4 |
| 4.9 | 3.90 | 3.90 | 3.92 | 0.00 | 0.00 | -0.02 | 0.00 | 0.00 | 0.00 | 0.00 | 0.00 | 0.00 | 1.977 | 0.001 | 0.03 | 10.8 |
| 5.0 | 4.04 | 4.04 | 4.05 | 0.00 | 0.00 | -0.02 | 0.01 | 0.01 | 0.01 | 0.00 | 0.00 | 0.00 | 2.010 | 0.003 | 0.15 | 11.3 |
| 5.1 | 4.22 | 4.22 | 4.21 | 0.00 | 0.00 | -0.02 | 0.05 | 0.05 | 0.03 | 0.00 | 0.00 | 0.00 | 2.054 | 0.011 | 0.56 | 11.9 |
| 5.2 | 4.44 | 4.44 | 4.42 | 0.00 | 0.00 | -0.03 | 0.15 | 0.15 | 0.10 | 0.00 | 0.01 | 0.00 | 2.106 | 0.031 | 1.64 | 12.7 |
| 5.3 | 4.66 | 4.66 | 4.67 | 0.00 | -0.01 | -0.04 | 0.36 | 0.35 | 0.24 | 0.00 | 0.01 | 0.00 | 2.160 | 0.073 | 3.91 | 13.5 |
| 5.4 | 4.80 | 4.81 | 4.91 | 0.00 | -0.01 | -0.05 | 0.64 | 0.63 | 0.46 | -0.01 | 0.00 | -0.01 | 2.204 | 0.131 | 7.15 | 14.3 |
| 5.5 | 4.87 | 4.89 | 5.14 | 0.00 | -0.02 | -0.05 | 0.95 | 0.96 | 0.84 | -0.01 | 0.00 | -0.03 | 2.238 | 0.204 | 11.37 | 15.0 |
| 5.6 | 4.80 | 4.84 | 5.16 | 0.01 | -0.02 | -0.05 | 1.30 | 1.31 | 1.28 | -0.01 | -0.02 | -0.05 | 2.239 | 0.290 | 16.45 | 15.3 |
| 5.7 | 4.68 | 4.73 | 5.10 | 0.02 | 0.00 | -0.01 | 1.45 | 1.48 | 1.64 | 0.02 | -0.02 | -0.05 | 2.225 | 0.341 | 19.72 | 15.4 |
| 5.8 | 4.73 | 4.75 | 5.00 | -0.02 | -0.02 | -0.05 | 1.56 | 1.63 | 1.92 | 0.03 | -0.05 | -0.10 | 2.230 | 0.382 | 22.47 | 15.7 |
| 5.9 | 4.95 | 4.95 | 4.93 | -0.02 | 0.03 | 0.03 | 1.96 | 2.04 | 2.34 | -0.02 | -0.02 | -0.15 | 2.272 | 0.465 | 27.83 | 16.8 |
| 6.0 | 4.92 | 4.97 | 5.13 | 0.03 | 0.05 | 0.20 | 2.65 | 2.63 | 3.14 | 0.00 | -0.01 | -0.10 | 2.318 | 0.605 | 36.79 | 18.5 |
| 6.1 | 4.02 | 3.84 | 4.72 | 0.01 | 0.04 | 0.24 | 3.54 | 3.27 | 4.47 | 0.02 | 0.03 | 0.18 | 2.216 | 0.848 | 52.42 | 19.8 |
| 6.2 | 2.78 | 3.07 | 2.06 | -0.04 | -0.03 | 0.02 | 3.47 | 3.50 | 4.04 | -0.08 | 0.08 | 0.17 | 1.892 | 0.971 | 60.99 | 18.8 |
| 6.3 | 2.04 | 1.85 | 1.33 | 0.05 | 0.02 | -0.17 | 3.62 | 3.26 | 3.24 | 0.02 | 0.01 | -0.03 | 1.664 | 1.014 | 64.75 | 18.2 |
| 6.4 | 2.02 | 2.10 | 1.44 | 0.02 | -0.11 | -0.35 | 1.79 | 1.72 | 2.07 | -0.04 | -0.03 | 0.20 | 1.497 | 0.621 | 40.30 | 10.0 |
| 6.5 | 2.12 | 2.19 | 1.80 | 0.00 | -0.02 | -0.25 | 2.04 | 2.05 | 2.16 | 0.02 | -0.01 | -0.18 | 1.573 | 0.662 | 43.61 | 10.9 |
| 6.6 | 1.60 | 1.66 | 0.62 | -0.08 | 0.02 | 0.01 | 1.51 | 1.57 | 1.33 | -0.04 | -0.03 | -0.23 | 1.276 | 0.577 | 38.57 | 8.1 |
| 6.7 | 1.88 | 1.83 | 1.53 | 0.00 | 0.00 | 0.06 | 0.63 | 0.73 | 0.25 | 0.02 | -0.01 | -0.05 | 1.336 | 0.200 | 13.60 | 2.9 |
| 6.8 | 2.17 | 2.14 | 2.07 | 0.02 | 0.00 | 0.07 | 0.46 | 0.34 | 0.09 | 0.02 | -0.02 | -0.05 | 1.462 | 0.102 | 7.01 | 3.7 |
| 6.9 | 2.97 | 2.95 | 2.58 | 0.03 | 0.00 | 0.03 | 0.21 | 0.17 | 0.02 | 0.01 | 0.00 | 0.00 | 1.683 | 0.039 | 2.74 | 6.5 |
| 7.0 | 3.12 | 3.08 | 2.95 | -0.03 | 0.00 | 0.02 | 0.38 | 0.34 | 0.06 | 0.00 | 0.01 | 0.02 | 1.748 | 0.074 | 5.27 | 7.5 |
| 7.1 | 3.41 | 3.42 | 3.33 | -0.01 | 0.00 | -0.02 | 0.60 | 0.57 | 0.16 | 0.01 | 0.01 | 0.04 | 1.845 | 0.120 | 8.65 | 9.0 |
| 7.2 | 3.53 | 3.68 | 3.28 | 0.01 | -0.01 | -0.09 | 0.95 | 0.94 | 0.23 | 0.01 | -0.01 | -0.04 | 1.880 | 0.188 | 13.71 | 9.8 |
| 7.3 | 3.43 | 3.48 | 3.89 | -0.01 | -0.02 | 0.00 | 1.16 | 1.24 | 0.45 | -0.02 | -0.01 | -0.07 | 1.914 | 0.248 | 18.37 | 10.6 |
| 7.4 | 3.29 | 3.17 | 3.74 | 0.01 | 0.00 | -0.01 | 1.21 | 1.28 | 0.84 | 0.01 | -0.03 | -0.05 | 1.868 | 0.297 | 22.25 | 10.2 |
| 7.5 | 3.28 | 3.32 | 3.87 | -0.01 | 0.01 | -0.01 | 0.93 | 0.87 | 0.82 | 0.01 | 0.01 | -0.02 | 1.882 | 0.232 | 17.66 | 10.0 |
| 7.6 | 3.66 | 3.63 | 3.96 | -0.01 | -0.02 | -0.01 | 0.95 | 1.00 | 0.99 | -0.01 | 0.00 | -0.09 | 1.952 | 0.251 | 19.36 | 11.0 |
| 7.7 | 3.92 | 3.88 | 3.97 | 0.01 | 0.00 | 0.01 | 1.16 | 1.02 | 1.18 | -0.02 | -0.01 | -0.09 | 2.001 | 0.280 | 21.87 | 11.9 |
| 7.8 | 3.84 | 3.89 | 4.33 | -0.03 | 0.01 | 0.06 | 1.36 | 1.37 | 0.89 | 0.02 | 0.01 | -0.03 | 2.027 | 0.298 | 23.54 | 12.4 |
| 7.9 | 4.20 | 4.23 | 4.60 | 0.06 | -0.03 | -0.01 | 1.35 | 1.57 | 1.52 | 0.03 | -0.02 | -0.07 | 2.113 | 0.350 | 28.00 | 13.9 |
| 8.0 | 4.44 | 4.15 | 4.46 | 0.02 | 0.01 | -0.10 | 2.04 | 1.77 | 2.17 | -0.03 | -0.02 | -0.03 | 2.137 | 0.466 | 37.78 | 15.0 |
| 8.1 | 3.85 | 4.11 | 4.06 | -0.03 | -0.01 | 0.01 | 1.93 | 1.99 | 1.77 | 0.04 | -0.01 | -0.05 | 2.054 | 0.462 | 37.92 | 13.9 |
| 8.2 | 4.05 | 3.90 | 4.44 | 0.00 | 0.00 | -0.05 | 2.21 | 2.40 | 2.27 | -0.07 | 0.01 | -0.14 | 2.104 | 0.545 | 45.31 | 15.3 |
| 8.3 | 4.52 | 4.42 | 4.60 | 0.07 | -0.05 | 0.02 | 2.48 | 2.76 | 2.55 | 0.00 | -0.06 | -0.30 | 2.205 | 0.589 | 49.54 | 17.0 |
| 8.4 | 3.79 | 3.25 | 4.31 | 0.03 | 0.09 | 0.23 | 4.34 | 4.16 | 3.65 | -0.03 | -0.03 | -0.10 | 2.159 | 0.939 | 79.92 | 20.6 |
| 8.5 | 2.70 | 2.62 | 3.55 | -0.02 | -0.05 | 0.00 | 2.68 | 2.86 | 3.25 | 0.07 | 0.01 | -0.05 | 1.886 | 0.777 | 66.92 | 15.5 |
| 8.6 | 2.42 | 2.44 | 2.94 | -0.02 | -0.01 | -0.13 | 2.89 | 2.90 | 3.97 | 0.04 | 0.01 | -0.04 | 1.839 | 0.884 | 77.07 | 16.7 |
| 8.7 | 1.83 | 1.93 | 2.00 | 0.03 | -0.02 | 0.15 | 2.86 | 2.72 | 2.95 | 0.02 | -0.03 | -0.22 | 1.636 | 0.870 | 76.69 | 15.1 |
| 8.8 | 1.89 | 1.86 | 2.25 | 0.05 | 0.01 | 0.13 | 2.15 | 2.10 | 2.89 | 0.07 | -0.04 | -0.11 | 1.598 | 0.745 | 66.48 | 12.4 |
| 8.9 | 2.21 | 2.11 | 1.54 | -0.01 | 0.00 | 0.27 | 1.99 | 1.98 | 2.50 | 0.01 | 0.01 | -0.05 | 1.560 | 0.692 | 62.39 | 11.6 |
| 9.0 | 2.08 | 2.10 | 1.75 | -0.02 | 0.05 | 0.18 | 1.87 | 1.84 | 2.24 | -0.04 | 0.01 | -0.01 | 1.546 | 0.642 | 58.52 | 10.4 |
| 9.1 | 2.36 | 2.28 | 1.96 | 0.03 | -0.01 | 0.14 | 1.72 | 1.63 | 1.89 | -0.01 | -0.03 | -0.04 | 1.582 | 0.552 | 50.94 | 9.3 |
| 9.2 | 2.23 | 2.35 | 2.31 | -0.02 | 0.05 | 0.20 | 1.65 | 1.37 | 1.79 | 0.04 | 0.01 | -0.03 | 1.596 | 0.502 | 46.78 | 8.7 |
| 9.3 | 2.52 | 2.76 | 2.19 | 0.01 | -0.01 | 0.31 | 1.40 | 1.35 | 2.14 | 0.00 | 0.00 | 0.15 | 1.653 | 0.493 | 46.45 | 9.3 |
| 9.4 | 2.85 | 2.83 | 1.77 | -0.09 | 0.00 | 0.07 | 1.73 | 1.73 | 1.61 | 0.05 | 0.00 | 0.20 | 1.657 | 0.511 | 48.68 | 9.6 |
| 9.5 | 2.71 | 2.54 | 2.29 | -0.05 | -0.01 | -0.01 | 1.69 | 1.76 | 1.43 | 0.01 | 0.02 | 0.16 | 1.659 | 0.490 | 47.16 | 9.2 |
| 9.6 | 2.76 | 2.84 | 2.67 | -0.01 | 0.02 | 0.11 | 1.48 | 1.49 | 1.39 | 0.01 | 0.02 | 0.12 | 1.714 | 0.424 | 41.22 | 9.1 |
| 9.7 | 2.41 | 2.64 | 2.38 | -0.04 | 0.00 | -0.01 | 1.70 | 1.83 | 1.73 | -0.04 | 0.03 | 0.11 | 1.660 | 0.527 | 51.84 | 9.7 |
| 9.8 | 2.83 | 2.92 | 3.10 | 0.01 | 0.01 | 0.10 | 1.86 | 1.69 | 1.64 | -0.01 | 0.04 | 0.18 | 1.785 | 0.484 | 48.06 | 10.7 |
| 9.9 | 2.57 | 2.77 | 2.79 | 0.07 | 0.02 | 0.02 | 1.91 | 2.00 | 2.16 | -0.01 | 0.02 | 0.14 | 1.745 | 0.580 | 58.21 | 11.3 |
| 10.0 | 2.50 | 2.58 | 2.31 | -0.02 | 0.02 | -0.15 | 1.73 | 1.97 | 2.18 | 0.00 | 0.03 | 0.19 | 1.676 | 0.585 | 59.32 | 10.7 |
| 10.1 | 2.78 | 2.73 | 2.43 | -0.04 | -0.01 | -0.08 | 1.35 | 1.42 | 1.82 | -0.02 | 0.01 | 0.01 | 1.688 | 0.453 | 46.32 | 9.2 |
| 10.2 | 3.07 | 3.04 | 2.50 | 0.01 | 0.03 | -0.01 | 1.60 | 1.68 | 1.81 | -0.02 | 0.00 | 0.01 | 1.761 | 0.481 | 49.77 | 10.4 |
| 10.3 | 3.30 | 3.35 | 2.66 | 0.01 | 0.00 | 0.01 | 2.09 | 2.21 | 1.57 | 0.09 | -0.03 | 0.07 | 1.841 | 0.532 | 55.52 | 11.8 |
| 10.4 | 3.36 | 2.97 | 3.08 | -0.02 | -0.01 | -0.11 | 1.96 | 2.54 | 2.08 | -0.08 | 0.04 | 0.10 | 1.866 | 0.587 | 61.92 | 12.9 |
| 10.5 | 3.03 | 3.14 | 2.90 | 0.04 | 0.03 | 0.01 | 2.10 | 2.23 | 2.18 | -0.05 | 0.02 | 0.12 | 1.837 | 0.591 | 62.93 | 12.5 |
| 10.6 | 3.24 | 3.11 | 2.71 | 0.06 | 0.00 | 0.00 | 2.44 | 2.68 | 2.38 | 0.01 | 0.00 | 0.10 | 1.863 | 0.671 | 72.10 | 13.8 |
| 10.7 | 3.07 | 2.84 | 2.55 | -0.03 | -0.01 | -0.27 | 2.78 | 2.77 | 2.17 | -0.01 | 0.03 | 0.03 | 1.822 | 0.706 | 76.61 | 13.9 |
| 10.8 | 2.45 | 2.51 | 2.62 | 0.06 | -0.07 | -0.14 | 3.07 | 2.74 | 2.31 | -0.06 | 0.00 | -0.14 | 1.765 | 0.767 | 83.96 | 14.3 |
| 10.9 | 2.14 | 2.37 | 2.48 | 0.05 | 0.00 | -0.05 | 2.63 | 2.50 | 2.28 | -0.02 | -0.01 | 0.03 | 1.692 | 0.730 | 80.67 | 13.1 |
| 11.0 | 2.38 | 2.18 | 2.46 | 0.06 | 0.00 | -0.01 | 2.55 | 2.54 | 2.03 | 0.04 | 0.00 | 0.06 | 1.684 | 0.704 | 78.47 | 12.6 |
| 11.1 | 2.04 | 2.26 | 2.55 | -0.01 | 0.02 | 0.03 | 2.56 | 2.30 | 2.27 | -0.01 | -0.02 | 0.05 | 1.671 | 0.711 | 80.00 | 12.6 |
| 11.2 | 1.76 | 2.19 | 2.33 | -0.03 | -0.01 | -0.13 | 2.22 | 2.41 | 2.39 | 0.02 | -0.02 | 0.00 | 1.618 | 0.723 | 82.03 | 12.3 |
| 11.3 | 2.06 | 2.05 | 2.62 | -0.03 | -0.02 | -0.12 | 1.86 | 2.41 | 2.26 | 0.04 | 0.07 | -0.04 | 1.639 | 0.665 | 76.18 | 11.5 |
| 11.4 | 2.61 | 2.19 | 2.53 | -0.03 | -0.01 | -0.07 | 2.12 | 1.91 | 2.50 | -0.03 | -0.03 | 0.02 | 1.690 | 0.644 | 74.38 | 11.6 |
| 11.5 | 2.51 | 2.47 | 2.18 | 0.00 | 0.00 | -0.05 | 2.15 | 2.10 | 2.09 | -0.02 | -0.03 | -0.04 | 1.669 | 0.633 | 73.79 | 11.3 |
| 11.6 | 2.77 | 2.75 | 2.69 | 0.04 | -0.02 | -0.08 | 2.32 | 2.26 | 2.13 | 0.02 | 0.00 | -0.01 | 1.770 | 0.631 | 74.15 | 12.3 |
| 11.7 | 2.28 | 2.66 | 2.72 | 0.00 | 0.02 | -0.06 | 3.01 | 3.13 | 2.50 | -0.03 | -0.03 | -0.01 | 1.789 | 0.804 | 95.39 | 15.1 |
| 11.8 | 2.00 | 1.90 | 2.38 | 0.06 | 0.05 | 0.04 | 2.52 | 2.62 | 2.57 | 0.03 | 0.00 | -0.04 | 1.645 | 0.782 | 93.49 | 13.6 |
| 11.9 | 1.96 | 1.91 | 2.37 | 0.01 | -0.01 | -0.05 | 2.45 | 2.35 | 2.75 | -0.02 | 0.00 | -0.03 | 1.634 | 0.769 | 92.78 | 13.2 |
| 12.0 | 2.10 | 2.13 | 1.95 | -0.02 | 0.00 | 0.13 | 2.29 | 2.37 | 2.52 | -0.02 | -0.02 | 0.11 | 1.616 | 0.742 | 90.20 | 12.6 |
| 12.1 | 1.85 | 2.05 | 2.36 | 0.01 | -0.01 | 0.01 | 2.51 | 2.44 | 2.47 | 0.03 | 0.03 | 0.07 | 1.631 | 0.758 | 93.01 | 13.0 |
| 12.2 | 1.99 | 2.02 | 1.94 | -0.02 | -0.01 | -0.14 | 2.29 | 2.27 | 2.86 | 0.02 | -0.02 | -0.02 | 1.605 | 0.770 | 95.22 | 13.0 |
| 12.3 | 1.97 | 2.03 | 1.80 | -0.02 | -0.04 | -0.13 | 1.86 | 2.17 | 2.30 | -0.03 | 0.01 | -0.04 | 1.548 | 0.681 | 84.95 | 11.0 |
| 12.4 | 2.36 | 2.10 | 2.24 | 0.00 | 0.00 | -0.12 | 1.98 | 2.08 | 2.50 | -0.01 | 0.01 | -0.14 | 1.637 | 0.668 | 84.01 | 11.5 |
| 12.5 | 2.37 | 2.38 | 1.98 | -0.01 | 0.03 | 0.17 | 2.07 | 2.29 | 2.69 | -0.01 | -0.05 | -0.25 | 1.657 | 0.710 | 89.96 | 12.5 |
| 12.6 | 2.45 | 2.16 | 2.04 | 0.02 | 0.03 | 0.10 | 2.44 | 2.27 | 2.59 | 0.06 | 0.01 | 0.01 | 1.660 | 0.733 | 93.65 | 12.8 |
| 12.7 | 2.28 | 2.40 | 1.95 | -0.02 | -0.02 | 0.01 | 2.33 | 2.17 | 2.73 | 0.01 | -0.02 | 0.05 | 1.656 | 0.727 | 93.62 | 12.7 |
| 12.8 | 2.51 | 2.54 | 2.08 | -0.03 | 0.02 | 0.06 | 2.43 | 2.40 | 2.96 | -0.04 | 0.03 | 0.04 | 1.716 | 0.757 | 98.15 | 13.8 |
| 12.9 | 2.62 | 2.59 | 1.86 | 0.04 | 0.00 | -0.02 | 2.73 | 2.63 | 3.07 | 0.05 | 0.02 | 0.16 | 1.736 | 0.810 | 105.86 | 14.9 |
| 13.0 | 2.24 | 2.37 | 1.66 | -0.02 | -0.02 | -0.09 | 2.38 | 2.32 | 1.99 | -0.02 | -0.01 | 0.04 | 1.604 | 0.696 | 91.68 | 11.7 |
| 13.1 | 2.29 | 2.32 | 2.20 | 0.01 | 0.01 | 0.12 | 2.84 | 2.74 | 2.29 | -0.03 | 0.01 | 0.02 | 1.693 | 0.775 | 102.87 | 13.7 |
| 13.2 | 2.30 | 2.62 | 1.51 | -0.02 | -0.07 | -0.29 | 3.02 | 3.00 | 3.24 | 0.00 | 0.03 | 0.11 | 1.718 | 0.898 | 120.17 | 16.5 |
| 13.3 | 1.94 | 2.11 | 1.54 | 0.06 | -0.04 | -0.18 | 2.44 | 2.67 | 2.38 | 0.00 | -0.03 | 0.01 | 1.578 | 0.791 | 106.59 | 13.3 |
| 13.4 | 2.43 | 2.37 | 1.78 | -0.03 | 0.02 | -0.24 | 2.38 | 2.78 | 2.44 | -0.01 | -0.01 | -0.10 | 1.665 | 0.759 | 103.13 | 13.4 |
| 13.5 | 2.54 | 2.27 | 1.06 | 0.00 | -0.01 | -0.01 | 2.80 | 2.59 | 2.59 | 0.00 | -0.08 | -0.28 | 1.622 | 0.820 | 112.22 | 14.5 |
| 13.6 | 2.64 | 2.57 | 1.76 | 0.02 | 0.03 | 0.08 | 3.03 | 2.81 | 1.93 | -0.03 | 0.01 | -0.03 | 1.703 | 0.760 | 104.71 | 13.5 |
| 13.7 | 2.67 | 3.25 | 2.09 | 0.03 | 0.00 | 0.13 | 4.20 | 3.94 | 2.05 | -0.03 | 0.02 | -0.22 | 1.870 | 0.908 | 126.13 | 17.1 |
| 13.8 | 2.14 | 2.05 | 2.34 | 0.00 | 0.00 | -0.21 | 2.77 | 3.70 | 2.99 | 0.07 | 0.00 | 0.10 | 1.733 | 0.910 | 127.25 | 16.5 |
| 13.9 | 2.65 | 2.18 | 2.31 | 0.09 | -0.02 | -0.10 | 3.35 | 3.11 | 2.70 | -0.01 | 0.07 | -0.07 | 1.768 | 0.864 | 121.66 | 15.9 |
| 14.0 | 2.24 | 2.30 | 1.84 | -0.05 | -0.05 | -0.12 | 3.99 | 3.95 | 3.05 | 0.06 | -0.03 | -0.06 | 1.784 | 1.027 | 145.70 | 18.9 |
| 14.1 | 1.82 | 1.58 | 1.94 | -0.03 | 0.02 | -0.14 | 4.20 | 4.20 | 2.90 | -0.03 | -0.01 | -0.15 | 1.724 | 1.093 | 156.20 | 19.8 |
| 14.2 | 1.29 | 1.56 | 1.43 | 0.01 | -0.03 | 0.01 | 4.03 | 4.19 | 3.42 | 0.10 | -0.02 | -0.36 | 1.668 | 1.163 | 167.43 | 21.2 |
| 14.3 | 1.39 | 0.91 | 1.33 | 0.01 | 0.05 | 0.03 | 3.82 | 4.14 | 2.76 | 0.06 | -0.05 | 0.00 | 1.578 | 1.132 | 164.09 | 20.2 |
| 14.4 | 1.29 | 1.08 | 1.87 | -0.01 | 0.01 | 0.11 | 4.10 | 3.78 | 2.95 | -0.04 | -0.01 | -0.08 | 1.626 | 1.110 | 161.94 | 20.0 |
| 14.5 | 0.48 | 0.86 | 1.36 | -0.02 | 0.01 | 0.04 | 3.90 | 3.84 | 2.97 | 0.05 | -0.02 | -0.10 | 1.513 | 1.180 | 173.37 | 21.5 |
| 14.6 | 0.68 | 0.57 | 1.78 | -0.04 | -0.03 | -0.04 | 3.93 | 3.98 | 2.97 | -0.05 | 0.01 | 0.08 | 1.545 | 1.174 | 173.70 | 21.6 |
| 15.0 | 0.15 | 0.04 | 1.66 | 0.00 | 0.04 | 0.11 | 3.02 | 2.95 | 2.96 | -0.05 | 0.02 | -0.05 | 1.352 | 1.101 | 167.34 | 20.9 |
| 15.5 | 0.28 | 0.35 | 0.32 | 0.01 | -0.02 | 0.08 | 2.71 | 2.61 | 3.28 | 0.01 | 0.02 | -0.04 | 1.266 | 1.133 | 177.98 | 21.1 |
| 16.0 | 0.52 | 0.31 | 0.03 | -0.02 | 0.01 | 0.07 | 2.34 | 2.24 | 2.83 | -0.01 | 0.03 | 0.02 | 1.179 | 1.049 | 170.09 | 19.3 |
| 16.5 | 0.25 | 0.33 | 0.59 | 0.00 | -0.04 | 0.14 | 2.60 | 2.34 | 2.24 | -0.06 | 0.02 | 0.03 | 1.187 | 1.008 | 168.65 | 18.2 |
| 17.0 | -0.18 | -0.22 | -0.55 | -0.03 | 0.04 | -0.07 | 2.41 | 2.49 | 2.58 | 0.03 | -0.01 | -0.07 | 1.049 | 1.190 | 205.03 | 25.3 |
| 17.5 | -0.11 | -0.19 | -0.06 | 0.02 | -0.03 | 0.04 | 2.09 | 2.06 | 2.16 | 0.01 | 0.02 | 0.02 | 0.998 | 1.055 | 187.07 | 21.8 |
| 18.0 | -0.62 | -0.67 | -0.58 | 0.05 | -0.02 | 0.00 | 1.93 | 2.16 | 2.20 | 0.01 | -0.03 | 0.11 | 0.885 | 1.185 | 216.19 | 28.6 |
| 18.5 | -0.81 | -0.86 | -0.67 | -0.03 | 0.01 | 0.05 | 1.63 | 1.92 | 2.08 | 0.00 | 0.03 | 0.21 | 0.791 | 1.187 | 222.48 | 31.8 |
| 19.0 | -0.56 | -0.47 | -0.91 | 0.00 | 0.01 | 0.03 | 1.12 | 1.14 | 1.86 | 0.00 | -0.03 | -0.01 | 0.660 | 1.041 | 200.43 | 31.3 |
| 19.5 | -0.53 | -0.41 | -0.97 | -0.02 | 0.00 | 0.01 | 0.98 | 1.14 | 1.19 | -0.01 | -0.01 | -0.11 | 0.565 | 0.979 | 193.45 | 33.5 |
| 20.0 | -0.37 | -0.44 | -0.60 | 0.00 | -0.01 | -0.01 | 0.91 | 0.89 | 0.85 | -0.01 | 0.01 | 0.06 | 0.514 | 0.858 | 173.99 | 32.1 |
| 20.5 | -0.26 | -0.29 | -0.42 | 0.00 | 0.01 | -0.03 | 0.72 | 0.76 | 0.67 | 0.00 | 0.01 | 0.02 | 0.482 | 0.746 | 155.02 | 30.0 |
| 21.0 | -0.23 | -0.26 | -0.30 | -0.01 | -0.01 | -0.02 | 0.74 | 0.70 | 0.64 | -0.01 | 0.00 | 0.00 | 0.488 | 0.707 | 150.48 | 28.2 |
| 21.5 | -0.05 | -0.04 | -0.07 | -0.01 | -0.01 | -0.05 | 0.60 | 0.63 | 0.51 | 0.00 | 0.00 | -0.01 | 0.516 | 0.565 | 123.09 | 21.3 |
| 22.0 | -0.10 | -0.11 | 0.05 | 0.00 | -0.01 | -0.04 | 0.74 | 0.73 | 0.76 | 0.00 | -0.02 | -0.01 | 0.588 | 0.631 | 140.76 | 19.6 |
| 22.5 | -0.10 | -0.15 | -0.10 | 0.03 | 0.00 | -0.01 | 0.70 | 0.68 | 0.54 | 0.02 | -0.01 | -0.06 | 0.515 | 0.620 | 141.44 | 23.3 |
| 23.0 | -0.12 | -0.07 | 0.01 | 0.00 | 0.01 | 0.04 | 0.62 | 0.62 | 0.54 | 0.01 | -0.01 | -0.04 | 0.517 | 0.571 | 133.19 | 21.3 |
| 23.5 | -0.11 | -0.15 | -0.05 | 0.02 | 0.01 | 0.02 | 0.53 | 0.52 | 0.49 | -0.01 | 0.00 | 0.00 | 0.458 | 0.559 | 133.18 | 24.8 |

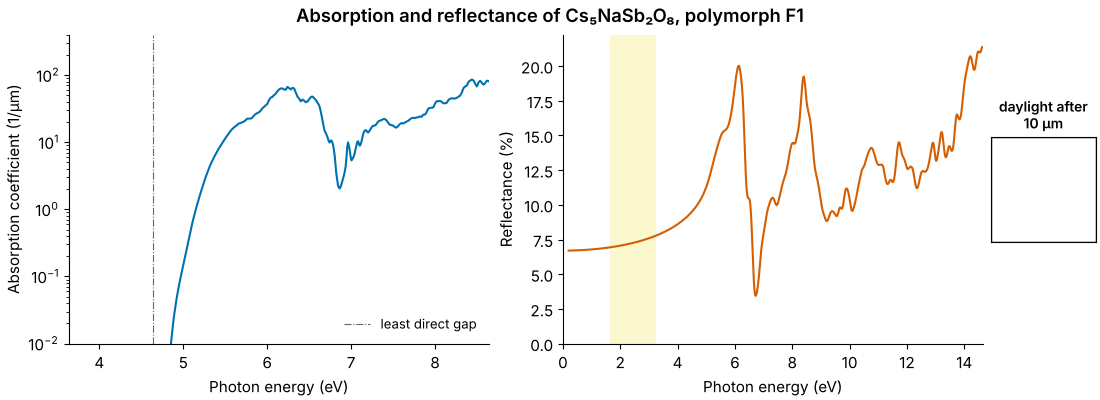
The absorption coefficient of the mean permittivity (left), and the reflectance face on as a mean over polarisations, smoothed by 0.05 eV (middle), moved up by 1.10 eV to HSE06's gap. Yellow marks the visible range. The square is the colour of daylight after 10 µm of the crystal, with no loss to reflection.

Daylight that has passed 10 µm of the crystal has the CIELAB coordinates L* 100, a* 0, b* 0, which is colourless. With no shift it has L* 100, a* 0, b* 0, which is colourless. Daylight and the eye are the CIE's standards, D65 and the observer of 1931.

These are the most prominent peaks of the mean ε₂ between bands below 15 eV, after smoothing by 0.1 eV. The shares are those of the transitions within 0.25 eV of each, by the shells on which they start and end.

| Energy (eV) | ε₂ | Largest shares |
| --- | --- | --- |
| 6.16 | 3.59 | O p → O p 43% and O p → Sb s 17% |
| 8.46 | 3.39 | O p → Cs d 34% and O p → O p 20% |
| 10.78 | 2.59 | O p → Cs d 40% and O p → O p 13% |
| 11.76 | 2.62 | O p → Cs d 39% and O p → O p 13% |

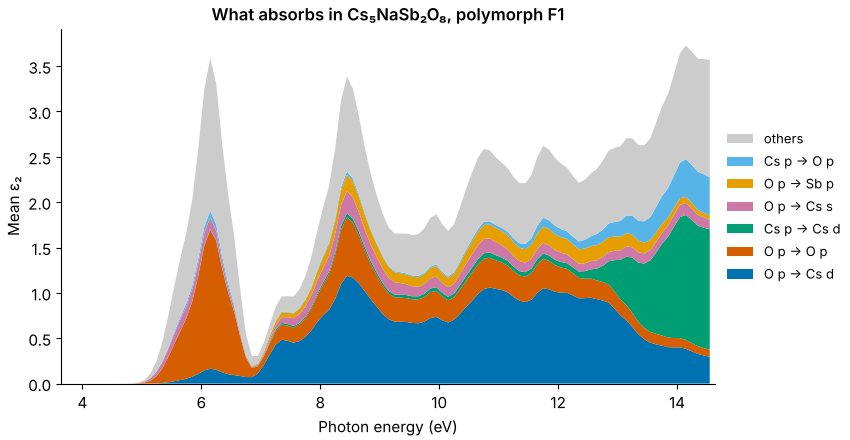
The mean ε₂, moved up by 1.10 eV to HSE06's gap, smoothed by 0.1 eV and split by the shells on which its transitions start and end. The shares are those at the coarser mesh's points, by the states' weights in the atoms' spheres.

#### Energy loss and films

A fast electron loses energy in proportion to −Im(1/ε), which peaks at a plasmon, where ε₁ passes through zero. A peak at which ε₁ stays far from zero comes from transitions between bands, and the main plasmon can lie above the range shown. Local fields, which are left out, move such peaks, and transitions above 30 eV count here only by their static part. The curve is highest near the end of its range, and isn't reliable there, since local fields can damp such a rise strongly and the calculated bands are running out.

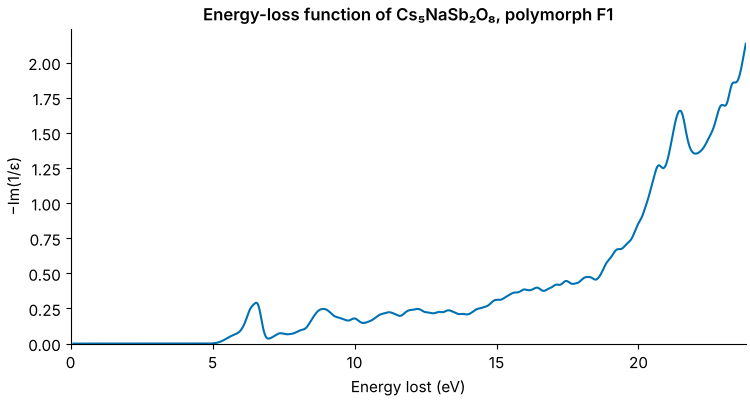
The loss function of the mean permittivity, as fast electrons would see it at small angles, moved up by 1.10 eV to HSE06's gap, smoothed by 0.1 eV.

| Peak (eV) | −Im(1/ε) | ε₁ there | ε₂ there |
| --- | --- | --- | --- |
| 6.54 | 0.29 | 1.57 | 2.11 |
| 21.46 | 1.66 | -0.07 | 0.60 |

A free-standing film of thickness d passes the share |(1 − r²) e^(iδ) / (1 − r² e^(2iδ))|² of the light, with r = (√ε − 1)/(√ε + 1) and δ = 2π √ε d/λ. The table gives it in %, for the mean permittivity.

| Wavelength (nm) | 50 nm | 200 nm | 1000 nm |
| --- | --- | --- | --- |
| 193 | 11.3 | 0.0 | 0.0 |
| 248 | 84.2 | 76.4 | 70.9 |
| 355 | 72.6 | 99.9 | 97.8 |
| 405 | 74.4 | 84.2 | 81.6 |
| 486 | 78.3 | 75.4 | 92.3 |
| 589 | 82.8 | 92.0 | 94.5 |
| 656 | 85.1 | 99.2 | 86.4 |
| 1064 | 93.2 | 79.6 | 89.6 |
| 1550 | 96.6 | 77.0 | 90.6 |
| 2500 | 98.6 | 85.1 | 79.8 |

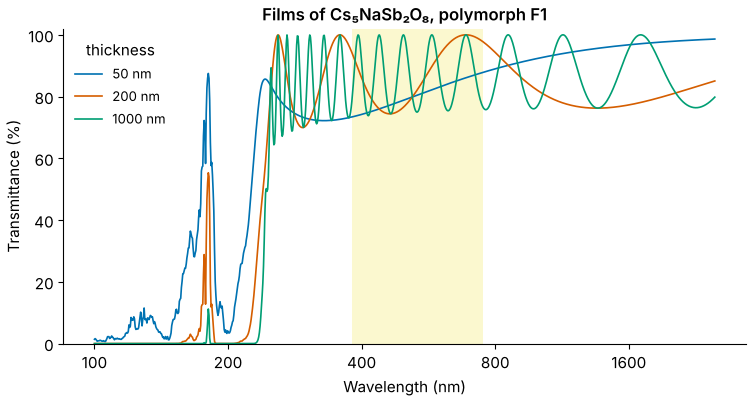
The transmittance of free-standing films of fine grains, with their interference fringes, moved up by 1.10 eV to HSE06's gap. Yellow marks the visible range.

#### Refractive index

Under the gap the principal indices are the roots of the tensor's eigenvalues, and the birefringence is the greatest less the least. The lattice's part, which lowers the index in the infrared, is left out.

| Wavelength (nm) | Least | Middle | Greatest | Mean | Birefringence |
| --- | --- | --- | --- | --- | --- |
| 355 | 1.787 | 1.788 | 1.792 | 1.789 | 0.005 |
| 405 | 1.761 | 1.763 | 1.766 | 1.763 | 0.005 |
| 486 | 1.739 | 1.741 | 1.743 | 1.741 | 0.004 |
| 589 | 1.725 | 1.726 | 1.729 | 1.726 | 0.004 |
| 656 | 1.719 | 1.720 | 1.723 | 1.721 | 0.004 |
| 1064 | 1.705 | 1.706 | 1.708 | 1.706 | 0.004 |
| 1550 | 1.701 | 1.702 | 1.704 | 1.702 | 0.004 |
| 2500 | 1.698 | 1.699 | 1.702 | 1.700 | 0.003 |
| 5000 | 1.697 | 1.698 | 1.701 | 1.699 | 0.003 |

The Abbe number is (n₅₈₉ − 1)/(n₄₈₆ − n₆₅₆) = 0.7263/0.02047 = 35. Infrared phonons and excitons, which are missing, would both lower it.

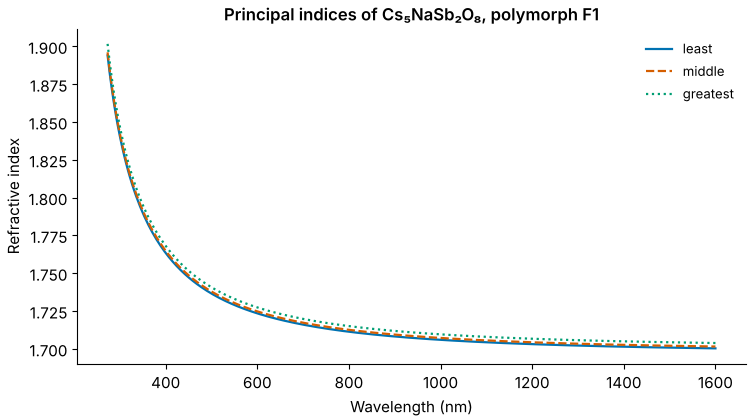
The three principal refractive indices where the crystal doesn't absorb by direct transitions, moved up by 1.10 eV to HSE06's gap. The lattice's part is left out.

Up to 3.48 eV the mean permittivity fits Sellmeier's form n² = 1.8702 + 1.0144 λ²/(λ² − 0.02983), with λ in µm, and misses by 1.4e-04 as a root mean square. From it come the group index, n − λ dn/dλ, and the dispersion of the group velocity, λ³/(2πc²) d²n/dλ². The lattice's part, which turns the dispersion negative in the infrared, is left out.

| Wavelength (nm) | Index | Group index | Dispersion (fs²/mm) |
| --- | --- | --- | --- |
| 405 | 1.764 | 1.920 | 426 |
| 486 | 1.741 | 1.837 | 292 |
| 589 | 1.726 | 1.787 | 211 |
| 656 | 1.721 | 1.768 | 179 |
| 1064 | 1.706 | 1.723 | 96 |
| 1550 | 1.702 | 1.710 | 63 |
| 2500 | 1.700 | 1.703 | 38 |

#### Excitons

The band structure's run gave the edges' curvatures along x, y and z, as inverse masses in units of the free electron's: 0.231, 0.241, 0.441 for holes and 2.247, 2.247, 2.173 for electrons. Their means are 0.304 and 2.222, so the reduced mass is μ = 1/(0.304 + 2.222) = 0.396. With the electronic permittivity ε = 2.88, the hydrogen model binds an exciton by 13.606 eV × μ/ε² = 647 meV, at a radius of 0.529 Å × ε/μ = 3.9 Å. That radius is under 8 Å, the least at which the model is trusted here, so the number only says that the exciton is tightly bound.

#### Error bars

Each value was found again from the coarser mesh's spectrum, and with the gap raised by its own error bar. Its error bar is the root of the sum of the two changes' squares. That covers the sampling of the Brillouin zone alone. The last column has each value with r²SCAN+rVV10's own gap, and so shows how much it hangs on the functional. Neither covers excitons, local fields or the lattice's motion.

|  | Finer mesh | Coarser mesh | Gap raised by its error bar | ± | With no shift |
| --- | --- | --- | --- | --- | --- |
| Mean electronic permittivity after the shift | 2.884 | 2.886 | 2.879 | 0.006 | 3.110 |
| Least principal permittivity | 2.879 | 2.880 | 2.873 | 0.006 | 3.103 |
| Greatest principal permittivity | 2.891 | 2.894 | 2.885 | 0.007 | 3.118 |
| Mean index at 589 nm | 1.7263 | 1.7267 | 1.7243 | 0.0021 | 1.8082 |
| Birefringence at 589 nm without local fields | 0.0039 | 0.0046 | 0.0039 | 0.0007 | 0.0051 |
| Abbe number | 35.5 | 35.4 | 35.9 | 0.4 | 22.9 |
| Energy at which absorption first reaches 1 per µm (eV) | 5.150 | 5.171 | 5.182 | 0.039 | 4.075 |
| Absorption 0.5 eV above the least direct gap (1/µm) | 0.88 | 0.72 | 0.89 | 0.16 | 0.68 |
| Absorption 1 eV above the least direct gap (1/µm) | 17.85 | 13.90 | 18.03 | 3.96 | 14.23 |
| Reflectance at 589 nm (%) | 7.10 | 7.10 | 7.07 | 0.03 | 8.28 |

The error bar of HSE06's gaps is the 0.0328 eV between its two meshes, and covers the mesh alone.

#### Limits

The shift rests on HSE06. Another hybrid can give another gap, which the error bars don't cover.

The exciton's radius is too small for the hydrogen model, so its binding is only a rough size.

Local fields differ between the axes, so they can change the birefringence by far more than its error bar here. A self-consistent response to a field includes them, and this spectrum doesn't.



Further known sources of error: the limited number of empty bands.

## Carrier masses, polarons and mobility of Cs5NaSb2O8 (F1)

The bands are VASP's, in r²SCAN, with a Hubbard U where the polymorph has one.

The values are those of state F1-4, which stands for the polymorph. The share of F1-4 includes that of F1-1, which relaxed to nearly the same energy, volume and gap.

### The bands

The cell, in Å, is the one relaxed in r²SCAN+rVV10, with 32 atoms. Tensors below are in its Cartesian frame, directions in square brackets are the nearest short multiples of its vectors, within 8°, and k-points are fractions of its reciprocal vectors.

```
    8.7407    -0.0007    -0.0006
   -0.0186     8.7569     0.0109
   -0.0384    -0.1817     9.3382
```

The density was found in r²SCAN without spin–orbit coupling, in VASP, with plane waves to 500 eV on a 3×3×3 mesh. rVV10, which serves the forces, is left out.

VASP printed these iterations, with the energy, its change and the residuals:

```
       N       E                     dE             d eps       ncg     rms          rms(c)
DAV:   1    -0.540736547296E+03   -0.54074E+03   -0.13133E+02  7980   0.111E+02    0.250E+01
DAV:   2    -0.527488279136E+03    0.13248E+02   -0.53103E+01  8090   0.118E+02    0.121E+01
DAV:   3    -0.528451553297E+03   -0.96327E+00   -0.14182E+01  8490   0.138E+01    0.455E+00
DAV:   4    -0.528288303557E+03    0.16325E+00   -0.10975E+00  8180   0.137E+01    0.232E+00
DAV:   5    -0.528284332907E+03    0.39707E-02   -0.31561E-01  8830   0.438E+00    0.945E-01
DAV:   6    -0.528283505758E+03    0.82715E-03   -0.14002E-01  8280   0.459E+00    0.764E-01
DAV:   7    -0.528277108011E+03    0.63977E-02   -0.29158E-02  8130   0.206E+00    0.247E-01
DAV:   8    -0.528277198622E+03   -0.90610E-04   -0.60123E-03  7320   0.400E-01    0.837E-02
DAV:   9    -0.528277196054E+03    0.25677E-05   -0.33234E-04  4170   0.186E-01    0.567E-02
DAV:  10    -0.528277213200E+03   -0.17146E-04   -0.57321E-05  3500   0.169E-01    0.325E-02
DAV:  11    -0.528277203928E+03    0.92716E-05   -0.44053E-05  3500   0.110E-01    0.132E-02
DAV:  12    -0.528277202016E+03    0.19120E-05   -0.32318E-05  3500   0.134E-01
   1 F= -.52827720E+03 E0= -.52827720E+03  d E =-.760274E-14
```

Transport needs the bands' slopes within a few kT of each edge, which a uniform mesh smooths over where a valley is narrow. So the levels were found on a 6×6×6 mesh, and its spacing was then halved, up to three times, wherever a band bends sharply near an edge. That gave 155 distinct k-points, 112 of them on the uniform mesh. 32 valence and 4 conduction bands come within 1.2 eV of the edges, and BoltzTraP2 fitted each by a Fourier series that reaches 103 Å in real space.

These are the levels in eV that VASP returned at those k-points, beginning with the nearest to either edge. V1 is the highest valence level and C1 the lowest conduction level.

| k | V3 | V2 | V1 | C1 | C2 | C3 |
| --- | --- | --- | --- | --- | --- | --- |
| (0, 0, 0) | 1.3251 | 1.3300 | 1.4692 | 5.0612 | 6.0031 | 6.0190 |
| (0.083, 0, 0) | 1.3269 | 1.3301 | 1.4662 | 5.0909 | 6.0018 | 6.0148 |
| (0, 0.083, 0) | 1.3258 | 1.3311 | 1.4661 | 5.0908 | 6.0033 | 6.0173 |
| (0, 0, 0.083) | 1.3223 | 1.3257 | 1.4641 | 5.0864 | 6.0073 | 6.0245 |
| (0.083, 0.083, 0) | 1.3241 | 1.3327 | 1.4631 | 5.1202 | 6.0006 | 6.0241 |
| (0.083, −0.083, 0) | 1.3245 | 1.3317 | 1.4631 | 5.1201 | 6.0005 | 6.0224 |
| (0, 0.083, 0.083) | 1.3206 | 1.3227 | 1.4614 | 5.1153 | 6.0132 | 6.0238 |
| (0.083, 0, 0.083) | 1.3214 | 1.3269 | 1.4614 | 5.1156 | 6.0063 | 6.0206 |
| (0.083, 0, −0.083) | 1.3208 | 1.3300 | 1.4613 | 5.1157 | 6.0056 | 6.0186 |
| (0, 0.083, −0.083) | 1.3200 | 1.3346 | 1.4611 | 5.1158 | 6.0022 | 6.0224 |
| (0.083, 0.083, 0.083) | 1.3194 | 1.3239 | 1.4587 | 5.1441 | 6.0115 | 6.0284 |
| (0.083, −0.083, −0.083) | 1.3192 | 1.3256 | 1.4586 | 5.1442 | 6.0101 | 6.0255 |
| (0.083, −0.083, 0.083) | 1.3190 | 1.3336 | 1.4584 | 5.1445 | 6.0009 | 6.0296 |
| (0.083, 0.083, −0.083) | 1.3182 | 1.3367 | 1.4583 | 5.1447 | 5.9998 | 6.0306 |
| (0.167, 0, 0) | 1.3207 | 1.3374 | 1.4575 | 5.1755 | 5.9959 | 6.0265 |
| (0, 0.167, 0) | 1.3198 | 1.3393 | 1.4571 | 5.1752 | 6.0102 | 6.0164 |
| (0.167, 0.083, 0) | 1.3176 | 1.3374 | 1.4543 | 5.2036 | 5.9992 | 6.0363 |
| (0.167, −0.083, 0) | 1.3183 | 1.3358 | 1.4543 | 5.2034 | 5.9985 | 6.0351 |
| (0.083, 0.167, 0) | 1.3169 | 1.3393 | 1.4540 | 5.2034 | 6.0066 | 6.0317 |
| (0.083, −0.167, 0) | 1.3176 | 1.3380 | 1.4540 | 5.2032 | 6.0061 | 6.0302 |
| (0.167, 0, 0.083) | 1.3172 | 1.3326 | 1.4533 | 5.1988 | 6.0020 | 6.0322 |
| (0.167, 0, −0.083) | 1.3163 | 1.3363 | 1.4531 | 5.1990 | 6.0016 | 6.0296 |
| (0, 0.167, 0.083) | 1.3161 | 1.3293 | 1.4530 | 5.1980 | 6.0181 | 6.0266 |
| (0, 0.167, −0.083) | 1.3142 | 1.3433 | 1.4527 | 5.1992 | 6.0141 | 6.0163 |
| (0.167, −0.083, 0.083) | 1.3148 | 1.3350 | 1.4503 | 5.2265 | 6.0009 | 6.0433 |
| (0.083, −0.167, −0.083) | 1.3137 | 1.3296 | 1.4502 | 5.2257 | 6.0148 | 6.0387 |
| (0.167, 0.083, −0.083) | 1.3135 | 1.3395 | 1.4500 | 5.2269 | 6.0005 | 6.0427 |
| (0.083, 0.167, −0.083) | 1.3122 | 1.3434 | 1.4498 | 5.2270 | 6.0069 | 6.0360 |
| (0, 0, 0.167) | 1.3042 | 1.3235 | 1.4490 | 5.1589 | 6.0064 | 6.0332 |
| (0, 0.083, 0.167) | 1.3047 | 1.3137 | 1.4475 | 5.1861 | 6.0237 | 6.0357 |
| (0.083, 0, 0.167) | 1.3058 | 1.3222 | 1.4472 | 5.1866 | 6.0105 | 6.0340 |
| (0.083, 0, −0.167) | 1.3043 | 1.3273 | 1.4468 | 5.1869 | 6.0080 | 6.0319 |
| (0, 0.083, −0.167) | 1.3028 | 1.3343 | 1.4463 | 5.1872 | 6.0019 | 6.0381 |
| (0.083, −0.083, −0.167) | 1.3040 | 1.3178 | 1.4453 | 5.2137 | 6.0225 | 6.0352 |
| (0.167, 0.167, 0) | 1.3099 | 1.3399 | 1.4451 | 5.2835 | 6.0109 | 6.0522 |
| (0.167, −0.167, 0) | 1.3168 | 1.3363 | 1.4450 | 5.2831 | 6.0098 | 6.0502 |
| (0.083, −0.083, 0.167) | 1.3040 | 1.3317 | 1.4446 | 5.2145 | 6.0049 | 6.0463 |
| (0.25, 0, 0) | 1.3122 | 1.3441 | 1.4440 | 5.3025 | 5.9793 | 6.0543 |
| (0, 0.25, 0) | 1.3099 | 1.3480 | 1.4429 | 5.3020 | 5.9916 | 6.0446 |
| (0, 0.167, 0.167) | 1.3015 | 1.3176 | 1.4414 | 5.2646 | 6.0360 | 6.0421 |
| (0.167, 0, 0.167) | 1.3071 | 1.3241 | 1.4410 | 5.2659 | 6.0160 | 6.0430 |
| (0.25, −0.083, 0) | 1.3125 | 1.3410 | 1.4406 | 5.3285 | 5.9869 | 6.0607 |
| (0.25, 0, −0.083) | 1.3100 | 1.3416 | 1.4404 | 5.3241 | 5.9865 | 6.0576 |
| (0.167, 0, −0.167) | 1.3058 | 1.3308 | 1.4403 | 5.2664 | 6.0148 | 6.0383 |
| (0, 0.167, −0.167) | 1.3026 | 1.3420 | 1.4398 | 5.2671 | 6.0174 | 6.0322 |
| (0.083, −0.25, 0) | 1.3079 | 1.3464 | 1.4397 | 5.3281 | 5.9982 | 6.0515 |
| (0, 0.25, −0.083) | 1.3054 | 1.3505 | 1.4396 | 5.3244 | 5.9971 | 6.0444 |
| (0.25, 0.083, −0.083) | 1.3090 | 1.3428 | 1.4372 | 5.3502 | 5.9926 | 6.0664 |
| (0.083, 0.25, −0.083) | 1.3049 | 1.3497 | 1.4369 | 5.3504 | 6.0033 | 6.0538 |
| (0.167, 0.167, 0.167) | 1.3004 | 1.3222 | 1.4347 | 5.3664 | 6.0457 | 6.0718 |
| (0.167, −0.167, −0.167) | 1.3085 | 1.3221 | 1.4340 | 5.3667 | 6.0405 | 6.0692 |
| (0.167, −0.167, 0.167) | 1.3167 | 1.3324 | 1.4329 | 5.3685 | 6.0240 | 6.0743 |
| (0.167, 0.167, −0.167) | 1.3129 | 1.3395 | 1.4322 | 5.3693 | 6.0218 | 6.0759 |
| (0.5, 0.5, 0.333) | 1.2826 | 1.4065 | 1.4291 | 6.1869 | 6.2664 | 6.2909 |
| (0.333, 0, 0) | 1.3098 | 1.3489 | 1.4274 | 5.4535 | 5.9421 | 6.0890 |
| (0.5, 0.5, 0.5) | 1.2944 | 1.4265 | 1.4269 | 6.2606 | 6.2645 | 6.3293 |
| (0, 0, 0.25) | 1.2838 | 1.3209 | 1.4257 | 5.2699 | 5.9783 | 6.0533 |
| (0, 0.333, 0) | 1.3040 | 1.3549 | 1.4256 | 5.4530 | 5.9520 | 6.0796 |
| (0.083, 0, −0.25) | 1.2831 | 1.3237 | 1.4242 | 5.2960 | 5.9863 | 6.0535 |
| (0, 0.083, −0.25) | 1.2812 | 1.3318 | 1.4232 | 5.2966 | 5.9819 | 6.0598 |
| (0.5, 0.5, 0.167) | 1.2589 | 1.3661 | 1.4231 | 6.0892 | 6.2147 | 6.2176 |
| (0.083, 0.083, −0.25) | 1.2831 | 1.3333 | 1.4217 | 5.3223 | 5.9890 | 6.0673 |
| (0.5, 0.5, 0) | 1.2940 | 1.3217 | 1.4196 | 6.0454 | 6.1786 | 6.1817 |
| (0.333, 0, 0.167) | 1.3032 | 1.3307 | 1.4167 | 5.5266 | 5.9780 | 6.1065 |
| (0.5, 0.333, −0.333) | 1.2879 | 1.4021 | 1.4164 | 6.1026 | 6.1785 | 6.2598 |
| (0.333, 0, −0.167) | 1.3059 | 1.3343 | 1.4163 | 5.5279 | 5.9767 | 6.1028 |
| (0, 0.333, 0.167) | 1.3045 | 1.3398 | 1.4159 | 5.5236 | 5.9912 | 6.1044 |
| (0, 0.333, −0.167) | 1.2999 | 1.3514 | 1.4158 | 5.5298 | 5.9827 | 6.0893 |
| (0.5, 0.333, 0.5) | 1.2924 | 1.4092 | 1.4156 | 6.2008 | 6.2144 | 6.2587 |
| (0.333, 0.5, −0.333) | 1.2897 | 1.4018 | 1.4153 | 6.1027 | 6.1793 | 6.2547 |
| (0.333, 0.167, 0) | 1.3300 | 1.3496 | 1.4144 | 5.5455 | 5.9878 | 6.1091 |
| (0.333, −0.167, 0) | 1.3360 | 1.3451 | 1.4144 | 5.5453 | 5.9866 | 6.1079 |
| (0.333, 0.167, 0.167) | 1.2987 | 1.3454 | 1.4142 | 5.6133 | 6.0266 | 6.1297 |
| (0.333, 0.5, 0.5) | 1.2941 | 1.4124 | 1.4142 | 6.2040 | 6.2083 | 6.2635 |
| (0.333, −0.167, −0.167) | 1.3086 | 1.3437 | 1.4141 | 5.6144 | 6.0237 | 6.1259 |
| (0.167, −0.333, 0.167) | 1.3226 | 1.3489 | 1.4137 | 5.6172 | 6.0253 | 6.1155 |
| (0.333, 0.5, 0.333) | 1.2881 | 1.4023 | 1.4137 | 6.1029 | 6.1771 | 6.2558 |
| (0.167, 0.333, 0) | 1.3195 | 1.3588 | 1.4133 | 5.5454 | 5.9969 | 6.1003 |
| (0.167, −0.333, 0) | 1.3222 | 1.3574 | 1.4133 | 5.5452 | 5.9957 | 6.0990 |
| (0.167, 0.333, −0.167) | 1.3250 | 1.3509 | 1.4130 | 5.6178 | 6.0248 | 6.1172 |
| (0.167, 0.333, 0.167) | 1.2986 | 1.3550 | 1.4120 | 5.6114 | 6.0368 | 6.1271 |
| (0.333, 0.333, −0.333) | 1.2957 | 1.3882 | 1.4118 | 5.9735 | 6.1675 | 6.2189 |
| (0.333, 0.167, −0.167) | 1.3277 | 1.3478 | 1.4116 | 5.6163 | 6.0175 | 6.1294 |
| (0.333, −0.167, 0.167) | 1.3218 | 1.3504 | 1.4114 | 5.6149 | 6.0182 | 6.1309 |
| (0.167, −0.333, −0.167) | 1.3044 | 1.3569 | 1.4110 | 5.6116 | 6.0338 | 6.1264 |
| (0.333, −0.333, 0.333) | 1.2914 | 1.3898 | 1.4108 | 5.9722 | 6.1685 | 6.2160 |
| (0.5, 0.333, −0.167) | 1.2836 | 1.3777 | 1.4105 | 5.9896 | 6.0823 | 6.2081 |
| (0.333, 0.5, −0.167) | 1.2817 | 1.3768 | 1.4099 | 5.9903 | 6.0866 | 6.2042 |
| (0.333, 0.333, −0.167) | 1.3016 | 1.3747 | 1.4088 | 5.8267 | 6.1031 | 6.1668 |
| (0.333, 0.5, 0.167) | 1.2770 | 1.3778 | 1.4082 | 5.9903 | 6.0858 | 6.2045 |
| (0.5, 0.333, 0.333) | 1.2811 | 1.4055 | 1.4079 | 6.1046 | 6.1684 | 6.2593 |
| (0.333, 0.333, 0.333) | 1.2741 | 1.3901 | 1.4069 | 5.9634 | 6.1854 | 6.2162 |
| (0.333, −0.333, −0.333) | 1.2783 | 1.3915 | 1.4069 | 5.9658 | 6.1801 | 6.2122 |
| (0.333, −0.333, 0.167) | 1.2965 | 1.3776 | 1.4067 | 5.8259 | 6.1038 | 6.1644 |
| (0.333, 0.333, 0.5) | 1.2948 | 1.3926 | 1.4064 | 6.1076 | 6.1418 | 6.2160 |
| (0.333, −0.333, 0.5) | 1.2935 | 1.3938 | 1.4062 | 6.1111 | 6.1398 | 6.2112 |
| (0.333, 0.5, 0) | 1.3061 | 1.3487 | 1.4056 | 5.9424 | 6.0449 | 6.1741 |
| (0.5, 0, 0) | 1.3251 | 1.3524 | 1.4050 | 5.7056 | 5.8079 | 6.1293 |
| (0.5, 0.333, 0) | 1.3080 | 1.3503 | 1.4039 | 5.9416 | 6.0394 | 6.1793 |
| (0.167, 0.167, 0.333) | 1.2868 | 1.3087 | 1.4034 | 5.5792 | 6.0228 | 6.1059 |
| (0.5, 0.333, 0.167) | 1.2608 | 1.3818 | 1.4034 | 5.9900 | 6.0795 | 6.2089 |
| (0, 0.5, 0) | 1.3217 | 1.3607 | 1.4021 | 5.7050 | 5.8150 | 6.1205 |
| (0.167, −0.167, −0.333) | 1.2960 | 1.3119 | 1.4016 | 5.5803 | 6.0189 | 6.1031 |
| (0, 0.167, 0.333) | 1.2811 | 1.2975 | 1.4010 | 5.4935 | 5.9748 | 6.0884 |
| (0.333, 0.167, 0.333) | 1.2834 | 1.3447 | 1.4006 | 5.7865 | 6.1020 | 6.1298 |
| (0.167, 0.333, 0.333) | 1.2877 | 1.3517 | 1.4003 | 5.7830 | 6.1124 | 6.1320 |
| (0.333, −0.333, −0.167) | 1.2795 | 1.3848 | 1.3996 | 5.8223 | 6.1123 | 6.1634 |
| (0.333, −0.167, −0.333) | 1.2939 | 1.3458 | 1.3996 | 5.7889 | 6.0996 | 6.1237 |
| (0.167, −0.333, −0.333) | 1.2910 | 1.3549 | 1.3987 | 5.7838 | 6.1049 | 6.1368 |
| (0.167, −0.333, 0.333) | 1.3130 | 1.3510 | 1.3986 | 5.7942 | 6.0942 | 6.1181 |
| (0.333, 0.333, 0.167) | 1.2718 | 1.3860 | 1.3978 | 5.8210 | 6.1163 | 6.1650 |
| (0.5, 0.167, 0.167) | 1.3016 | 1.3575 | 1.3976 | 5.8317 | 5.9245 | 6.1692 |
| (0.333, 0.333, 0) | 1.3124 | 1.3669 | 1.3974 | 5.7653 | 6.0764 | 6.1363 |
| (0.333, −0.333, 0) | 1.3136 | 1.3665 | 1.3972 | 5.7654 | 6.0752 | 6.1339 |
| (0.167, 0.333, −0.333) | 1.3163 | 1.3524 | 1.3971 | 5.7950 | 6.0891 | 6.1234 |
| (0.167, 0, 0.333) | 1.2832 | 1.3134 | 1.3970 | 5.4961 | 5.9682 | 6.0812 |
| (0, 0, 0.333) | 1.2754 | 1.3200 | 1.3969 | 5.4070 | 5.9191 | 6.0757 |
| (0.167, −0.167, 0.333) | 1.3063 | 1.3266 | 1.3965 | 5.5844 | 6.0062 | 6.1075 |
| (0.5, 0, 0.167) | 1.3220 | 1.3338 | 1.3965 | 5.7608 | 5.8599 | 6.1470 |
| (0.333, −0.167, 0.333) | 1.3040 | 1.3536 | 1.3956 | 5.7903 | 6.0836 | 6.1429 |
| (0.167, 0.5, 0.167) | 1.3142 | 1.3659 | 1.3953 | 5.8309 | 5.9314 | 6.1617 |
| (0, 0.5, 0.167) | 1.3220 | 1.3519 | 1.3947 | 5.7597 | 5.8667 | 6.1391 |
| (0.333, 0.167, −0.333) | 1.3111 | 1.3525 | 1.3946 | 5.7927 | 6.0816 | 6.1389 |
| (0.5, 0.167, 0.333) | 1.2945 | 1.3606 | 1.3945 | 5.9628 | 6.0385 | 6.1943 |
| (0.167, 0, −0.333) | 1.2808 | 1.3233 | 1.3942 | 5.4974 | 5.9649 | 6.0797 |
| (0.167, 0.167, −0.333) | 1.3051 | 1.3340 | 1.3941 | 5.5857 | 6.0029 | 6.1098 |
| (0.167, 0.5, −0.167) | 1.3187 | 1.3685 | 1.3936 | 5.8308 | 5.9316 | 6.1614 |
| (0.167, 0.5, 0.333) | 1.3081 | 1.3686 | 1.3934 | 5.9600 | 6.0464 | 6.1866 |
| (0, 0.333, 0.333) | 1.3041 | 1.3254 | 1.3920 | 5.7069 | 6.0699 | 6.0884 |
| (0.167, 0.5, −0.333) | 1.3103 | 1.3719 | 1.3911 | 5.9597 | 6.0474 | 6.1857 |
| (0, 0.167, −0.333) | 1.2801 | 1.3373 | 1.3910 | 5.4993 | 5.9602 | 6.0817 |
| (0.5, 0.167, −0.167) | 1.3215 | 1.3688 | 1.3909 | 5.8311 | 5.9250 | 6.1681 |
| (0.5, 0.167, 0) | 1.3368 | 1.3626 | 1.3894 | 5.7782 | 5.8758 | 6.1478 |
| (0.333, 0, 0.333) | 1.3092 | 1.3138 | 1.3881 | 5.7125 | 6.0499 | 6.0957 |
| (0.167, 0.5, 0) | 1.3267 | 1.3726 | 1.3868 | 5.7782 | 5.8827 | 6.1397 |
| (0.333, 0, −0.333) | 1.3065 | 1.3240 | 1.3855 | 5.7151 | 6.0482 | 6.0904 |
| (0.5, 0.167, −0.333) | 1.3035 | 1.3745 | 1.3854 | 5.9614 | 6.0424 | 6.1936 |
| (0.5, 0.167, 0.5) | 1.3015 | 1.3722 | 1.3838 | 6.0954 | 6.1052 | 6.1562 |
| (0, 0.333, −0.333) | 1.2998 | 1.3458 | 1.3836 | 5.7187 | 6.0590 | 6.0694 |
| (0.167, 0.5, 0.5) | 1.3027 | 1.3794 | 1.3826 | 6.0971 | 6.1013 | 6.1546 |
| (0.167, 0.333, 0.5) | 1.3040 | 1.3561 | 1.3825 | 5.9766 | 5.9983 | 6.1569 |
| (0.167, −0.333, 0.5) | 1.3037 | 1.3578 | 1.3819 | 5.9793 | 5.9960 | 6.1529 |
| (0.333, 0.167, 0.5) | 1.3034 | 1.3539 | 1.3804 | 5.9792 | 5.9972 | 6.1599 |
| (0.333, −0.167, 0.5) | 1.3034 | 1.3557 | 1.3797 | 5.9826 | 5.9941 | 6.1559 |
| (0, 0.5, 0.333) | 1.3245 | 1.3459 | 1.3755 | 5.8952 | 5.9905 | 6.1525 |
| (0.5, 0, 0.333) | 1.3191 | 1.3258 | 1.3753 | 5.8980 | 5.9839 | 6.1626 |
| (0.167, 0.167, 0.5) | 1.2963 | 1.3270 | 1.3675 | 5.8274 | 5.8403 | 6.1296 |
| (0.167, −0.167, 0.5) | 1.2968 | 1.3296 | 1.3663 | 5.8301 | 5.8375 | 6.1265 |
| (0, 0.333, 0.5) | 1.3051 | 1.3339 | 1.3635 | 5.9198 | 5.9349 | 6.1297 |
| (0, 0.167, 0.5) | 1.2726 | 1.3281 | 1.3567 | 5.7631 | 5.7725 | 6.1126 |
| (0, 0.5, 0.5) | 1.3200 | 1.3537 | 1.3561 | 6.0456 | 6.0495 | 6.1085 |
| (0.333, 0, 0.5) | 1.3017 | 1.3432 | 1.3511 | 5.9263 | 5.9304 | 6.1353 |
| (0.5, 0, 0.5) | 1.3184 | 1.3483 | 1.3506 | 6.0465 | 6.0501 | 6.1146 |
| (0.167, 0, 0.5) | 1.2664 | 1.3392 | 1.3467 | 5.7666 | 5.7695 | 6.1148 |
| (0, 0, 0.5) | 1.2628 | 1.3396 | 1.3428 | 5.6989 | 5.7010 | 6.1001 |

BoltzTraP2 returned 1.4692 eV for the valence band's top and 5.0612 eV for the conduction band's bottom. Their difference is a gap of 3.592 eV, against 3.536 eV in the run that relaxed the cell, which had rVV10 and other settings. A semilocal gap is too narrow, and a hybrid functional widens it by mixing in exact exchange. In separate runs in our DFT code, the dielectric-dependent hybrid of r²SCAN made this state's gap 2.967 eV wider than r²SCAN did, so for transport the two sides were moved that much further apart. That matters only for carriers that heat excites across it, and leaves the masses as they are.

A series can swing between its points, so 24 further k-points beside the edges were calculated and kept out of the fit:

| k | V1 calculated | V1 fitted | C1 calculated | C1 fitted |
| --- | --- | --- | --- | --- |
| (0.005, −0.012, −0.007) | 1.4691 | 1.4691 | 5.0621 | 5.0621 |
| (−0.026, −0.009, 0.019) | 1.4686 | 1.4686 | 5.0657 | 5.0659 |
| (−0.016, 0.032, −0.047) | 1.4670 | 1.4670 | 5.0748 | 5.0750 |
| (−0.068, 0.059, 0.038) | 1.4646 | 1.4647 | 5.1009 | 5.1009 |
| (0.005, −0.012, 0.159) | 1.4506 | 1.4505 | 5.1517 | 5.1515 |
| (−0.026, −0.009, 0.185) | 1.4441 | 1.4439 | 5.1842 | 5.1852 |
| (−0.016, 0.032, 0.12) | 1.4583 | 1.4584 | 5.1176 | 5.1173 |
| (−0.068, 0.059, 0.205) | 1.4379 | 1.4380 | 5.2364 | 5.2352 |
| (0.005, 0.155, −0.007) | 1.4586 | 1.4587 | 5.1606 | 5.1604 |
| (−0.026, 0.158, 0.019) | 1.4577 | 1.4578 | 5.1681 | 5.1677 |
| (−0.016, 0.199, −0.047) | 1.4508 | 1.4508 | 5.2283 | 5.2290 |
| (−0.068, 0.226, 0.038) | 1.4447 | 1.4446 | 5.2834 | 5.2832 |
| (0.005, 0.155, 0.159) | 1.4439 | 1.4438 | 5.2434 | 5.2445 |
| (−0.026, 0.158, 0.185) | 1.4383 | 1.4386 | 5.2775 | 5.2754 |
| (−0.016, 0.199, 0.12) | 1.4444 | 1.4444 | 5.2656 | 5.2652 |
| (−0.068, 0.226, 0.205) | 1.4269 | 1.4279 | 5.4015 | 5.3903 |
| (0.171, −0.012, −0.007) | 1.4567 | 1.4567 | 5.1826 | 5.1827 |
| (0.14, −0.009, 0.019) | 1.4605 | 1.4606 | 5.1452 | 5.1448 |
| (0.15, 0.032, −0.047) | 1.4576 | 1.4576 | 5.1672 | 5.1667 |
| (0.099, 0.059, 0.038) | 1.4626 | 1.4626 | 5.1220 | 5.1218 |
| (0.171, 0.155, −0.007) | 1.4460 | 1.4460 | 5.2756 | 5.2758 |
| (0.14, 0.158, 0.019) | 1.4496 | 1.4496 | 5.2438 | 5.2449 |
| (0.15, 0.199, −0.047) | 1.4412 | 1.4414 | 5.3140 | 5.3132 |
| (0.099, 0.226, 0.038) | 1.4427 | 1.4426 | 5.3028 | 5.3018 |

Over all the bands, weighted by how near each level is to its edge, the root mean square miss is 0.9 meV. The series doesn't overshoot the calculated edges.

### Valleys and band edges

A valley is a minimum of a band's distance from the gap. Minima with a barrier of under 15 meV between them count as one valley, which is placed at a point of symmetry if it holds one, and its depth is that of its lowest point. These lie within 0.3 eV of their edge. Copies are those that symmetry makes, less any that are joined in that way, and more copies or bands hold more carriers at the same energy.

| Carriers | k | Depth (eV) | Copies | Bands |
| --- | --- | --- | --- | --- |
| holes | (0, 0, 0) | 0.000 | 1 | 1 |
| holes | (0.5, 0.5, 0.5) | 0.039 | 1 | 2 |
| holes | (0, 0.5, 0.5) | 0.151 | 1 | 1 |
| holes | (0.5, 0, 0.5) | 0.153 | 1 | 1 |
| holes | (0, 0, 0) | 0.180 | 1 | 3 |
| holes | (0, 0, 0) | 0.222 | 1 | 2 |
| holes | (0, 0, 0) | 0.285 | 1 | 1 |
| electrons | (0, 0, 0) | 0.000 | 1 | 1 |

The highest valence band is 0.13 eV wide among the calculated points, and the lowest conduction band 1.20 eV.

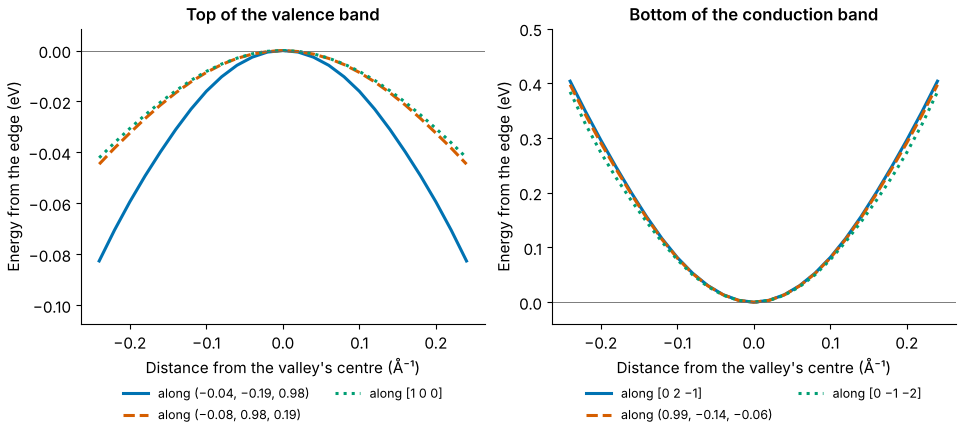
The interpolated bands of Cs5NaSb2O8 (F1) near each edge, in r²SCAN, along the three principal axes of that side's conductivity. Thick lines are the band at the edge, and thin ones any of the next three that come into view. The two panels have their own scales.

The band at the holes' edge, in eV from that edge, through k = (0, 0, 0):

| Distance (Å⁻¹) | Along (−0.04, −0.19, 0.98) | Along (−0.08, 0.98, 0.19) | Along [1 0 0] |
| --- | --- | --- | --- |
| −0.24 | −0.0826 | −0.0446 | −0.0421 |
| −0.22 | −0.0705 | −0.0383 | −0.0362 |
| −0.20 | −0.0594 | −0.0324 | −0.0306 |
| −0.18 | −0.0492 | −0.0267 | −0.0253 |
| −0.16 | −0.0398 | −0.0214 | −0.0203 |
| −0.14 | −0.0310 | −0.0166 | −0.0158 |
| −0.12 | −0.0230 | −0.0123 | −0.0117 |
| −0.10 | −0.0160 | −0.0086 | −0.0082 |
| −0.08 | −0.0103 | −0.0055 | −0.0053 |
| −0.06 | −0.0058 | −0.0031 | −0.0030 |
| −0.04 | −0.0026 | −0.0014 | −0.0013 |
| −0.02 | −0.0006 | −0.0004 | −0.0003 |
| 0.00 | 0.0000 | 0.0000 | 0.0000 |
| 0.02 | −0.0006 | −0.0004 | −0.0003 |
| 0.04 | −0.0026 | −0.0014 | −0.0013 |
| 0.06 | −0.0058 | −0.0031 | −0.0030 |
| 0.08 | −0.0103 | −0.0055 | −0.0053 |
| 0.10 | −0.0160 | −0.0086 | −0.0082 |
| 0.12 | −0.0230 | −0.0123 | −0.0117 |
| 0.14 | −0.0310 | −0.0166 | −0.0158 |
| 0.16 | −0.0398 | −0.0214 | −0.0203 |
| 0.18 | −0.0492 | −0.0267 | −0.0253 |
| 0.20 | −0.0594 | −0.0324 | −0.0306 |
| 0.22 | −0.0705 | −0.0383 | −0.0362 |
| 0.24 | −0.0826 | −0.0446 | −0.0421 |

Its rise is its mean move away from the gap at ±0.04 Å⁻¹, and a parabola has m/mₑ = 3.81 eV Å² × k² over that rise. These masses are the fitted series' at this one point, and the next section's average over all the warm carriers.

| Along | Rise (meV) | Mass (mₑ) |
| --- | --- | --- |
| (−0.04, −0.19, 0.98) | 2.60 | 2.3 |
| (−0.08, 0.98, 0.19) | 1.40 | 4.4 |
| [1 0 0] | 1.30 | 4.7 |

The band at the electrons' edge, in eV from that edge, through k = (0, 0, 0):

| Distance (Å⁻¹) | Along [0 2 −1] | Along (0.99, −0.14, −0.06) | Along [0 −1 −2] |
| --- | --- | --- | --- |
| −0.24 | 0.4040 | 0.3975 | 0.3844 |
| −0.22 | 0.3488 | 0.3425 | 0.3257 |
| −0.20 | 0.2966 | 0.2914 | 0.2738 |
| −0.18 | 0.2472 | 0.2433 | 0.2276 |
| −0.16 | 0.2002 | 0.1974 | 0.1857 |
| −0.14 | 0.1562 | 0.1541 | 0.1466 |
| −0.12 | 0.1164 | 0.1148 | 0.1103 |
| −0.10 | 0.0818 | 0.0807 | 0.0777 |
| −0.08 | 0.0531 | 0.0523 | 0.0501 |
| −0.06 | 0.0304 | 0.0299 | 0.0284 |
| −0.04 | 0.0137 | 0.0135 | 0.0128 |
| −0.02 | 0.0035 | 0.0034 | 0.0032 |
| 0.00 | 0.0000 | 0.0000 | 0.0000 |
| 0.02 | 0.0035 | 0.0034 | 0.0032 |
| 0.04 | 0.0137 | 0.0135 | 0.0128 |
| 0.06 | 0.0304 | 0.0299 | 0.0284 |
| 0.08 | 0.0531 | 0.0523 | 0.0501 |
| 0.10 | 0.0818 | 0.0807 | 0.0777 |
| 0.12 | 0.1164 | 0.1148 | 0.1103 |
| 0.14 | 0.1562 | 0.1541 | 0.1466 |
| 0.16 | 0.2002 | 0.1974 | 0.1857 |
| 0.18 | 0.2472 | 0.2433 | 0.2276 |
| 0.20 | 0.2966 | 0.2914 | 0.2738 |
| 0.22 | 0.3488 | 0.3425 | 0.3257 |
| 0.24 | 0.4040 | 0.3975 | 0.3844 |

Its rises and masses are found in the same way.

| Along | Rise (meV) | Mass (mₑ) |
| --- | --- | --- |
| [0 2 −1] | 13.70 | 0.44 |
| (0.99, −0.14, −0.06) | 13.50 | 0.45 |
| [0 −1 −2] | 12.80 | 0.48 |

### Effective masses

The mass that counts for conduction averages over every valley and band that the carriers occupy. With one time τ between collisions, σ = ne²τ/m, so the calculated σ/τ and n give the tensor 1/m without any knowledge of τ.

For holes at 300 K, BoltzTraP2 returned these densities and conductivities, with σ/τ in 10¹⁶ S/(m s):

| Fermi level into the band (eV) | Holes per cm³ | xx | xy | xz | yy | yz | zz |
| --- | --- | --- | --- | --- | --- | --- | --- |
| −0.270 | 1.14×10¹⁶ | 0.0030 | 0.0000 | −0.0001 | 0.0034 | −0.0003 | 0.0048 |
| −0.250 | 2.47×10¹⁶ | 0.0064 | 0.0000 | −0.0002 | 0.0073 | −0.0006 | 0.0104 |
| −0.230 | 5.35×10¹⁶ | 0.0139 | −0.0001 | −0.0004 | 0.0159 | −0.0013 | 0.0225 |
| −0.210 | 1.16×10¹⁷ | 0.0302 | −0.0001 | −0.0009 | 0.0345 | −0.0029 | 0.0489 |
| −0.190 | 2.51×10¹⁷ | 0.0655 | −0.0003 | −0.0019 | 0.0749 | −0.0062 | 0.1059 |
| −0.170 | 5.45×10¹⁷ | 0.1419 | −0.0006 | −0.0041 | 0.1623 | −0.0135 | 0.2295 |
| −0.150 | 1.18×10¹⁸ | 0.3074 | −0.0014 | −0.0088 | 0.3516 | −0.0292 | 0.4971 |
| −0.130 | 2.56×10¹⁸ | 0.6654 | −0.0029 | −0.0191 | 0.7611 | −0.0633 | 1.0761 |
| −0.110 | 5.54×10¹⁸ | 1.4382 | −0.0063 | −0.0413 | 1.6455 | −0.1368 | 2.3255 |
| −0.090 | 1.20×10¹⁹ | 3.0985 | −0.0137 | −0.0890 | 3.5463 | −0.2950 | 5.0076 |
| −0.070 | 2.57×10¹⁹ | 6.6290 | −0.0293 | −0.1905 | 7.5937 | −0.6321 | 10.7034 |
| −0.050 | 5.48×10¹⁹ | 13.9816 | −0.0623 | −0.4021 | 16.0447 | −1.3377 | 22.5308 |

Between those rows, the 1.0×10¹⁷ holes per cm³ of a net doping of 10¹⁷ have this σ/τ, in the same unit:

```
    0.026037    -0.000115    -0.000748
   -0.000115     0.029779    -0.002476
   -0.000748    -0.002476     0.042120
```

Dividing by ne²/mₑ = 0.2818, also in that unit, gives 1/m in 1/mₑ:

```
    0.09240    -0.00041    -0.00265
   -0.00041     0.10568    -0.00879
   -0.00265    -0.00879     0.14947
```

Its principal masses are 6.6 along (−0.04, −0.19, 0.98), 9.6 along (−0.08, 0.98, 0.19) and 11 along [1 0 0]. The conductivity mass of grains side by side is their harmonic mean, 8.63 mₑ. The Fermi level lies 0.214 eV from the edge, inside the gap, where one parabolic band of free electrons would hold 6.42×10¹⁵ per cm³. The density-of-states mass is therefore (1.00×10¹⁷/6.42×10¹⁵)^(2/3) = 6.24 mₑ.

With four different tenths of the k-points left out of the fit, though never the two at the edges, the conductivity mass is 8.630, 8.663, 8.634 and 8.660. Its largest change, 0.031 mₑ, is taken as the error from the sampling.

For electrons at 300 K, BoltzTraP2 returned these densities and conductivities, with σ/τ in 10¹⁶ S/(m s):

| Fermi level into the band (eV) | Electrons per cm³ | xx | xy | xz | yy | yz | zz |
| --- | --- | --- | --- | --- | --- | --- | --- |
| −0.170 | 1.13×10¹⁶ | 0.0667 | −0.0001 | −0.0004 | 0.0668 | −0.0015 | 0.0643 |
| −0.150 | 2.45×10¹⁶ | 0.1444 | −0.0002 | −0.0008 | 0.1446 | −0.0033 | 0.1393 |
| −0.130 | 5.30×10¹⁶ | 0.3127 | −0.0004 | −0.0017 | 0.3132 | −0.0071 | 0.3016 |
| −0.110 | 1.15×10¹⁷ | 0.6761 | −0.0009 | −0.0037 | 0.6770 | −0.0153 | 0.6519 |
| −0.090 | 2.47×10¹⁷ | 1.4571 | −0.0019 | −0.0081 | 1.4592 | −0.0331 | 1.4050 |
| −0.070 | 5.29×10¹⁷ | 3.1199 | −0.0040 | −0.0172 | 3.1244 | −0.0708 | 3.0085 |
| −0.050 | 1.12×10¹⁸ | 6.5922 | −0.0085 | −0.0360 | 6.6016 | −0.1493 | 6.3567 |
| −0.030 | 2.31×10¹⁸ | 13.5756 | −0.0171 | −0.0728 | 13.5946 | −0.3069 | 13.0902 |
| −0.010 | 4.55×10¹⁸ | 26.7322 | −0.0325 | −0.1393 | 26.7690 | −0.6020 | 25.7758 |
| +0.010 | 8.41×10¹⁸ | 49.2406 | −0.0557 | −0.2471 | 49.3071 | −1.1034 | 47.4771 |
| +0.030 | 1.43×10¹⁹ | 83.5588 | −0.0828 | −0.4059 | 83.6690 | −1.8663 | 80.5559 |
| +0.050 | 2.25×10¹⁹ | 130.4190 | −0.1092 | −0.6339 | 130.5880 | −2.9268 | 125.6760 |
| +0.070 | 3.29×10¹⁹ | 189.0030 | −0.1412 | −0.9810 | 189.2610 | −4.3238 | 181.9120 |
| +0.090 | 4.54×10¹⁹ | 257.7560 | −0.1964 | −1.5290 | 258.1500 | −6.1091 | 247.4890 |
| +0.110 | 5.98×10¹⁹ | 335.0170 | −0.2922 | −2.3470 | 335.5790 | −8.3293 | 320.4620 |
| +0.130 | 7.61×10¹⁹ | 419.3210 | −0.4464 | −3.4539 | 420.0600 | −10.9967 | 399.1490 |

Between those rows, the 1.0×10¹⁷ electrons per cm³ of a net doping of 10¹⁷ have this σ/τ, in the same unit:

```
    0.5899    -0.0008    -0.0033
   -0.0008     0.5907    -0.0134
   -0.0033    -0.0134     0.5688
```

Dividing by ne²/mₑ = 0.2818, also in that unit, gives 1/m in 1/mₑ:

```
    2.093    -0.003    -0.012
   -0.003     2.096    -0.048
   -0.012    -0.048     2.019
```

Its principal masses are 0.47 along [0 2 −1], 0.48 along (0.99, −0.14, −0.06) and 0.50 along [0 1 2]. The conductivity mass of grains side by side is their harmonic mean, 0.483 mₑ. The Fermi level lies 0.114 eV from the edge, inside the gap, where one parabolic band of free electrons would hold 3.09×10¹⁷ per cm³. The density-of-states mass is therefore (1.00×10¹⁷/3.09×10¹⁷)^(2/3) = 0.471 mₑ.

With four different tenths of the k-points left out of the fit, though never the two at the edges, the conductivity mass is 0.4820, 0.4827, 0.4832 and 0.4808. Its largest change, 0.0024 mₑ, is taken as the error from the sampling. BoltzTraP2's four fits and sums, for both carriers, took 21 s on 4 CPUs (AMD EPYC).

Hotter carriers reach further from the edge, where a band is no longer a parabola and other valleys begin:

| Carriers | T (K) | Lightest | Middle | Heaviest | Conductivity mass | Density-of-states mass |
| --- | --- | --- | --- | --- | --- | --- |
| holes | 300 | 6.61 | 9.61 | 10.8 | 8.63 | 6.24 |
| holes | 600 | 14.0 | 17.2 | 21.0 | 16.9 | 7.66 |
| holes | 900 | 22.6 | 25.5 | over 30 | 26.2 | 8.31 |
| electrons | 300 | 0.472 | 0.477 | 0.501 | 0.483 | 0.471 |
| electrons | 600 | 0.498 | 0.504 | 0.533 | 0.511 | 0.484 |
| electrons | 900 | 0.530 | 0.538 | 0.567 | 0.545 | 0.500 |

### Polarons

A carrier in a polar crystal polarises the ions round it, and drags that cloud along. The coupling comes from the gap between the electronic permittivity ε∞ and the static one ε₀, which were calculated with the infrared response:

```
    2.911     0.000     0.000
    0.000     2.911     0.000
    0.000     0.000     2.930
```

```
    9.010     0.002     0.020
    0.002     9.009    -0.010
    0.020    -0.010     9.963
```

For long waves along x, y and z the longitudinal modes are the zeros of ε(ω), and each contributes a part of 1/ε∞ − 1/ε₀, here divided by three for the mean over the directions. The strongest are:

| Wave along | Energy (meV) | Frequency (THz) | Part of 1/ε∞ − 1/ε₀ |
| --- | --- | --- | --- |
| x | 40.2 | 9.73 | 0.0307 |
| y | 40.2 | 9.73 | 0.0307 |
| z | 40.3 | 9.75 | 0.0294 |
| x | 16.5 | 3.98 | 0.0178 |
| y | 16.5 | 3.98 | 0.0178 |
| z | 15.1 | 3.64 | 0.0123 |
| y | 12.6 | 3.05 | 0.0120 |
| x | 12.6 | 3.05 | 0.0120 |
| z | 25.3 | 6.13 | 0.0116 |
| z | 12.6 | 3.05 | 0.0100 |
| x | 94.0 | 22.74 | 0.0097 |
| y | 94.0 | 22.74 | 0.0096 |
| z | 93.5 | 22.60 | 0.0093 |
| z | 9.3 | 2.24 | 0.0044 |
| x | 11.4 | 2.75 | 0.0029 |
| y | 11.4 | 2.75 | 0.0029 |
| z | 93.4 | 22.59 | 0.0017 |
| y | 32.7 | 7.92 | 0.0013 |
| x | 32.7 | 7.92 | 0.0013 |
| y | 91.5 | 22.12 | 0.0009 |
| x | 91.5 | 22.12 | 0.0009 |

All of them add up to 0.2353. They are replaced by the one phonon that a slow carrier would absorb as often, which is 25.0 meV at 300 K.

For holes, with their conductivity mass at 300 K, Fröhlich's coupling is α = (1/ε∞ − 1/ε₀) √(m Ry/ħω) = 0.2353 × √(8.63 × 13.606/0.0250) = 16.12. Feynman's model ties the carrier by a spring to a second particle that stands for the cloud, and chooses its two frequencies v and w, in units of ω, to make the energy least. At 0 K they are 35.00 and 1.06, which binds the polaron by 761 meV. At 300 K the free energy is least for 39.68 and 2.04. The length √(ħ/mω) is 5.9 Å, so the radius is 5.9 × √(3v/(2(v² − w²))) = 1.2 Å. That is under 5 Å, no more than a few bonds, so the continuum fails: its binding isn't to be believed, and its mass and mobility aren't given. Such a carrier is likely to trap itself on one site and move by hopping.

For electrons, with their conductivity mass at 300 K, Fröhlich's coupling is α = (1/ε∞ − 1/ε₀) √(m Ry/ħω) = 0.2353 × √(0.483 × 13.606/0.0250) = 3.81. Feynman's model ties the carrier by a spring to a second particle that stands for the cloud, and chooses its two frequencies v and w, in units of ω, to make the energy least. At 0 K they are 3.61 and 2.41, which binds the polaron by 101 meV. At 300 K the free energy is least for 9.04 and 5.77. The length √(ħ/mω) is 25.1 Å, so the radius is 25.1 × √(3v/(2(v² − w²))) = 13 Å. That spans many atoms, so the continuum applies. The mass rises by a factor of about (v/w)² = 2.45, and Hellwarth and Biaggio's formula gives a mobility of 9.6 cm²/(V s).

| Carriers | T (K) | Phonon (meV) | α | v | w | Radius (Å) | Mobility (cm²/(V s)) |
| --- | --- | --- | --- | --- | --- | --- | --- |
| holes | 300 | 25.0 | 16.12 | 39.68 | 2.04 | 1.2 | none |
| holes | 600 | 25.7 | 15.90 | 42.90 | 5.11 | 1.1 | none |
| holes | 900 | 25.7 | 15.90 | 48.15 | 9.45 | 1.1 | none |
| electrons | 300 | 25.0 | 3.81 | 9.04 | 5.77 | 13 | 9.6 |
| electrons | 600 | 25.7 | 3.76 | 15.77 | 11.57 | 11 | 7.3 |
| electrons | 900 | 25.7 | 3.76 | 22.67 | 17.69 | 10 | 6.3 |

The model takes one round, parabolic band, with its mass at 300 K in every row, and one phonon, and leaves out the short-range pull of the lattice, which can trap a carrier even where the radius is large. Unlike the Boltzmann solver below, it allows for a collision that only deflects a carrier slightly, and doesn't follow hot carriers into other parts of the bands.

### Deformation potentials

A sound wave scatters a carrier by moving its level. So the cell was stretched and sheared by 1% in each of the six ways, which takes 6 distinct runs, and every level was followed on a 3×3×3 mesh, without spin–orbit coupling. The atoms shift with each strain, as they would in a sound wave, by the linear response of the potential PET-MAD, at most 0.060 Å here. Without rVV10 the cell isn't quite at rest, so a strain can lower the energy. A periodic cell has no vacuum to measure from, so levels are measured from the mean electrostatic potential at the atoms' cores. The table has the highest valence and lowest conduction levels on that mesh.

For the unstrained cell VASP printed:

```
       N       E                     dE             d eps       ncg     rms          rms(c)
DAV:   1    -0.528254516128E+03   -0.52825E+03   -0.65666E+00  6940   0.214E+01    0.373E+00
DAV:   2    -0.528278257783E+03   -0.23742E-01   -0.62190E-01  8960   0.645E+00    0.392E+00
DAV:   3    -0.528279595395E+03   -0.13376E-02   -0.35220E-02  8840   0.116E+00    0.339E+00
DAV:   4    -0.528280874474E+03   -0.12791E-02   -0.26836E-02  8370   0.159E+00    0.116E+00
DAV:   5    -0.528278068293E+03    0.28062E-02   -0.79733E-03  8350   0.752E-01    0.460E-01
DAV:   6    -0.528277460484E+03    0.60781E-03   -0.54031E-03  7930   0.365E-01    0.268E-01
DAV:   7    -0.528277436151E+03    0.24333E-04   -0.29017E-04  5060   0.137E-01    0.245E-01
DAV:   8    -0.528277358196E+03    0.77955E-04   -0.21804E-04  4410   0.201E-01    0.104E-01
DAV:   9    -0.528277258441E+03    0.99755E-04   -0.76592E-05  3510   0.161E-01    0.525E-02
DAV:  10    -0.528277226389E+03    0.32053E-04   -0.42642E-04  4700   0.173E-01    0.216E-02
DAV:  11    -0.528277225891E+03    0.49797E-06   -0.50862E-05  3320   0.114E-01
   1 F= -.52827723E+03 E0= -.52827723E+03  d E =-.465876E-29
```

Its potentials at the cores, in eV, are O −120.0727, O −120.0721, O −120.0714, O −120.0707, O −120.0654, O −119.9703, O −120.0620, O −119.9693, O −120.0660, O −119.9702, O −120.0617, O −119.9694, O −119.9681, O −119.9680, O −119.9664, O −119.9664, Na −49.6478, Na −49.6477, Sb −89.2009, Sb −89.2009, Sb −89.2027, Sb −89.2026, Cs −74.5363, Cs −74.5364, Cs −74.9861, Cs −74.9862, Cs −74.9708, Cs −74.9708, Cs −74.5355, Cs −75.0611, Cs −74.5355 and Cs −75.0611. A shift in the table is the change in a level less the change in their mean.

| Strain | Energy change (meV) | Core potential (eV) | Valence top (eV) | Conduction bottom (eV) | Top's shift (meV) | Bottom's shift (meV) |
| --- | --- | --- | --- | --- | --- | --- |
| none | 0.0 | −97.6429 | 1.4673 | 5.0605 | 0.0 | 0.0 |
| +xx | −33.4 | −97.7103 | 1.4121 | 4.9761 | +12.2 | −17.0 |
| +yy | −31.6 | −97.7120 | 1.4099 | 4.9743 | +11.7 | −17.1 |
| +zz | −32.1 | −97.7132 | 1.4033 | 4.9794 | +6.3 | −10.8 |
| +yz | 1.3 | −97.6428 | 1.4697 | 5.0620 | +2.3 | +1.4 |
| +xz | 1.0 | −97.6405 | 1.4725 | 5.0596 | +2.8 | −3.3 |
| +xy | 2.0 | −97.6420 | 1.4685 | 5.0613 | +0.3 | −0.1 |

A deformation potential is the size of a level's shift over the strain. AMSET takes each level's own. To sum them up, each level counts by exp(−ΔE/30 meV), where ΔE is its distance from the edge. These levels have 64% of the weight at the holes' edge, with their potentials in eV:

| Level | k | ΔE (meV) | Weight | xx | yy | zz | yz | xz | xy |
| --- | --- | --- | --- | --- | --- | --- | --- | --- | --- |
| V1 | (0, 0, 0) | 0 | 0.192 | 1.22 | 1.17 | 0.63 | 0.23 | 0.28 | 0.03 |
| V1 | (0.333, 0, 0) | 42 | 0.048 | 1.28 | 1.08 | 1.26 | 0.08 | 0.29 | 0.02 |
| V1 | (−0.333, 0, 0) | 42 | 0.048 | 1.28 | 1.08 | 1.26 | 0.08 | 0.29 | 0.02 |
| V1 | (0, 0.333, 0) | 43 | 0.045 | 1.09 | 1.27 | 1.30 | 0.20 | 0.28 | 0.04 |
| V1 | (0, −0.333, 0) | 43 | 0.045 | 1.09 | 1.27 | 1.30 | 0.20 | 0.28 | 0.04 |
| V1 | (0.333, 0.333, −0.333) | 57 | 0.028 | 1.27 | 1.34 | 1.81 | 0.03 | 0.03 | 0.39 |
| V1 | (−0.333, −0.333, 0.333) | 57 | 0.028 | 1.27 | 1.34 | 1.81 | 0.03 | 0.03 | 0.39 |
| V1 | (0.333, −0.333, 0.333) | 58 | 0.028 | 1.23 | 1.32 | 1.85 | 0.04 | 0.57 | 0.34 |
| V1 | (−0.333, 0.333, −0.333) | 58 | 0.028 | 1.23 | 1.32 | 1.85 | 0.04 | 0.57 | 0.34 |
| V1 | (0.333, −0.333, −0.333) | 62 | 0.024 | 1.29 | 1.21 | 1.85 | 0.26 | 0.35 | 0.09 |
| V1 | (−0.333, 0.333, 0.333) | 62 | 0.024 | 1.29 | 1.21 | 1.85 | 0.26 | 0.35 | 0.09 |
| V1 | (0.333, 0.333, 0.333) | 62 | 0.024 | 1.27 | 1.22 | 1.86 | 0.18 | 0.25 | 0.20 |
| V1 | (−0.333, −0.333, −0.333) | 62 | 0.024 | 1.27 | 1.22 | 1.86 | 0.18 | 0.25 | 0.20 |
| V1 | (0.333, −0.333, 0) | 72 | 0.018 | 1.26 | 1.31 | 2.12 | 0.11 | 0.44 | 0.36 |
| V1 | (−0.333, 0.333, 0) | 72 | 0.018 | 1.26 | 1.31 | 2.12 | 0.11 | 0.44 | 0.36 |
| V1 | (0.333, 0.333, 0) | 72 | 0.017 | 1.29 | 1.35 | 2.07 | 0.04 | 0.13 | 0.38 |

The mean over all the levels is:

```
    1.26     0.14     0.29
    0.14     1.28     0.15
    0.29     0.15     1.50
```

These levels have 100% of the weight at the electrons' edge, with their potentials in eV:

| Level | k | ΔE (meV) | Weight | xx | yy | zz | yz | xz | xy |
| --- | --- | --- | --- | --- | --- | --- | --- | --- | --- |
| C1 | (0, 0, 0) | 0 | 1.000 | 1.70 | 1.71 | 1.08 | 0.14 | 0.33 | 0.01 |

### Mobility from the Boltzmann equation

AMSET 0.6.0 sums each state's rate of scattering into all the others, weighted by the overlaps of their orbitals (from the strained runs' mesh, without spin–orbit coupling), and then solves the Boltzmann equation with each state's own time. It counts polar optical phonons, from the permittivities and the one effective phonon above; sound waves, from the deformation potentials and the elastic constants; and ionised dopants, screened by the carriers. The carriers aren't allowed to screen the phonons' fields. To shorten its table of energies, AMSET is given a gap of 25 kT at most, which shows in the Fermi levels that it prints and lets heat excite too many carriers. That can spoil the conductivity and the Seebeck coefficient of the lightest doping, of which only the mobility is used. The elastic constants from the calculation of the elasticity, in GPa, were:

```
   48.5    21.6    27.3    -0.3     0.6    -0.1
   21.6    48.5    27.7     1.2    -0.3     0.0
   27.3    27.7    51.0    -1.5    -0.7    -0.3
   -0.3     1.2    -1.5     5.9     0.7    -1.4
    0.6    -0.3    -0.7     0.7     4.6    -2.9
   -0.1     0.0    -0.3    -1.4    -2.9    15.9
```

For electrons at 300 K the rates were summed on a 29×29×27 mesh. Its first doping is so light that it stands for the pure crystal, and a negative one means electrons. AMSET printed:

```
DOS parameters:
  ├── emin: -0.13 eV
  ├── emax: 1.28 eV
  ├── dos weight: 2
  └── n points: 325
Generating tetrahedral DOS:
  └── time: 0.8609 s
Intrinsic DOS Fermi level: 0.3231 eV
Calculated Fermi levels:
  conc [cm⁻³]    temp [K]    E_fermi [eV]
-------------  ----------  --------------
    -1.00e+15         300          0.4168
    -3.00e+17         300          0.5638
    -1.00e+18         300          0.5957
    -3.00e+18         300          0.6263
    -1.00e+19         300          0.6648
    -3.00e+19         300          0.7134
    -1.00e+20         300          0.8042
Calculated Fermi–Dirac cut-offs:
  ├── min: 0.624 eV
  └── max: 1.077 eV
Scattering mechanisms to be calculated: ADP, IMP, POP
Initializing deformation potential interpolator
Inverse screening length (β) and impurity concentration (Nᵢᵢ):
  conc [cm⁻³]    temp [K]    β² [a₀⁻²]    Nᵢᵢ [cm⁻³]
-------------  ----------  -----------  ------------
    -1.00e+15         300     2.24e-07      1.00e+15
    -3.00e+17         300     6.23e-05      3.00e+17
    -1.00e+18         300     2.02e-04      1.00e+18
    -3.00e+18         300     5.60e-04      3.00e+18
    -1.00e+19         300     1.50e-03      1.00e+19
    -3.00e+19         300     2.97e-03      3.00e+19
    -1.00e+20         300     5.35e-03      1.00e+20
Initializing POP scattering
  ├── average N_po: 0.6134
  ├── ω_po: 37.98 2π THz
  └── ħω: 0.0250 eV
Forking 16 processes to calculate scattering
  └── time: 0.5981 s
Scattering information:
  └── # ir k-points: 11354
Calculating rates for spin-up band 1
  ├── # k-points within Fermi–Dirac cut-offs: 0
  └── time: 0.0086 s
Calculating rates for spin-up band 2
  ├── # k-points within Fermi–Dirac cut-offs: 5267
  └── time: 1337.6080 s
Calculating rates for spin-up band 3
  ├── # k-points within Fermi–Dirac cut-offs: 0
  └── time: 0.0043 s
Interpolating missing scattering rates
  └── time: 0.0396 s
Filling scattering rates [s⁻¹] outside FD cutoffs with:
  conc [cm⁻³]    temp [K]       ADP       IMP       POP
-------------  ----------  --------  --------  --------
    -1.00e+15         300  3.10e+12  1.73e+10  3.94e+14
    -3.00e+17         300  3.10e+12  5.58e+11  3.94e+14
    -1.00e+18         300  3.10e+12  1.30e+12  3.94e+14
    -3.00e+18         300  3.10e+12  2.79e+12  3.94e+14
    -1.00e+19         300  3.10e+12  6.29e+12  3.94e+14
    -3.00e+19         300  3.10e+12  1.33e+13  3.92e+14
    -1.00e+20         300  3.10e+12  3.09e+13  3.90e+14
Calculating conductivity, Seebeck, and electronic thermal conductivity
  └── time: 0.4833 s
Calculating overall mobility
  └── time: 0.3873 s
Average conductivity (σ), Seebeck (S) and mobility (μ) results:
  conc [cm⁻³]    temp [K]    σ [S/m]    S [µV/K]    μ [cm²/Vs]
-------------  ----------  ---------  ----------  ------------
    -1.00e+15         300   1.96e-01   -9.48e+02          11.8
    -3.00e+17         300   5.45e+01   -4.67e+02          11.3
    -1.00e+18         300   1.75e+02   -3.68e+02          11.0
    -3.00e+18         300   4.99e+02   -2.80e+02          10.4
    -1.00e+19         300   1.52e+03   -1.93e+02           9.5
    -3.00e+19         300   4.24e+03   -1.24e+02           8.8
    -1.00e+20         300   1.29e+04   -6.52e+01           8.0
```

Without the dopants' scattering, the mobility that it returned for the pure crystal is, in cm²/(V s):

```
   11.99     0.28    -0.36
    0.28    12.01    -0.54
   -0.36    -0.54    11.54
```

Its mean is 11.8, and a coarser mesh of 23×23×21 gives 11.9. Single entries are less sure, and any that symmetry forbids come from the mesh. By how much the mobility falls as each cause's rates rise, the scattering is 100% by polar optical phonons and under 1% by sound waves' deformation of the bands. With a mass of 0.483 mₑ the time between collisions is τ = μm/e = 3.3 fs. The thermal speed √(3kT/m) is 1.7 Å/fs, so the free path is 5.5 Å. That is only a few atomic spacings, so band transport is doubtful here. AMSET's two meshes together took 1779 s on 16 CPUs (Intel Xeon).

| Electrons per cm³ | Fermi level into the band (eV) | μ xx | μ yy | μ zz | Mean μ | Mean without the dopants' scattering |
| --- | --- | --- | --- | --- | --- | --- |
| 3×10¹⁷ | −0.083 | 11.5 | 11.5 | 11.1 | 11.3 | 11.8 |
| 10¹⁸ | −0.051 | 11.1 | 11.1 | 10.7 | 11.0 | 11.6 |
| 3×10¹⁸ | −0.020 | 10.5 | 10.5 | 10.1 | 10.4 | 11.1 |
| 10¹⁹ | +0.018 | 9.62 | 9.64 | 9.28 | 9.52 | 10.2 |
| 3×10¹⁹ | +0.067 | 8.93 | 8.95 | 8.60 | 8.83 | 9.53 |
| 10²⁰ | +0.158 | 8.19 | 8.20 | 7.74 | 8.04 | 8.97 |

For electrons at 600 K the rates were summed on a 21×21×19 mesh. Its first doping is so light that it stands for the pure crystal, and a negative one means electrons. AMSET printed:

```
Average conductivity (σ), Seebeck (S) and mobility (μ) results:
  conc [cm⁻³]    temp [K]    σ [S/m]    S [µV/K]    μ [cm²/Vs]
-------------  ----------  ---------  ----------  ------------
    -1.00e+15         600   9.37e-02   -1.04e+03           4.8
    -3.00e+17         600   2.28e+01   -5.82e+02           4.7
    -1.00e+18         600   7.53e+01   -4.79e+02           4.7
    -3.00e+18         600   2.23e+02   -3.86e+02           4.6
    -1.00e+19         600   7.23e+02   -2.88e+02           4.5
    -3.00e+19         600   2.08e+03   -2.03e+02           4.3
    -1.00e+20         600   6.42e+03   -1.25e+02           4.0
    -3.00e+20         600   1.75e+04   -7.38e+01           3.6
```

Without the dopants' scattering, the mobility that it returned for the pure crystal is, in cm²/(V s):

```
    4.84     0.12    -0.16
    0.12     4.85    -0.24
   -0.16    -0.24     4.65
```

Its mean is 4.78, and a coarser mesh of 15×15×15 gives 5.11. By how much the mobility falls as each cause's rates rise, the scattering is 100% by polar optical phonons and under 1% by sound waves' deformation of the bands. With a mass of 0.511 mₑ the time between collisions is τ = μm/e = 1.4 fs. The thermal speed √(3kT/m) is 2.3 Å/fs, so the free path is 3.2 Å. That is only a few atomic spacings, so band transport is doubtful here. AMSET's two meshes together took 1395 s on 16 CPUs (AMD EPYC).

| Electrons per cm³ | Fermi level into the band (eV) | μ xx | μ yy | μ zz | Mean μ | Mean without the dopants' scattering |
| --- | --- | --- | --- | --- | --- | --- |
| 3×10¹⁷ | −0.222 | 4.79 | 4.80 | 4.61 | 4.74 | 4.77 |
| 10¹⁸ | −0.159 | 4.75 | 4.77 | 4.57 | 4.70 | 4.76 |
| 3×10¹⁸ | −0.101 | 4.69 | 4.70 | 4.51 | 4.63 | 4.73 |
| 10¹⁹ | −0.034 | 4.57 | 4.58 | 4.39 | 4.51 | 4.65 |
| 3×10¹⁹ | +0.037 | 4.38 | 4.39 | 4.20 | 4.32 | 4.49 |
| 10²⁰ | +0.143 | 4.06 | 4.07 | 3.90 | 4.01 | 4.22 |
| 3×10²⁰ | +0.300 | 3.63 | 3.64 | 3.68 | 3.65 | 3.92 |

For electrons at 900 K the rates were summed on a 15×15×13 mesh. Its first doping is so light that it stands for the pure crystal, and a negative one means electrons. AMSET printed:

```
Average conductivity (σ), Seebeck (S) and mobility (μ) results:
  conc [cm⁻³]    temp [K]    σ [S/m]    S [µV/K]    μ [cm²/Vs]
-------------  ----------  ---------  ----------  ------------
    -1.00e+15         900   7.33e-02   -1.08e+03           3.0
    -3.00e+17         900   1.45e+01   -6.41e+02           3.0
    -1.00e+18         900   4.82e+01   -5.37e+02           3.0
    -3.00e+18         900   1.43e+02   -4.44e+02           3.0
    -1.00e+19         900   4.70e+02   -3.43e+02           2.9
    -3.00e+19         900   1.36e+03   -2.54e+02           2.8
    -1.00e+20         900   4.26e+03   -1.66e+02           2.7
    -3.00e+20         900   1.15e+04   -9.67e+01           2.4
```

Without the dopants' scattering, the mobility that it returned for the pure crystal is, in cm²/(V s):

```
    3.05     0.09    -0.12
    0.09     3.06    -0.18
   -0.12    -0.18     2.99
```

Its mean is 3.03, and a coarser mesh of 11×11×11 gives 3.19. By how much the mobility falls as each cause's rates rise, the scattering is 99% by polar optical phonons and 1% by sound waves' deformation of the bands. With a mass of 0.545 mₑ the time between collisions is τ = μm/e = 0.94 fs. The thermal speed √(3kT/m) is 2.7 Å/fs, so the free path is 2.6 Å. That is no more than an atomic spacing, so the Boltzmann equation has failed here, and the value shows only that the mobility is low. AMSET's two meshes together took 1322 s on 16 CPUs (AMD EPYC).

| Electrons per cm³ | Fermi level into the band (eV) | μ xx | μ yy | μ zz | Mean μ | Mean without the dopants' scattering |
| --- | --- | --- | --- | --- | --- | --- |
| 3×10¹⁷ | −0.382 | 3.04 | 3.05 | 2.97 | 3.02 | 3.03 |
| 10¹⁸ | −0.288 | 3.02 | 3.04 | 2.96 | 3.01 | 3.03 |
| 3×10¹⁸ | −0.202 | 3.00 | 3.01 | 2.94 | 2.98 | 3.02 |
| 10¹⁹ | −0.105 | 2.95 | 2.96 | 2.89 | 2.93 | 2.99 |
| 3×10¹⁹ | −0.009 | 2.85 | 2.86 | 2.80 | 2.84 | 2.91 |
| 10²⁰ | +0.119 | 2.66 | 2.67 | 2.63 | 2.66 | 2.75 |
| 3×10²⁰ | +0.287 | 2.36 | 2.37 | 2.44 | 2.39 | 2.51 |

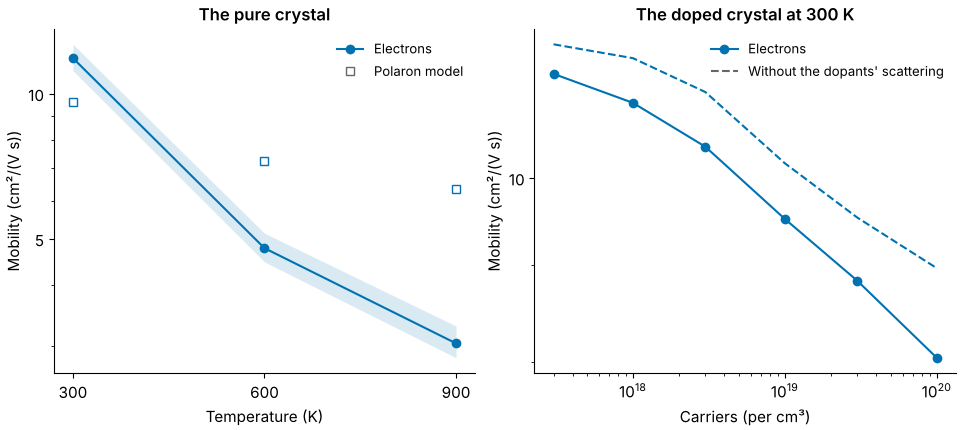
The mobility of electrons in Cs5NaSb2O8 (F1), from the Boltzmann equation with calculated scattering rates. Lines are means over the three directions, and the shading on the left runs from the worst direction to the best. Open squares are the polaron model's values, which count polar phonons alone and keep the mass at 300 K. On the right each carrier comes from one singly charged dopant. The free path is too short for the Boltzmann equation for electrons at 900 K.

### Rates of scattering

A carrier can emit a polar phonon only once it has that much energy, so that rate steps up there. Dopants scatter slow carriers most.

At 300 K AMSET returned these rates for electrons, per ps, averaged over the states in each range of energy. The dopants' are for 10¹⁹ per cm³.

| Energy from the edge (eV) | States | Deformation | Dopants | Polar phonons |
| --- | --- | --- | --- | --- |
| 0.004 | 7 | 0.128 | 41.9 | 178 |
| 0.012 | 20 | 0.280 | 53.0 | 172 |
| 0.024 | 30 | 0.471 | 44.0 | 166 |
| 0.030 | 24 | 0.514 | 37.5 | 272 |
| 0.044 | 42 | 0.688 | 30.7 | 393 |
| 0.052 | 48 | 0.787 | 26.4 | 418 |
| 0.064 | 32 | 0.889 | 22.6 | 426 |
| 0.070 | 50 | 0.944 | 20.9 | 431 |
| 0.084 | 56 | 1.13 | 18.0 | 427 |
| 0.091 | 56 | 1.21 | 16.6 | 427 |
| 0.101 | 72 | 1.31 | 14.8 | 428 |
| 0.110 | 28 | 1.37 | 14.3 | 427 |
| 0.122 | 66 | 1.51 | 12.8 | 420 |
| 0.129 | 88 | 1.70 | 12.2 | 418 |
| 0.142 | 106 | 1.77 | 11.0 | 418 |
| 0.150 | 24 | 1.98 | 10.4 | 417 |
| 0.161 | 82 | 2.03 | 9.77 | 414 |
| 0.169 | 90 | 2.12 | 9.55 | 413 |
| 0.179 | 98 | 2.33 | 8.88 | 410 |
| 0.190 | 64 | 2.42 | 8.26 | 411 |
| 0.198 | 122 | 2.54 | 8.06 | 412 |
| 0.209 | 98 | 2.65 | 7.67 | 410 |
| 0.217 | 66 | 2.84 | 7.57 | 408 |
| 0.230 | 106 | 2.98 | 6.88 | 408 |

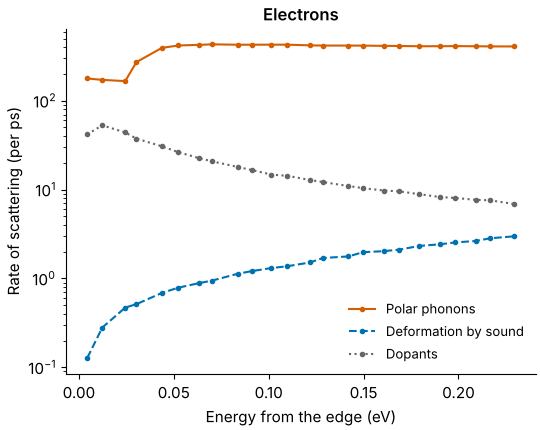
The rates at which electrons in Cs5NaSb2O8 (F1) are scattered at 300 K, by cause, averaged over the states at each energy. The dopants' rate is for the doping that the table gives.

### The undoped crystal, and its dopants

A band holds carriers as N = 2(m kT/2πħ²)^(3/2) levels at its edge would, with m the density-of-states mass above. Heat then excites nᵢ = √(N_c N_v) exp(−E_g/2kT) of each kind. The gap is 3.592 + 2.967 = 6.559 eV, with the correction from the dielectric-dependent hybrid of r²SCAN, and is kept at its value for atoms at rest. Hybrids differ in how much exact exchange they mix in, and so in the gap. In the calculation of this polymorph's optics, HSE06 widens it by 4.638 − 3.539 = 1.099 eV. That would multiply nᵢ at 300 K by exp((2.967 − 1.099) eV/2kT), which is about 4.9×10¹⁵, and shows how uncertain nᵢ is.

| T (K) | N_c (per cm³) | N_v (per cm³) | E_g/2kT | nᵢ (per cm³) | Fermi level above the valence top (eV) |
| --- | --- | --- | --- | --- | --- |
| 300 | 8.11×10¹⁸ | 3.91×10²⁰ | 126.86 | 4.55×10⁻³⁶ | 3.330 |
| 600 | 2.39×10¹⁹ | 1.51×10²¹ | 63.43 | 5.39×10⁻⁸ | 3.387 |
| 900 | 4.61×10¹⁹ | 3.12×10²¹ | 42.29 | 164 | 3.443 |

A singly charged acceptor that kept the band's shape would hold one of its holes as a hydrogen atom does. With the mean static permittivity of 9.328, it is bound by 13.606 eV × 8.63/9.328² = 1350 meV, at a radius of 0.529 Å × 9.328/8.63 = 0.57 Å. That is under 5 Å, too small for this picture, so the real level depends on the dopant and is likely to be deep.

A singly charged donor that kept the band's shape would hold one of its electrons as a hydrogen atom does. With the mean static permittivity of 9.328, it is bound by 13.606 eV × 0.483/9.328² = 75.6 meV, at a radius of 0.529 Å × 9.328/0.483 = 10 Å.

Doping fills the band, which moves the absorption edge up once the Fermi level is inside it, and the free carriers reflect light below their plasma energy ħ√((σ/τ)/(ε_vac ε∞)), where ε_vac is the vacuum's permittivity. Carriers with a mass over 3 are left out. With a mean ε∞ of 2.92, at 300 K:

| Carriers | Per cm³ | Fermi level into the band (eV) | Mean σ/τ (10¹⁶ S/(m s)) | Plasma energy (eV) |
| --- | --- | --- | --- | --- |
| electrons | 10¹⁸ | −0.053 | 5.83 | 0.0313 |
| electrons | 10¹⁹ | +0.016 | 57.8 | 0.0985 |
| electrons | 10²⁰ | +0.156 | 528 | 0.298 |

### The Hall effect

With one kind of carrier alone, a Hall measurement gives n/r in place of the carriers' density n. With one time between collisions, the factor r is 1 for a single parabolic band, and departs from it where bands are warped or where light and heavy carriers conduct together. The sums were taken on a mesh of 55×55×55. For each carrier, S is the sum of v²(−∂f/∂E) along an axis, in 1/mₑ, and A is that of the slopes times the band's curvature in the plane of two axes, in 1/mₑ². For a field along axis 3, r₃ = A₁₂/(S₁S₂), and likewise for the others. None is given where the carriers would have to move along an axis with a mass over 3, since they would hop. A time that changes with energy would raise r.

For electrons, axes 1, 2 and 3 lie along [0 2 −1], (0.99, −0.15, −0.06) and [0 −1 −2].

| T (K) | Per cm³ | S₁ | S₂ | S₃ | A₂₃ | A₁₃ | A₁₂ | r₁ | r₂ | r₃ |
| --- | --- | --- | --- | --- | --- | --- | --- | --- | --- | --- |
| 300 | 10¹⁷ | 2.119 | 2.095 | 1.995 | 4.181 | 4.230 | 4.443 | 1.00 | 1.00 | 1.00 |
| 300 | 10¹⁹ | 2.100 | 2.076 | 1.978 | 4.111 | 4.158 | 4.363 | 1.00 | 1.00 | 1.00 |
| 300 | 10²⁰ | 1.933 | 1.909 | 1.779 | 3.402 | 3.446 | 3.695 | 1.00 | 1.00 | 1.00 |
| 600 | 10¹⁷ | 2.008 | 1.983 | 1.877 | 3.741 | 3.788 | 3.999 | 1.01 | 1.01 | 1.00 |
| 600 | 10¹⁹ | 1.992 | 1.967 | 1.860 | 3.679 | 3.726 | 3.938 | 1.01 | 1.01 | 1.00 |
| 600 | 10²⁰ | 1.854 | 1.828 | 1.714 | 3.151 | 3.197 | 3.409 | 1.01 | 1.01 | 1.01 |
| 900 | 10¹⁷ | 1.886 | 1.858 | 1.763 | 3.316 | 3.365 | 3.550 | 1.01 | 1.01 | 1.01 |
| 900 | 10¹⁹ | 1.874 | 1.845 | 1.750 | 3.270 | 3.319 | 3.503 | 1.01 | 1.01 | 1.01 |
| 900 | 10²⁰ | 1.768 | 1.736 | 1.653 | 2.905 | 2.957 | 3.113 | 1.01 | 1.01 | 1.01 |

### Limits

A mass's error bar is its largest change when a tenth of the k-points is left out of the fit. An error bar on a value with calculated scattering is its change on a coarser mesh. That covers the sampling alone, and not the functional or the model. The electrons' coupling to polar phonons is α = 3.8, and AMSET's rates are only of the first order in it, so their mobility from the Boltzmann equation is rough. At 900 K the electrons' free path is no more than an atomic spacing, so the Boltzmann equation fails there, with all that rests on it. Two of the holes' bands meet within 0.1 eV of the edge. The series rounds such a crossing, which can move the mass by more than its error bar. No Boltzmann mobility is given for holes. The holes' conductivity mass is over 3 electron masses, so they would go only about an atomic spacing between collisions, and band transport doesn't describe them. Scattering by optical phonons' short-range forces, by other defects and by grain boundaries is left out, which makes a mobility too high. AMSET counts each collision with a polar phonon in full, though most only deflect a carrier slightly, which makes it too low. These mobilities are of carriers that stay in their bands. One that traps itself on a site hops in every direction, and its band's mobility then doesn't apply. AMSET can't tell whether that happens. Whether the crystal can be doped is a question for its defects.

Further known sources of error: the electrons' incomplete convergence.

## Ion migration in Cs5NaSb2O8, polymorph F1

Barriers to a vacancy's hops by the climbing-image nudged elastic band, and its diffusion by molecular dynamics, in a learned interatomic potential that is given the cell's charge. It asks whether any ion moves easily enough to conduct. Only single vacancies are followed. Interstitials, the cost of making a vacancy, its trapping by dopants, grain boundaries and electronic conduction are left out, and the nuclei are classical. Runs with vacancies were made only for O, which needn't be the most mobile ion. No barrier was checked in DFT.

Polymorph F1 has several orderings. Only F1-4 was run, and it stands for orderings that have 100% of the weight at 300 K. No run is long enough for the orderings to come to equilibrium, so each keeps the one that it began with unless atoms are seen to move.

### The cell

The hops below are between the numbered atoms of the cell as the potential relaxed it.

Relaxed again in the learned potential, the cell has 32 atoms, with a = 8.769, b = 8.779 and c = 9.263 Å, α = 91.1°, β = 90.2° and γ = 90.1°. Its volume is 22.279 Å³ per atom, 0.3% less than in r²SCAN+rVV10. This is the smallest cell with its shortest edges, and all directions below refer to it.

(This table is printed above, under “Molecular dynamics of Cs5NaSb2O8, polymorph F1”.)

### Hops of an Na vacancy

Taking out one Na ion leaves a cell of charge -1, by the nominal charges, and that was given to the potential. The box was 2×2×2 cells, with 256 sites and a width of 17.5 Å. All energies are differences at one charge. In P-1 the cell's 2 Na sites are of 1 kind, with 2 distinct hops of up to 6.5 Å. All were calculated. A longer hop, or a way through another element's sites, can be easier, so the barriers below are upper bounds in that respect.

For each hop both ends were relaxed, and a band of seven images between them was relaxed with its highest image climbing to the saddle, until no nudged force was over 0.03 eV/Å. Each band follows, with the moving ion's fractional coordinates. Energies are measured from the lowest point of all the bands, which is the vacancy's lowest form and can lie between two sites. A band can settle on a ridge or fail to converge, so those that failed, and those within 0.25 eV of the highest crossing, were tried twice more from other starts. The lowest is kept.

Hop 1 takes the ion from the site of atom 18 in cell [0 0 0] to that of atom 17. At the highest image its neighbours are O at 2.19, O at 2.30, O at 2.38, Cs at 2.92, Cs at 2.92, Sb at 2.98 Å. The tries that converged had saddles at 1.412, 1.414 and 1.411 eV.

| Path (Å) | x | y | z | Energy (eV) |
| --- | --- | --- | --- | --- |
| 0.00 | 0.513 | 0.504 | 0.250 | 0.001 |
| 0.95 | 0.521 | 0.511 | 0.269 | 0.071 |
| 1.90 | 0.534 | 0.520 | 0.328 | 0.548 |
| 2.84 | 0.540 | 0.533 | 0.413 | 1.144 |
| 3.78 | 0.534 | 0.534 | 0.493 | 1.411 |
| 4.82 | 0.505 | 0.512 | 0.591 | 1.197 |
| 5.87 | 0.480 | 0.491 | 0.680 | 0.437 |
| 6.93 | 0.479 | 0.487 | 0.733 | 0.095 |
| 7.99 | 0.487 | 0.496 | 0.749 | 0.004 |

Hop 2 takes the ion from the site of atom 18 in cell [0 0 1] to that of atom 17. At the highest image its neighbours are O at 2.31, O at 2.32, O at 2.76, O at 2.89, Cs at 2.89, Cs at 2.89 Å. The tries that converged had saddles at 1.539, 1.534 and 1.536 eV.

| Path (Å) | x | y | z | Energy (eV) |
| --- | --- | --- | --- | --- |
| 0.00 | 0.513 | 0.503 | 1.252 | 0.000 |
| 0.88 | 0.521 | 0.496 | 1.233 | 0.078 |
| 1.77 | 0.529 | 0.492 | 1.170 | 0.581 |
| 2.67 | 0.525 | 0.486 | 1.087 | 1.232 |
| 3.58 | 0.503 | 0.498 | 1.003 | 1.534 |
| 4.48 | 0.478 | 0.514 | 0.919 | 1.273 |
| 5.39 | 0.473 | 0.509 | 0.835 | 0.629 |
| 6.31 | 0.479 | 0.505 | 0.768 | 0.089 |
| 7.24 | 0.487 | 0.496 | 0.748 | 0.001 |

A hop's forward barrier is its saddle less its start, and its backward one the saddle less its end. The last column is the furthest that any other atom ends from where it began, which is large when the hop rearranges its surroundings.

| Hop | Length (Å) | Start (eV) | Saddle (eV) | End (eV) | Forward (eV) | Back (eV) | Steps | Others move (Å) |
| --- | --- | --- | --- | --- | --- | --- | --- | --- |
| 1 | 4.62 | 0.001 | 1.411 | 0.004 | 1.411 | 1.408 | 190 | 0.51 |
| 2 | 4.65 | 0.000 | 1.534 | 0.001 | 1.534 | 1.534 | 102 | 0.53 |

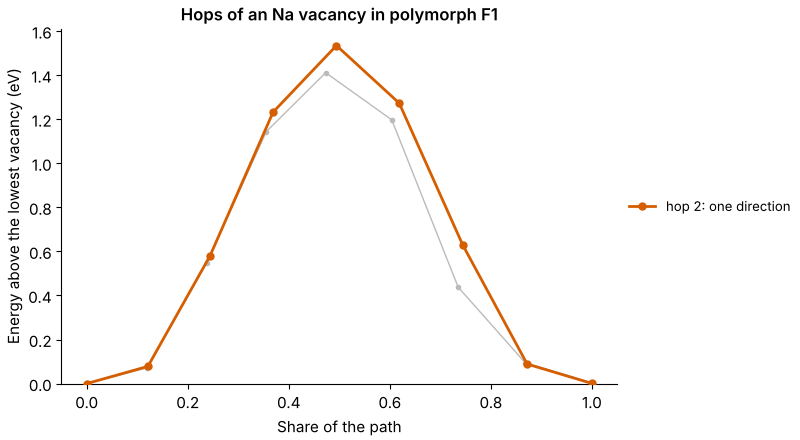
The energy along 2 hops of an Na vacancy in polymorph F1, with a point for each image of the band. The coloured ones are those that first open a way across the crystal.

The ends also give a vacancy's energy on each kind of site. Where the lowest and highest differ, the vacancy can relax in more than one way.

| Atoms | Lowest end (eV) | Highest end (eV) |
| --- | --- | --- |
| 17 and 18 | 0.000 | 0.004 |

An easy hop may only rattle a vacancy between two sites. So the hops and their copies under the symmetry were added in order of their saddles, until they joined a site to its own image in another cell. That saddle, measured from the lowest vacancy, is the barrier to crossing the crystal.

| Crosses | Barrier (eV) | Set by hop |
| --- | --- | --- |
| along [0 0 1] | 1.534 | 2 |

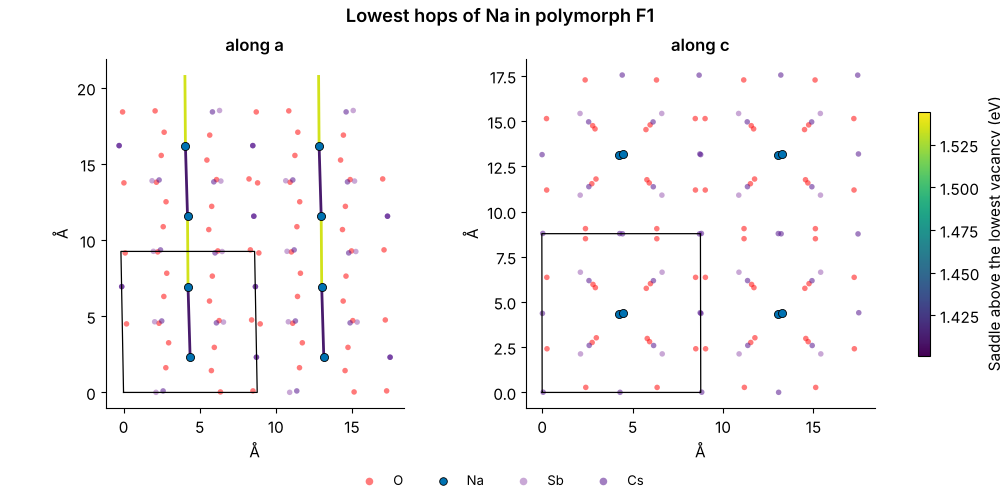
The Na sites of polymorph F1 (outlined) and the hops between them whose saddles lie at most 1.53 eV above the lowest vacancy, drawn as straight lines and coloured by that height. They cross the crystal along [0 0 1]. The black outline is the smallest cell (a, b, c = 8.77, 8.78, 9.26 Å; α, β, γ = 91°, 90°, 90°), whose axes needn't be the conventional cell's. Hops that overlap in projection may lie at different depths.

A vacancy's strain and charge reach its images, so the limiting hop was found again in 3×3×2 cells (576 sites, 18.5 Å wide). The largest of the changes in a hop's forward barrier, its backward barrier and its saddle's height above the band's lowest point is taken as the error, or 0.01 eV if it's less.

| Hop | The band's energies in the larger box (eV) | Forward and back there (eV) | In the first box (eV) |
| --- | --- | --- | --- |
| 2 | 0.000, 0.032, 0.399, 1.097, 1.457, 1.295, 0.588, 0.062, 0.005 | 1.457, 1.452 | 1.534, 1.534 |

An Na vacancy crosses the crystal along [0 0 1] over 1.53 ± 0.08 eV. The error is the change in the limiting hop's own barrier in a larger box,
  though a way in more directions may need an earlier row's hop too, and share its error. It leaves out any change in that hop's height above the lowest vacancy, and the potential's own error. No chain of the hops tried crosses it in another direction.

With no vacancies put in, the molecular dynamics of the perfect crystal resolved a D for Na at 1275 K. At 1275 K it was 1.3 × 10⁻⁵ cm²/s, with 12 of 16 atoms beyond 2 Å and 6 beyond 6 Å. Of the other atoms 58% went beyond 2 Å, so this may be a part of the box that slid, and not this ion's own motion.

### Hops of an O vacancy

Taking out one O ion leaves a cell of charge +2, by the nominal charges, and that was given to the potential. The box was 2×2×2 cells, with 256 sites and a width of 17.5 Å. All energies are differences at one charge. In P-1 the cell's 16 O sites are of 8 kinds, with 106 distinct hops of up to 6.5 Å. The shortest, and any others needed to join the sites, were calculated, 36 in all. A longer hop, or a way through another element's sites, can be easier, so the barriers below are upper bounds in that respect.

For each hop both ends were relaxed, and a band of seven images between them was relaxed with its highest image climbing to the saddle, until no nudged force was over 0.03 eV/Å. Each band follows, with the moving ion's fractional coordinates. Energies are measured from the lowest point of all the bands, which is the vacancy's lowest form and can lie between two sites. A band can settle on a ridge or fail to converge, so those that failed, and those within 0.25 eV of the highest crossing, were tried twice more from other starts. The lowest is kept.

In hops 6 and 7 the ends merged: once they were relaxed, no atom differed by 0.5 Å between them. There is then no real hop, since the two sites share one split vacancy, and such a pair counts as joined.

Hop 1 takes the ion from the site of atom 13 in cell [0 0 0] to that of atom 6. At the highest image its neighbours are Sb at 1.83, Cs at 3.04, Cs at 3.12, O at 3.16, O at 3.18, O at 3.60 Å. The tries that converged had saddles at 0.979, 0.979 and 0.976 eV.

| Path (Å) | x | y | z | Energy (eV) |
| --- | --- | --- | --- | --- |
| 0.00 | 0.040 | 0.774 | 0.005 | 0.877 |
| 0.31 | 0.047 | 0.796 | 0.006 | 0.882 |
| 0.60 | 0.061 | 0.822 | 0.006 | 0.910 |
| 0.88 | 0.077 | 0.845 | 0.007 | 0.943 |
| 1.15 | 0.095 | 0.867 | 0.008 | 0.968 |
| 1.40 | 0.113 | 0.886 | 0.009 | 0.976 |
| 1.86 | 0.150 | 0.918 | 0.011 | 0.944 |
| 2.32 | 0.189 | 0.943 | 0.014 | 0.888 |
| 2.78 | 0.227 | 0.959 | 0.015 | 0.868 |

Hop 2 takes the ion from the site of atom 15 in cell [0 0 0] to that of atom 8. At the highest image its neighbours are Sb at 1.83, Cs at 3.01, Cs at 3.14, O at 3.14, O at 3.19, O at 3.58 Å. The tries that converged had saddles at 0.981, 0.981 and 0.983 eV.

| Path (Å) | x | y | z | Energy (eV) |
| --- | --- | --- | --- | --- |
| 0.00 | 0.040 | 0.226 | 0.487 | 0.877 |
| 0.36 | 0.052 | 0.196 | 0.487 | 0.890 |
| 0.72 | 0.070 | 0.165 | 0.488 | 0.931 |
| 1.06 | 0.092 | 0.136 | 0.487 | 0.970 |
| 1.40 | 0.116 | 0.110 | 0.486 | 0.981 |
| 1.75 | 0.144 | 0.086 | 0.486 | 0.958 |
| 2.09 | 0.172 | 0.066 | 0.484 | 0.915 |
| 2.42 | 0.201 | 0.050 | 0.483 | 0.878 |
| 2.75 | 0.228 | 0.040 | 0.481 | 0.874 |

Hop 3 takes the ion from the site of atom 11 in cell [0 0 0] to that of atom 8. At the highest image its neighbours are Sb at 1.82, Cs at 2.86, Cs at 3.03, O at 3.12, O at 3.16, O at 3.77 Å. The tries that converged had saddles at 0.999 and 0.999 eV.

| Path (Å) | x | y | z | Energy (eV) |
| --- | --- | --- | --- | --- |
| 0.00 | 0.328 | 0.302 | 0.681 | 0.875 |
| 1.03 | 0.282 | 0.258 | 0.699 | 0.951 |
| 2.07 | 0.247 | 0.212 | 0.702 | 0.959 |
| 3.11 | 0.241 | 0.171 | 0.680 | 0.925 |
| 4.16 | 0.265 | 0.110 | 0.639 | 0.999 |
| 4.69 | 0.274 | 0.078 | 0.600 | 0.958 |
| 5.22 | 0.284 | 0.057 | 0.558 | 0.876 |
| 5.74 | 0.293 | 0.047 | 0.519 | 0.815 |
| 6.27 | 0.295 | 0.042 | 0.496 | 0.805 |

Hop 4 takes the ion from the site of atom 15 in cell [0 0 0] to that of atom 11. At the highest image its neighbours are Sb at 1.82, Cs at 2.86, Cs at 3.04, O at 3.12, O at 3.17, O at 3.59 Å. The tries that converged had saddles at 1.008, 1.008 and 1.008 eV.

| Path (Å) | x | y | z | Energy (eV) |
| --- | --- | --- | --- | --- |
| 0.00 | 0.042 | 0.294 | 0.493 | 0.804 |
| 0.53 | 0.046 | 0.292 | 0.521 | 0.821 |
| 1.06 | 0.055 | 0.283 | 0.561 | 0.886 |
| 1.58 | 0.076 | 0.273 | 0.603 | 0.968 |
| 2.11 | 0.108 | 0.264 | 0.641 | 1.008 |
| 3.05 | 0.173 | 0.245 | 0.689 | 0.939 |
| 3.99 | 0.215 | 0.254 | 0.702 | 0.965 |
| 4.92 | 0.260 | 0.288 | 0.698 | 0.934 |
| 5.84 | 0.301 | 0.326 | 0.682 | 0.869 |

Hop 5 takes the ion from the site of atom 10 in cell [0 0 −1] to that of atom 5. At the highest image its neighbours are Sb at 1.82, Cs at 2.85, Cs at 3.03, O at 3.12, O at 3.16, Cs at 3.66 Å.

| Path (Å) | x | y | z | Energy (eV) |
| --- | --- | --- | --- | --- |
| 0.00 | 0.705 | 0.042 | -0.001 | 0.811 |
| 0.67 | 0.711 | 0.051 | 0.041 | 0.843 |
| 1.34 | 0.723 | 0.074 | 0.096 | 0.949 |
| 2.01 | 0.734 | 0.115 | 0.147 | 1.007 |
| 2.76 | 0.748 | 0.168 | 0.189 | 0.964 |
| 3.50 | 0.747 | 0.201 | 0.199 | 0.983 |
| 4.23 | 0.728 | 0.232 | 0.197 | 0.981 |
| 4.95 | 0.696 | 0.278 | 0.191 | 0.914 |
| 5.65 | 0.664 | 0.306 | 0.176 | 0.875 |

Hop 9 takes the ion from the site of atom 13 in cell [0 0 0] to that of atom 2. At the highest image its neighbours are Sb at 1.82, Cs at 2.85, Cs at 3.04, O at 3.12, O at 3.15, Cs at 3.57 Å. The tries that converged had saddles at 1.029, 1.018 and 1.059 eV.

| Path (Å) | x | y | z | Energy (eV) |
| --- | --- | --- | --- | --- |
| 0.00 | 0.041 | 0.706 | 0.007 | 0.810 |
| 0.65 | 0.048 | 0.713 | 0.047 | 0.846 |
| 1.30 | 0.071 | 0.725 | 0.101 | 0.951 |
| 1.96 | 0.112 | 0.734 | 0.152 | 1.018 |
| 2.67 | 0.166 | 0.744 | 0.192 | 1.008 |
| 3.39 | 0.189 | 0.738 | 0.193 | 1.016 |
| 4.12 | 0.235 | 0.712 | 0.189 | 0.990 |
| 4.87 | 0.287 | 0.675 | 0.179 | 0.905 |
| 5.62 | 0.315 | 0.645 | 0.161 | 0.867 |

Hop 10 takes the ion from the site of atom 15 in cell [0 0 0] to that of atom 4. At the highest image its neighbours are Sb at 1.82, Cs at 2.84, Cs at 3.13, O at 3.14, O at 3.17, Cs at 3.57 Å. The tries that converged had saddles at 1.083, 1.075 and 1.091 eV.

| Path (Å) | x | y | z | Energy (eV) |
| --- | --- | --- | --- | --- |
| 0.00 | 0.041 | 0.294 | 0.491 | 0.806 |
| 0.60 | 0.039 | 0.288 | 0.466 | 0.849 |
| 1.21 | 0.047 | 0.282 | 0.434 | 0.927 |
| 1.81 | 0.075 | 0.280 | 0.393 | 1.029 |
| 2.41 | 0.119 | 0.280 | 0.354 | 1.075 |
| 3.07 | 0.175 | 0.290 | 0.329 | 1.040 |
| 3.72 | 0.229 | 0.318 | 0.327 | 0.996 |
| 4.37 | 0.279 | 0.346 | 0.334 | 0.903 |
| 5.01 | 0.319 | 0.359 | 0.344 | 0.869 |

Hop 11 takes the ion from the site of atom 10 in cell [0 0 0] to that of atom 1. At the highest image its neighbours are Sb at 1.82, Cs at 2.83, O at 3.12, O at 3.18, Cs at 3.19, O at 3.54 Å.

| Path (Å) | x | y | z | Energy (eV) |
| --- | --- | --- | --- | --- |
| 0.00 | 0.707 | 0.042 | 0.998 | 0.811 |
| 0.63 | 0.709 | 0.039 | 0.974 | 0.855 |
| 1.26 | 0.714 | 0.046 | 0.944 | 0.933 |
| 1.89 | 0.717 | 0.073 | 0.903 | 1.043 |
| 2.52 | 0.716 | 0.119 | 0.862 | 1.106 |
| 3.15 | 0.710 | 0.173 | 0.832 | 1.063 |
| 3.78 | 0.688 | 0.228 | 0.825 | 1.004 |
| 4.41 | 0.661 | 0.278 | 0.829 | 0.910 |
| 5.03 | 0.651 | 0.318 | 0.837 | 0.876 |

Hop 12 takes the ion from the site of atom 12 in cell [0 0 0] to that of atom 3. At the highest image its neighbours are Sb at 1.82, Cs at 2.85, Cs at 3.09, O at 3.13, O at 3.17, O at 3.43 Å. The tries that converged had saddles at 1.097, 1.102 and 1.091 eV.

| Path (Å) | x | y | z | Energy (eV) |
| --- | --- | --- | --- | --- |
| 0.00 | 0.707 | 0.958 | 0.505 | 0.806 |
| 0.59 | 0.715 | 0.958 | 0.540 | 0.850 |
| 1.17 | 0.723 | 0.948 | 0.579 | 0.939 |
| 1.76 | 0.727 | 0.919 | 0.621 | 1.050 |
| 2.34 | 0.728 | 0.877 | 0.658 | 1.091 |
| 3.00 | 0.720 | 0.824 | 0.680 | 1.054 |
| 3.67 | 0.693 | 0.770 | 0.681 | 1.009 |
| 4.32 | 0.662 | 0.720 | 0.672 | 0.917 |
| 4.97 | 0.643 | 0.679 | 0.656 | 0.877 |

Hop 13 takes the ion from the site of atom 4 in cell [0 0 0] to that of atom 2. At the highest image its neighbours are Sb at 1.93, Na at 2.30, O at 3.07, Cs at 3.09, O at 3.10, Cs at 3.11 Å.

| Path (Å) | x | y | z | Energy (eV) |
| --- | --- | --- | --- | --- |
| 0.00 | 0.313 | 0.377 | 0.337 | 0.810 |
| 0.85 | 0.299 | 0.396 | 0.324 | 0.867 |
| 1.71 | 0.287 | 0.419 | 0.311 | 1.043 |
| 2.56 | 0.277 | 0.443 | 0.297 | 1.182 |
| 4.20 | 0.261 | 0.491 | 0.266 | 0.255 |
| 5.84 | 0.255 | 0.500 | 0.239 | 0.153 |
| 7.46 | 0.270 | 0.535 | 0.220 | 0.943 |
| 9.06 | 0.287 | 0.588 | 0.191 | 1.017 |
| 10.65 | 0.312 | 0.628 | 0.167 | 0.805 |

Hop 14 takes the ion from the site of atom 5 in cell [0 0 0] to that of atom 4. At the highest image its neighbours are Sb at 1.93, Na at 2.29, Cs at 3.07, O at 3.07, Cs at 3.10, O at 3.11 Å.

| Path (Å) | x | y | z | Energy (eV) |
| --- | --- | --- | --- | --- |
| 0.00 | 0.640 | 0.306 | 0.179 | 0.805 |
| 1.38 | 0.600 | 0.287 | 0.193 | 0.966 |
| 2.76 | 0.557 | 0.273 | 0.213 | 1.047 |
| 4.15 | 0.512 | 0.259 | 0.233 | 0.143 |
| 5.53 | 0.495 | 0.252 | 0.249 | 0.061 |
| 6.92 | 0.496 | 0.264 | 0.268 | 0.345 |
| 8.31 | 0.455 | 0.276 | 0.299 | 1.156 |
| 9.53 | 0.417 | 0.291 | 0.319 | 0.939 |
| 10.75 | 0.383 | 0.312 | 0.339 | 0.810 |

Hop 15 takes the ion from the site of atom 7 in cell [0 0 0] to that of atom 2. At the highest image its neighbours are Sb at 1.93, Na at 2.29, O at 3.07, Cs at 3.08, O at 3.10, O at 3.14 Å.

| Path (Å) | x | y | z | Energy (eV) |
| --- | --- | --- | --- | --- |
| 0.00 | 0.644 | 0.696 | 0.317 | 0.811 |
| 1.41 | 0.606 | 0.712 | 0.308 | 0.973 |
| 2.83 | 0.567 | 0.726 | 0.288 | 1.009 |
| 4.24 | 0.519 | 0.740 | 0.268 | 0.116 |
| 5.66 | 0.495 | 0.749 | 0.251 | 0.017 |
| 7.09 | 0.488 | 0.736 | 0.230 | 0.308 |
| 8.53 | 0.445 | 0.722 | 0.199 | 1.122 |
| 9.71 | 0.412 | 0.708 | 0.180 | 0.918 |
| 10.89 | 0.381 | 0.691 | 0.165 | 0.804 |

Hop 16 takes the ion from the site of atom 11 in cell [0 0 0] to that of atom 9. At the highest image its neighbours are Sb at 1.92, Na at 2.27, O at 3.07, Cs at 3.07, O at 3.09, O at 3.16 Å. The tries that converged had saddles at 1.116, 1.095 and 1.111 eV.

| Path (Å) | x | y | z | Energy (eV) |
| --- | --- | --- | --- | --- |
| 0.00 | 0.303 | 0.355 | 0.683 | 0.811 |
| 2.02 | 0.280 | 0.427 | 0.691 | 1.052 |
| 4.05 | 0.261 | 0.490 | 0.731 | 0.234 |
| 6.10 | 0.257 | 0.506 | 0.766 | 0.000 |
| 8.16 | 0.276 | 0.564 | 0.800 | 1.095 |
| 8.77 | 0.282 | 0.581 | 0.809 | 1.023 |
| 9.37 | 0.290 | 0.598 | 0.816 | 0.901 |
| 9.98 | 0.298 | 0.617 | 0.821 | 0.821 |
| 10.59 | 0.305 | 0.639 | 0.821 | 0.804 |

Hop 17 takes the ion from the site of atom 13 in cell [1 −1 1] to that of atom 10. At the highest image its neighbours are Sb at 1.91, Cs at 2.93, O at 3.00, O at 3.12, O at 3.14, Cs at 3.19 Å. The tries that converged had saddles at 1.394 and 1.392 eV.

| Path (Å) | x | y | z | Energy (eV) |
| --- | --- | --- | --- | --- |
| 0.00 | 1.020 | -0.260 | 1.001 | 0.877 |
| 1.03 | 1.011 | -0.240 | 1.000 | 0.982 |
| 2.07 | 1.006 | -0.221 | 0.999 | 1.239 |
| 3.11 | 0.998 | -0.182 | 0.999 | 1.392 |
| 4.87 | 0.978 | -0.084 | 1.000 | 0.354 |
| 6.63 | 0.941 | -0.040 | 0.995 | 0.303 |
| 8.37 | 0.869 | -0.015 | 0.994 | 1.229 |
| 10.12 | 0.785 | 0.004 | 0.992 | 1.185 |
| 11.86 | 0.741 | 0.021 | 0.990 | 0.866 |

Hop 20 takes the ion from the site of atom 10 in cell [0 1 −1] to that of atom 6. At the highest image its neighbours are Sb at 1.92, Cs at 2.90, Cs at 2.93, Cs at 2.95, O at 3.05, O at 3.07 Å. The tries that converged had saddles at 1.013, 1.013 and 1.013 eV.

| Path (Å) | x | y | z | Energy (eV) |
| --- | --- | --- | --- | --- |
| 0.00 | 0.704 | 1.031 | -0.009 | 0.875 |
| 2.68 | 0.730 | 1.035 | -0.012 | 0.945 |
| 5.33 | 0.618 | 1.012 | -0.004 | 1.013 |
| 6.98 | 0.543 | 0.990 | -0.002 | 0.252 |
| 8.61 | 0.474 | 1.005 | 0.001 | 0.171 |
| 10.25 | 0.399 | 0.998 | 0.003 | 0.939 |
| 11.89 | 0.321 | 0.975 | 0.005 | 0.921 |
| 13.52 | 0.305 | 0.974 | 0.010 | 0.965 |
| 15.16 | 0.296 | 0.969 | 0.009 | 0.876 |

Hop 21 takes the ion from the site of atom 16 in cell [−1 0 0] to that of atom 15. At the highest image its neighbours are Sb at 1.92, Cs at 2.91, Cs at 2.92, Cs at 2.94, O at 3.06, O at 3.06 Å.

| Path (Å) | x | y | z | Energy (eV) |
| --- | --- | --- | --- | --- |
| 0.00 | -0.030 | 0.705 | 0.508 | 0.867 |
| 2.68 | -0.034 | 0.729 | 0.508 | 0.945 |
| 5.34 | -0.011 | 0.621 | 0.503 | 1.013 |
| 7.01 | 0.010 | 0.544 | 0.501 | 0.244 |
| 8.67 | -0.006 | 0.472 | 0.499 | 0.168 |
| 10.34 | 0.002 | 0.396 | 0.498 | 0.948 |
| 12.01 | 0.024 | 0.316 | 0.496 | 0.922 |
| 13.68 | 0.026 | 0.306 | 0.493 | 0.967 |
| 15.36 | 0.030 | 0.296 | 0.493 | 0.866 |

Hop 22 takes the ion from the site of atom 12 in cell [0 −1 0] to that of atom 8. At the highest image its neighbours are Sb at 1.92, Cs at 2.90, Cs at 2.92, Cs at 2.94, O at 3.05, O at 3.07 Å. The tries that converged had saddles at 1.020, 1.020 and 1.020 eV.

| Path (Å) | x | y | z | Energy (eV) |
| --- | --- | --- | --- | --- |
| 0.00 | 0.705 | -0.030 | 0.511 | 0.876 |
| 1.64 | 0.695 | -0.027 | 0.512 | 0.966 |
| 3.28 | 0.679 | -0.024 | 0.507 | 0.921 |
| 4.92 | 0.600 | -0.002 | 0.504 | 0.948 |
| 6.55 | 0.525 | 0.005 | 0.502 | 0.175 |
| 8.18 | 0.457 | -0.010 | 0.498 | 0.260 |
| 9.81 | 0.382 | 0.012 | 0.496 | 1.020 |
| 12.49 | 0.271 | 0.035 | 0.486 | 0.936 |
| 15.20 | 0.295 | 0.031 | 0.489 | 0.876 |

Hop 30 takes the ion from the site of atom 12 in cell [0 −1 0] to that of atom 1. At the highest image its neighbours are Sb at 1.92, Cs at 2.91, Cs at 2.91, Cs at 2.94, O at 3.02, O at 3.09 Å.

| Path (Å) | x | y | z | Energy (eV) |
| --- | --- | --- | --- | --- |
| 0.00 | 0.729 | -0.032 | 0.521 | 0.811 |
| 2.13 | 0.735 | -0.021 | 0.570 | 1.026 |
| 4.27 | 0.762 | 0.008 | 0.677 | 0.512 |
| 6.40 | 0.783 | 0.034 | 0.734 | 0.054 |
| 8.54 | 0.760 | 0.103 | 0.739 | 1.424 |
| 9.87 | 0.753 | 0.167 | 0.755 | 1.146 |
| 11.19 | 0.739 | 0.234 | 0.769 | 1.024 |
| 12.52 | 0.695 | 0.291 | 0.797 | 0.952 |
| 13.84 | 0.665 | 0.334 | 0.840 | 0.878 |

Hop 31 takes the ion from the site of atom 6 in cell [0 −1 0] to that of atom 4. At the highest image its neighbours are Sb at 1.92, Cs at 2.90, Cs at 2.92, Cs at 2.94, O at 3.02, O at 3.09 Å.

| Path (Å) | x | y | z | Energy (eV) |
| --- | --- | --- | --- | --- |
| 0.00 | 0.271 | -0.032 | 0.017 | 0.806 |
| 2.19 | 0.266 | -0.022 | 0.066 | 1.039 |
| 4.37 | 0.237 | 0.009 | 0.177 | 0.499 |
| 6.54 | 0.215 | 0.034 | 0.235 | 0.037 |
| 8.73 | 0.241 | 0.102 | 0.240 | 1.427 |
| 10.14 | 0.248 | 0.169 | 0.255 | 1.145 |
| 11.54 | 0.261 | 0.238 | 0.270 | 1.056 |
| 12.95 | 0.308 | 0.296 | 0.300 | 0.970 |
| 14.36 | 0.342 | 0.340 | 0.349 | 0.876 |

Hop 33 takes the ion from the site of atom 16 in cell [−1 0 0] to that of atom 2. At the highest image its neighbours are Sb at 1.88, Cs at 2.79, Cs at 3.00, O at 3.01, O at 3.02, O at 3.03 Å.

| Path (Å) | x | y | z | Energy (eV) |
| --- | --- | --- | --- | --- |
| 0.00 | -0.033 | 0.726 | 0.507 | 0.811 |
| 2.94 | -0.017 | 0.731 | 0.468 | 1.124 |
| 5.89 | 0.018 | 0.776 | 0.311 | 0.365 |
| 8.83 | 0.064 | 0.778 | 0.263 | 0.195 |
| 11.79 | 0.215 | 0.747 | 0.233 | 1.275 |
| 13.09 | 0.221 | 0.745 | 0.233 | 1.186 |
| 14.40 | 0.243 | 0.736 | 0.229 | 1.070 |
| 15.71 | 0.295 | 0.693 | 0.200 | 0.954 |
| 17.02 | 0.332 | 0.660 | 0.156 | 0.866 |

Hop 36 takes the ion from the site of atom 4 in cell [0 0 0] to that of atom 3. At the highest image its neighbours are Sb at 1.94, Na at 2.35, Na at 2.52, O at 2.98, Cs at 2.99, Cs at 2.99 Å. The tries that converged had saddles at 1.441 and 1.426 eV.

| Path (Å) | x | y | z | Energy (eV) |
| --- | --- | --- | --- | --- |
| 0.00 | 0.324 | 0.336 | 0.346 | 0.805 |
| 1.86 | 0.372 | 0.373 | 0.424 | 0.946 |
| 3.72 | 0.414 | 0.413 | 0.478 | 1.013 |
| 5.58 | 0.454 | 0.454 | 0.490 | 1.426 |
| 7.42 | 0.504 | 0.504 | 0.504 | 0.704 |
| 9.25 | 0.549 | 0.549 | 0.511 | 1.421 |
| 11.07 | 0.587 | 0.588 | 0.523 | 1.005 |
| 12.89 | 0.628 | 0.627 | 0.577 | 0.946 |
| 14.70 | 0.675 | 0.664 | 0.653 | 0.806 |

A hop's forward barrier is its saddle less its start, and its backward one the saddle less its end. The last column is the furthest that any other atom ends from where it began, which is large when the hop rearranges its surroundings.

| Hop | Length (Å) | Start (eV) | Saddle (eV) | End (eV) | Forward (eV) | Back (eV) | Steps | Others move (Å) |
| --- | --- | --- | --- | --- | --- | --- | --- | --- |
| 1 | 3.02 | 0.877 | 0.976 | 0.868 | 0.099 | 0.108 | 81 | 0.55 |
| 2 | 3.03 | 0.877 | 0.981 | 0.874 | 0.104 | 0.107 | 54 | 0.56 |
| 3 | 3.06 | 0.875 | 0.999 | 0.805 | 0.124 | 0.194 | 367 | 1.53 |
| 4 | 3.06 | 0.804 | 1.008 | 0.869 | 0.204 | 0.139 | 313 | 1.54 |
| 5 | 3.07 | 0.811 | 1.007 | 0.875 | 0.197 | 0.133 | 289 | 1.61 |
| 6 | 3.07 | 0.811 | ends merged | 0.811 |  |  |  | 0.05 |
| 7 | 3.07 | 0.805 | ends merged | 0.804 |  |  |  | 0.04 |
| 8 | 3.07 | did not converge |  |  |  |  |  |  |
| 9 | 3.08 | 0.810 | 1.018 | 0.867 | 0.208 | 0.152 | 260 | 1.86 |
| 10 | 3.08 | 0.806 | 1.075 | 0.869 | 0.269 | 0.206 | 129 | 1.94 |
| 11 | 3.09 | 0.811 | 1.106 | 0.876 | 0.295 | 0.230 | 118 | 1.83 |
| 12 | 3.09 | 0.806 | 1.091 | 0.877 | 0.286 | 0.214 | 77 | 1.93 |
| 13 | 3.35 | 0.810 | 1.182 | 0.805 | 0.371 | 0.376 | 181 | 1.74 |
| 14 | 3.38 | 0.805 | 1.156 | 0.810 | 0.351 | 0.345 | 199 | 1.76 |
| 15 | 3.41 | 0.811 | 1.122 | 0.804 | 0.310 | 0.318 | 268 | 1.68 |
| 16 | 3.45 | 0.811 | 1.095 | 0.804 | 0.285 | 0.291 | 234 | 1.49 |
| 17 | 3.81 | 0.877 | 1.392 | 0.866 | 0.514 | 0.526 | 214 | 0.45 |
| 18 | 3.81 | did not converge |  |  |  |  |  |  |
| 19 | 3.98 | did not converge |  |  |  |  |  |  |
| 20 | 3.99 | 0.875 | 1.013 | 0.876 | 0.138 | 0.137 | 382 | 0.40 |
| 21 | 3.99 | 0.867 | 1.013 | 0.866 | 0.145 | 0.147 | 388 | 0.39 |
| 22 | 3.99 | 0.876 | 1.020 | 0.876 | 0.144 | 0.144 | 388 | 0.40 |
| 23 | 4.24 | did not converge |  |  |  |  |  |  |
| 24 | 4.25 | did not converge |  |  |  |  |  |  |
| 25 | 4.25 | did not converge |  |  |  |  |  |  |
| 26 | 4.27 | did not converge |  |  |  |  |  |  |
| 27 | 4.37 | did not converge |  |  |  |  |  |  |
| 28 | 4.43 | did not converge |  |  |  |  |  |  |
| 29 | 4.46 | did not converge |  |  |  |  |  |  |
| 30 | 4.47 | 0.811 | 1.424 | 0.878 | 0.612 | 0.545 | 245 | 1.79 |
| 31 | 4.56 | 0.806 | 1.427 | 0.876 | 0.622 | 0.551 | 294 | 1.91 |
| 32 | 4.61 | did not converge |  |  |  |  |  |  |
| 33 | 4.64 | 0.811 | 1.275 | 0.866 | 0.464 | 0.409 | 395 | 1.81 |
| 34 | 4.66 | did not converge |  |  |  |  |  |  |
| 35 | 4.72 | did not converge |  |  |  |  |  |  |
| 36 | 4.72 | 0.805 | 1.426 | 0.806 | 0.622 | 0.620 | 178 | 1.95 |

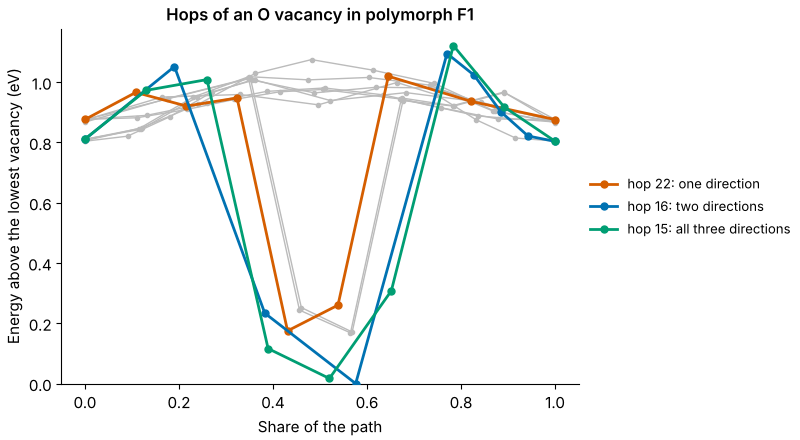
The energy along the ten lowest hops of an O vacancy in polymorph F1, and 2 more that open a way across, with a point for each image of the band. Those whose ends merged are left out. The coloured ones are those that first open a way across the crystal.

The ends also give a vacancy's energy on each kind of site. Where the lowest and highest differ, the vacancy can relax in more than one way.

| Atoms | Lowest end (eV) | Highest end (eV) |
| --- | --- | --- |
| 7 and 11 | 0.804 | 0.805 |
| 3 and 4 | 0.805 | 0.806 |
| 1 and 2 | 0.810 | 0.811 |
| 5 and 9 | 0.810 | 0.811 |
| 15 and 16 | 0.866 | 0.874 |
| 13 and 14 | 0.866 | 0.868 |
| 8 and 12 | 0.875 | 0.878 |
| 6 and 10 | 0.875 | 0.877 |

An easy hop may only rattle a vacancy between two sites. So the hops and their copies under the symmetry were added in order of their saddles, until they joined a site to its own image in another cell. That saddle, measured from the lowest vacancy, is the barrier to crossing the crystal.

| Crosses | Barrier (eV) | Set by hop |
| --- | --- | --- |
| along [1 −1 0] | 1.020 | 22 |
| within the (1 1 −2) planes | 1.095 | 16 |
| in all three directions | 1.122 | 15 |

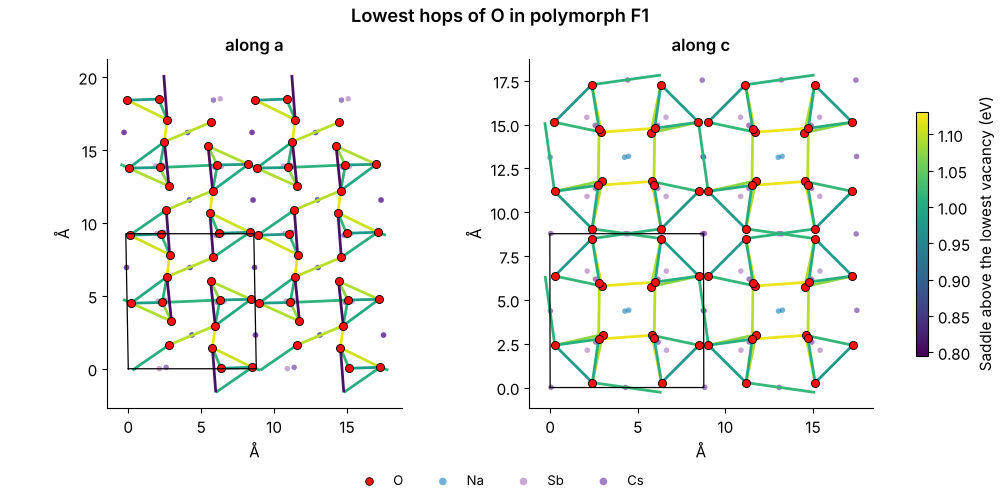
The O sites of polymorph F1 (outlined) and the hops between them whose saddles lie at most 1.12 eV above the lowest vacancy, drawn as straight lines and coloured by that height. They cross the crystal in all three directions. The black outline is the smallest cell (a, b, c = 8.77, 8.78, 9.26 Å; α, β, γ = 91°, 90°, 90°), whose axes needn't be the conventional cell's. Hops that overlap in projection may lie at different depths. Some lines join two sites that share one split vacancy.

A vacancy's strain and charge reach its images, so the limiting hop was found again in 3×3×2 cells (576 sites, 18.5 Å wide). The largest of the changes in a hop's forward barrier, its backward barrier and its saddle's height above the band's lowest point is taken as the error, or 0.01 eV if it's less.

| Hop | The band's energies in the larger box (eV) | Forward and back there (eV) | In the first box (eV) |
| --- | --- | --- | --- |
| 16 | 0.000, 0.044, 0.192, 0.303, -0.651, -0.822, 0.043, 0.186, -0.004 | 0.303, 0.307 | 0.285, 0.291 |

An O vacancy crosses the crystal along [1 −1 0] over 1.02 eV, within the (1 1 −2) planes over 1.10 ± 0.03 eV and in all three directions over 1.12 eV. The error is the change in the limiting hop's own barrier in a larger box,
  though a way in more directions may need an earlier row's hop too, and share its error. It leaves out any change in that hop's height above the lowest vacancy, and the potential's own error. Of the 36 bands, 13 did not converge and are left out, so an easier way may exist.

With no vacancies put in, the molecular dynamics of the perfect crystal resolved a D for O at 950 and 1275 K (only as an upper limit at 950 and 1275 K). At 1275 K it was at most 1.7 × 10⁻⁶ cm²/s, with 92 of 128 atoms beyond 2 Å and 0 beyond 6 Å. Of the other atoms 47% went beyond 2 Å, so this may be a part of the box that slid, and not this ion's own motion.

### Hops of a Cs vacancy

Taking out one Cs ion leaves a cell of charge -1, by the nominal charges, and that was given to the potential. The box was 2×2×2 cells, with 256 sites and a width of 17.5 Å. All energies are differences at one charge. In P-1 the cell's 10 Cs sites are of 5 kinds, with 44 distinct hops of up to 6.5 Å. The shortest, and any others needed to join the sites, were calculated, 22 in all. A longer hop, or a way through another element's sites, can be easier, so the barriers below are upper bounds in that respect.

For each hop both ends were relaxed, and a band of seven images between them was relaxed with its highest image climbing to the saddle, until no nudged force was over 0.03 eV/Å. Each band follows, with the moving ion's fractional coordinates. Energies are measured from the lowest point of all the bands, which is the vacancy's lowest form and can lie between two sites. A band can settle on a ridge or fail to converge, so those that failed, and those within 0.25 eV of the highest crossing, were tried twice more from other starts. The lowest is kept.

Hop 1 takes the ion from the site of atom 31 in cell [1 0 0] to that of atom 28. At the highest image its neighbours are O at 2.73, O at 3.01, O at 3.12, Na at 3.44, O at 3.44, O at 3.46 Å. The tries that converged had saddles at 0.359, 0.359 and 0.358 eV.

| Path (Å) | x | y | z | Energy (eV) |
| --- | --- | --- | --- | --- |
| 0.00 | 0.973 | 0.483 | 0.736 | 0.003 |
| 0.57 | 0.950 | 0.468 | 0.722 | 0.024 |
| 1.14 | 0.916 | 0.443 | 0.698 | 0.128 |
| 1.72 | 0.878 | 0.415 | 0.672 | 0.250 |
| 2.31 | 0.837 | 0.386 | 0.644 | 0.312 |
| 2.90 | 0.795 | 0.354 | 0.610 | 0.358 |
| 3.37 | 0.766 | 0.333 | 0.583 | 0.335 |
| 3.84 | 0.744 | 0.320 | 0.556 | 0.300 |
| 4.32 | 0.730 | 0.312 | 0.536 | 0.293 |

Hop 2 takes the ion from the site of atom 31 in cell [1 0 0] to that of atom 26. At the highest image its neighbours are O at 2.72, O at 3.02, O at 3.10, O at 3.40, O at 3.41, Na at 3.43 Å. The tries that converged had saddles at 0.366, 0.368 and 0.369 eV.

| Path (Å) | x | y | z | Energy (eV) |
| --- | --- | --- | --- | --- |
| 0.00 | 0.976 | 0.509 | 0.763 | 0.003 |
| 0.52 | 0.951 | 0.526 | 0.776 | 0.032 |
| 1.05 | 0.918 | 0.550 | 0.797 | 0.138 |
| 1.59 | 0.882 | 0.577 | 0.821 | 0.259 |
| 2.15 | 0.842 | 0.605 | 0.847 | 0.321 |
| 2.72 | 0.802 | 0.636 | 0.878 | 0.366 |
| 3.22 | 0.770 | 0.661 | 0.906 | 0.347 |
| 3.74 | 0.745 | 0.679 | 0.936 | 0.303 |
| 4.26 | 0.728 | 0.688 | 0.960 | 0.297 |

Hop 3 takes the ion from the site of atom 28 in cell [0 1 0] to that of atom 23. At the highest image its neighbours are O at 2.73, O at 2.93, O at 3.14, O at 3.37, Na at 3.42, O at 3.52 Å. The tries that converged had saddles at 0.398, 0.396 and 0.398 eV.

| Path (Å) | x | y | z | Energy (eV) |
| --- | --- | --- | --- | --- |
| 0.00 | 0.688 | 1.272 | 0.480 | 0.294 |
| 0.52 | 0.679 | 1.256 | 0.458 | 0.299 |
| 1.04 | 0.662 | 1.230 | 0.429 | 0.357 |
| 1.55 | 0.639 | 1.198 | 0.397 | 0.396 |
| 2.12 | 0.613 | 1.159 | 0.361 | 0.335 |
| 2.68 | 0.586 | 1.118 | 0.330 | 0.247 |
| 3.24 | 0.560 | 1.082 | 0.303 | 0.113 |
| 3.79 | 0.537 | 1.051 | 0.280 | 0.013 |
| 4.33 | 0.524 | 1.029 | 0.266 | 0.002 |

Hop 4 takes the ion from the site of atom 25 in cell [0 0 1] to that of atom 24. At the highest image its neighbours are O at 2.72, O at 2.90, O at 3.14, O at 3.37, Na at 3.39, O at 3.55 Å. The tries that converged had saddles at 0.424, 0.421 and 0.421 eV.

| Path (Å) | x | y | z | Energy (eV) |
| --- | --- | --- | --- | --- |
| 0.00 | 0.312 | 0.274 | 0.986 | 0.294 |
| 0.57 | 0.320 | 0.259 | 0.963 | 0.298 |
| 1.12 | 0.338 | 0.233 | 0.933 | 0.368 |
| 1.67 | 0.362 | 0.200 | 0.899 | 0.421 |
| 2.27 | 0.388 | 0.159 | 0.860 | 0.355 |
| 2.87 | 0.417 | 0.116 | 0.827 | 0.258 |
| 3.45 | 0.444 | 0.079 | 0.799 | 0.107 |
| 4.03 | 0.465 | 0.049 | 0.777 | 0.008 |
| 4.60 | 0.477 | 0.029 | 0.765 | 0.003 |

Hop 5 takes the ion from the site of atom 26 in cell [0 −1 0] to that of atom 24. At the highest image its neighbours are O at 2.69, O at 3.00, O at 3.07, O at 3.32, Na at 3.36, O at 3.42 Å. The tries that converged had saddles at 0.400, 0.397 and 0.399 eV.

| Path (Å) | x | y | z | Energy (eV) |
| --- | --- | --- | --- | --- |
| 0.00 | 0.686 | -0.273 | 0.961 | 0.296 |
| 0.56 | 0.675 | -0.260 | 0.935 | 0.300 |
| 1.12 | 0.654 | -0.234 | 0.903 | 0.359 |
| 1.68 | 0.626 | -0.200 | 0.871 | 0.397 |
| 2.24 | 0.597 | -0.161 | 0.843 | 0.367 |
| 2.80 | 0.569 | -0.121 | 0.817 | 0.307 |
| 3.36 | 0.541 | -0.084 | 0.792 | 0.165 |
| 3.92 | 0.516 | -0.049 | 0.771 | 0.037 |
| 4.48 | 0.501 | -0.023 | 0.760 | 0.003 |

Hop 6 takes the ion from the site of atom 28 in cell [0 0 0] to that of atom 24. At the highest image its neighbours are O at 2.68, O at 2.96, O at 3.07, O at 3.31, Na at 3.34, O at 3.37 Å. The tries that converged had saddles at 0.417, 0.423 and 0.413 eV.

| Path (Å) | x | y | z | Energy (eV) |
| --- | --- | --- | --- | --- |
| 0.00 | 0.687 | 0.274 | 0.533 | 0.294 |
| 0.62 | 0.673 | 0.261 | 0.559 | 0.299 |
| 1.23 | 0.649 | 0.234 | 0.594 | 0.372 |
| 1.84 | 0.620 | 0.196 | 0.629 | 0.413 |
| 2.41 | 0.592 | 0.156 | 0.659 | 0.383 |
| 2.99 | 0.563 | 0.115 | 0.686 | 0.298 |
| 3.55 | 0.536 | 0.078 | 0.711 | 0.141 |
| 4.11 | 0.512 | 0.045 | 0.731 | 0.026 |
| 4.67 | 0.501 | 0.025 | 0.741 | 0.006 |

Hop 7 takes the ion from the site of atom 29 in cell [0 0 1] to that of atom 26. At the highest image its neighbours are O at 2.68, O at 2.90, O at 3.14, Na at 3.31, O at 3.39, Sb at 3.60 Å. The tries that converged had saddles at 0.459, 0.458 and 0.461 eV.

| Path (Å) | x | y | z | Energy (eV) |
| --- | --- | --- | --- | --- |
| 0.00 | 0.971 | 0.514 | 1.238 | 0.003 |
| 0.62 | 0.951 | 0.525 | 1.227 | 0.011 |
| 1.23 | 0.918 | 0.547 | 1.205 | 0.131 |
| 1.83 | 0.879 | 0.575 | 1.177 | 0.308 |
| 2.43 | 0.837 | 0.603 | 1.145 | 0.400 |
| 3.03 | 0.796 | 0.629 | 1.108 | 0.458 |
| 3.64 | 0.761 | 0.655 | 1.070 | 0.393 |
| 4.26 | 0.735 | 0.678 | 1.036 | 0.305 |
| 4.89 | 0.723 | 0.691 | 1.012 | 0.298 |

Hop 8 takes the ion from the site of atom 29 in cell [0 0 0] to that of atom 28. At the highest image its neighbours are O at 2.68, O at 2.92, O at 3.12, Na at 3.31, O at 3.37, O at 3.48 Å. The tries that converged had saddles at 0.452, 0.452 and 0.451 eV.

| Path (Å) | x | y | z | Energy (eV) |
| --- | --- | --- | --- | --- |
| 0.00 | 0.973 | 0.491 | 0.260 | 0.004 |
| 0.60 | 0.952 | 0.480 | 0.271 | 0.013 |
| 1.20 | 0.921 | 0.459 | 0.291 | 0.126 |
| 1.79 | 0.884 | 0.432 | 0.318 | 0.302 |
| 2.38 | 0.843 | 0.404 | 0.348 | 0.401 |
| 2.97 | 0.801 | 0.377 | 0.383 | 0.451 |
| 3.60 | 0.765 | 0.350 | 0.421 | 0.401 |
| 4.23 | 0.738 | 0.325 | 0.456 | 0.310 |
| 4.86 | 0.724 | 0.310 | 0.482 | 0.294 |

Hop 9 takes the ion from the site of atom 32 in cell [0 0 0] to that of atom 23. At the highest image its neighbours are O at 2.89, O at 2.90, O at 3.00, O at 3.03, Sb at 3.46, Sb at 3.46 Å.

| Path (Å) | x | y | z | Energy (eV) |
| --- | --- | --- | --- | --- |
| 0.00 | 0.984 | 0.999 | 0.249 | 0.292 |
| 0.59 | 0.951 | 0.999 | 0.250 | 0.351 |
| 1.18 | 0.902 | 1.000 | 0.250 | 0.535 |
| 1.75 | 0.847 | 1.000 | 0.250 | 0.801 |
| 2.32 | 0.788 | 1.001 | 0.250 | 1.069 |
| 2.88 | 0.726 | 1.000 | 0.249 | 1.194 |
| 3.67 | 0.639 | 0.999 | 0.249 | 0.931 |
| 4.47 | 0.562 | 0.999 | 0.249 | 0.519 |
| 5.28 | 0.521 | 0.999 | 0.250 | 0.437 |

Hop 10 takes the ion from the site of atom 30 in cell [0 0 −1] to that of atom 25. At the highest image its neighbours are O at 2.69, O at 2.71, O at 2.91, Cs at 3.58, Cs at 3.62, Sb at 3.90 Å.

| Path (Å) | x | y | z | Energy (eV) |
| --- | --- | --- | --- | --- |
| 0.00 | 0.013 | 0.008 | -0.239 | 0.004 |
| 0.62 | 0.039 | 0.035 | -0.214 | 0.081 |
| 1.26 | 0.076 | 0.073 | -0.189 | 0.275 |
| 1.90 | 0.117 | 0.114 | -0.163 | 0.546 |
| 2.53 | 0.159 | 0.156 | -0.133 | 0.791 |
| 3.14 | 0.200 | 0.197 | -0.098 | 0.893 |
| 3.79 | 0.239 | 0.236 | -0.059 | 0.720 |
| 4.42 | 0.269 | 0.267 | -0.023 | 0.506 |
| 5.04 | 0.287 | 0.286 | 0.005 | 0.437 |

Hop 11 takes the ion from the site of atom 32 in cell [0 −1 0] to that of atom 28. At the highest image its neighbours are O at 2.68, O at 2.73, O at 2.93, Cs at 3.55, Cs at 3.63, Sb at 3.83 Å.

| Path (Å) | x | y | z | Energy (eV) |
| --- | --- | --- | --- | --- |
| 0.00 | 0.987 | 0.005 | 0.259 | 0.004 |
| 0.60 | 0.959 | 0.034 | 0.284 | 0.079 |
| 1.21 | 0.924 | 0.070 | 0.307 | 0.263 |
| 1.83 | 0.883 | 0.111 | 0.330 | 0.523 |
| 2.47 | 0.840 | 0.154 | 0.358 | 0.770 |
| 3.10 | 0.798 | 0.196 | 0.394 | 0.879 |
| 3.72 | 0.761 | 0.234 | 0.433 | 0.732 |
| 4.35 | 0.732 | 0.265 | 0.470 | 0.518 |
| 4.98 | 0.714 | 0.286 | 0.501 | 0.437 |

Hop 12 takes the ion from the site of atom 31 in cell [0 0 0] to that of atom 30. At the highest image its neighbours are O at 2.85, O at 2.89, O at 2.98, O at 3.10, Sb at 3.45, Sb at 3.46 Å.

| Path (Å) | x | y | z | Energy (eV) |
| --- | --- | --- | --- | --- |
| 0.00 | 0.005 | 0.487 | 0.751 | 0.436 |
| 0.87 | 0.004 | 0.449 | 0.753 | 0.515 |
| 1.73 | 0.001 | 0.369 | 0.753 | 0.956 |
| 2.58 | -0.001 | 0.277 | 0.751 | 1.277 |
| 3.21 | -0.003 | 0.208 | 0.749 | 1.137 |
| 3.84 | -0.002 | 0.143 | 0.748 | 0.828 |
| 4.47 | 0.001 | 0.085 | 0.748 | 0.534 |
| 5.09 | 0.005 | 0.038 | 0.749 | 0.349 |
| 5.71 | 0.006 | 0.011 | 0.750 | 0.297 |

Hop 13 takes the ion from the site of atom 30 in cell [1 0 0] to that of atom 28. At the highest image its neighbours are O at 2.70, O at 2.74, O at 3.04, Cs at 3.55, Cs at 3.63, Sb at 3.69 Å.

| Path (Å) | x | y | z | Energy (eV) |
| --- | --- | --- | --- | --- |
| 0.00 | 0.996 | 0.011 | 0.740 | 0.003 |
| 0.62 | 0.968 | 0.038 | 0.715 | 0.068 |
| 1.25 | 0.929 | 0.076 | 0.693 | 0.253 |
| 1.89 | 0.885 | 0.120 | 0.674 | 0.513 |
| 2.53 | 0.839 | 0.164 | 0.651 | 0.702 |
| 3.16 | 0.797 | 0.207 | 0.618 | 0.796 |
| 3.79 | 0.759 | 0.244 | 0.580 | 0.674 |
| 4.41 | 0.731 | 0.270 | 0.541 | 0.498 |
| 5.01 | 0.715 | 0.285 | 0.512 | 0.437 |

Hop 14 takes the ion from the site of atom 30 in cell [1 1 0] to that of atom 26. At the highest image its neighbours are O at 2.72, O at 2.74, O at 3.09, Cs at 3.58, Cs at 3.63, Sb at 3.68 Å.

| Path (Å) | x | y | z | Energy (eV) |
| --- | --- | --- | --- | --- |
| 0.00 | 0.995 | 0.991 | 0.763 | 0.000 |
| 0.63 | 0.966 | 0.962 | 0.787 | 0.071 |
| 1.26 | 0.928 | 0.924 | 0.809 | 0.254 |
| 1.90 | 0.883 | 0.880 | 0.827 | 0.508 |
| 2.53 | 0.838 | 0.835 | 0.849 | 0.678 |
| 3.16 | 0.795 | 0.793 | 0.881 | 0.764 |
| 3.77 | 0.759 | 0.756 | 0.916 | 0.660 |
| 4.38 | 0.732 | 0.730 | 0.954 | 0.499 |
| 5.00 | 0.714 | 0.714 | 0.983 | 0.437 |

Hop 15 takes the ion from the site of atom 32 in cell [0 −1 0] to that of atom 29. At the highest image its neighbours are O at 2.84, O at 2.87, O at 3.00, O at 3.12, Sb at 3.45, Sb at 3.45 Å.

| Path (Å) | x | y | z | Energy (eV) |
| --- | --- | --- | --- | --- |
| 0.00 | 0.994 | 0.008 | 0.249 | 0.298 |
| 0.64 | 0.995 | 0.031 | 0.249 | 0.344 |
| 1.29 | 0.998 | 0.077 | 0.247 | 0.531 |
| 1.96 | 1.002 | 0.137 | 0.247 | 0.850 |
| 2.63 | 1.004 | 0.206 | 0.248 | 1.191 |
| 3.31 | 1.003 | 0.280 | 0.250 | 1.331 |
| 4.22 | 1.001 | 0.379 | 0.252 | 0.941 |
| 5.12 | 0.996 | 0.459 | 0.253 | 0.503 |
| 6.01 | 0.996 | 0.492 | 0.251 | 0.437 |

Hop 16 takes the ion from the site of atom 30 in cell [1 0 0] to that of atom 24. At the highest image its neighbours are O at 2.83, O at 2.84, O at 3.09, O at 3.12, Sb at 3.45, Sb at 3.45 Å.

| Path (Å) | x | y | z | Energy (eV) |
| --- | --- | --- | --- | --- |
| 0.00 | 0.997 | 0.002 | 0.751 | 0.296 |
| 0.64 | 0.971 | 0.001 | 0.751 | 0.355 |
| 1.30 | 0.926 | 0.000 | 0.751 | 0.567 |
| 1.98 | 0.865 | -0.001 | 0.751 | 0.917 |
| 2.67 | 0.795 | -0.002 | 0.751 | 1.285 |
| 3.36 | 0.721 | -0.002 | 0.751 | 1.432 |
| 4.28 | 0.621 | -0.001 | 0.750 | 1.031 |
| 5.19 | 0.539 | 0.000 | 0.750 | 0.535 |
| 6.10 | 0.500 | 0.001 | 0.750 | 0.436 |

Hop 17 takes the ion from the site of atom 32 in cell [−1 −1 1] to that of atom 30. At the highest image its neighbours are O at 2.81, O at 2.81, O at 2.81, O at 2.81, Sb at 3.38, Sb at 3.38 Å.

| Path (Å) | x | y | z | Energy (eV) |
| --- | --- | --- | --- | --- |
| 0.00 | -0.005 | -0.001 | 1.239 | 0.439 |
| 0.70 | -0.004 | 0.000 | 1.198 | 0.528 |
| 1.40 | -0.004 | 0.000 | 1.142 | 0.862 |
| 2.10 | -0.003 | -0.001 | 1.076 | 1.350 |
| 2.81 | -0.001 | -0.001 | 1.002 | 1.674 |
| 3.51 | 0.002 | -0.001 | 0.929 | 1.377 |
| 4.22 | 0.003 | -0.001 | 0.862 | 0.877 |
| 4.94 | 0.004 | 0.000 | 0.804 | 0.531 |
| 5.65 | 0.005 | 0.001 | 0.762 | 0.437 |

Hop 18 takes the ion from the site of atom 31 in cell [1 0 −1] to that of atom 29. At the highest image its neighbours are O at 2.72, O at 2.74, Sb at 3.42, Sb at 3.45, O at 3.50, Cs at 3.50 Å.

| Path (Å) | x | y | z | Energy (eV) |
| --- | --- | --- | --- | --- |
| 0.00 | 1.003 | 0.497 | -0.245 | 0.297 |
| 0.86 | 1.006 | 0.496 | -0.217 | 0.434 |
| 1.71 | 1.004 | 0.497 | -0.159 | 1.017 |
| 2.55 | 1.000 | 0.500 | -0.082 | 1.852 |
| 3.39 | 0.994 | 0.504 | 0.004 | 2.248 |
| 4.22 | 0.990 | 0.507 | 0.088 | 1.784 |
| 5.06 | 0.988 | 0.508 | 0.164 | 0.958 |
| 5.89 | 0.991 | 0.506 | 0.220 | 0.417 |
| 6.71 | 0.997 | 0.503 | 0.245 | 0.295 |

Hop 19 takes the ion from the site of atom 24 in cell [0 1 −1] to that of atom 23. At the highest image its neighbours are O at 2.73, O at 2.74, Sb at 3.43, Sb at 3.45, Cs at 3.51, Cs at 3.52 Å.

| Path (Å) | x | y | z | Energy (eV) |
| --- | --- | --- | --- | --- |
| 0.00 | 0.491 | 1.001 | -0.245 | 0.293 |
| 0.82 | 0.491 | 1.007 | -0.219 | 0.416 |
| 1.64 | 0.493 | 1.006 | -0.164 | 0.950 |
| 2.49 | 0.496 | 1.004 | -0.087 | 1.799 |
| 3.35 | 0.499 | 1.002 | 0.000 | 2.271 |
| 4.19 | 0.503 | 0.999 | 0.084 | 1.853 |
| 5.02 | 0.506 | 0.996 | 0.160 | 1.018 |
| 5.84 | 0.509 | 0.995 | 0.218 | 0.441 |
| 6.68 | 0.509 | 0.999 | 0.245 | 0.292 |

Hop 20 takes the ion from the site of atom 31 in cell [1 0 0] to that of atom 29. At the highest image its neighbours are O at 2.73, O at 2.74, Sb at 3.41, Sb at 3.46, Cs at 3.50, Cs at 3.53 Å.

| Path (Å) | x | y | z | Energy (eV) |
| --- | --- | --- | --- | --- |
| 0.00 | 1.003 | 0.498 | 0.745 | 0.292 |
| 0.86 | 1.002 | 0.501 | 0.716 | 0.451 |
| 1.71 | 1.001 | 0.501 | 0.655 | 1.073 |
| 2.54 | 0.998 | 0.499 | 0.578 | 1.901 |
| 3.36 | 0.993 | 0.498 | 0.495 | 2.258 |
| 4.20 | 0.990 | 0.496 | 0.409 | 1.768 |
| 5.03 | 0.990 | 0.496 | 0.335 | 0.946 |
| 5.84 | 0.993 | 0.498 | 0.281 | 0.419 |
| 6.64 | 0.997 | 0.502 | 0.254 | 0.297 |

Hop 21 takes the ion from the site of atom 24 in cell [0 1 0] to that of atom 23. At the highest image its neighbours are O at 2.73, O at 2.74, Sb at 3.43, Sb at 3.45, Cs at 3.49, Cs at 3.51 Å.

| Path (Å) | x | y | z | Energy (eV) |
| --- | --- | --- | --- | --- |
| 0.00 | 0.491 | 1.001 | 0.746 | 0.294 |
| 0.86 | 0.493 | 0.998 | 0.715 | 0.459 |
| 1.71 | 0.496 | 1.000 | 0.655 | 1.088 |
| 2.54 | 0.498 | 1.003 | 0.578 | 1.923 |
| 3.35 | 0.501 | 1.003 | 0.494 | 2.276 |
| 4.19 | 0.504 | 1.004 | 0.409 | 1.773 |
| 5.02 | 0.505 | 1.004 | 0.334 | 0.937 |
| 5.83 | 0.507 | 1.005 | 0.281 | 0.414 |
| 6.62 | 0.509 | 0.999 | 0.255 | 0.290 |

Hop 22 takes the ion from the site of atom 32 in cell [−1 −1 0] to that of atom 30. At the highest image its neighbours are O at 2.82, O at 2.82, O at 2.82, O at 2.82, Sb at 3.38, Sb at 3.38 Å.

| Path (Å) | x | y | z | Energy (eV) |
| --- | --- | --- | --- | --- |
| 0.00 | -0.005 | -0.003 | 0.261 | 0.437 |
| 0.74 | -0.005 | -0.002 | 0.300 | 0.526 |
| 1.47 | -0.005 | -0.001 | 0.357 | 0.865 |
| 2.18 | -0.004 | 0.000 | 0.424 | 1.354 |
| 2.89 | -0.001 | 0.002 | 0.498 | 1.675 |
| 3.62 | 0.002 | 0.003 | 0.574 | 1.365 |
| 4.35 | 0.004 | 0.004 | 0.643 | 0.861 |
| 5.08 | 0.005 | 0.003 | 0.702 | 0.522 |
| 5.80 | 0.006 | 0.002 | 0.741 | 0.436 |

A hop's forward barrier is its saddle less its start, and its backward one the saddle less its end. The last column is the furthest that any other atom ends from where it began, which is large when the hop rearranges its surroundings.

| Hop | Length (Å) | Start (eV) | Saddle (eV) | End (eV) | Forward (eV) | Back (eV) | Steps | Others move (Å) |
| --- | --- | --- | --- | --- | --- | --- | --- | --- |
| 1 | 3.86 | 0.003 | 0.358 | 0.293 | 0.355 | 0.066 | 71 | 0.39 |
| 2 | 3.87 | 0.003 | 0.366 | 0.297 | 0.363 | 0.069 | 72 | 0.39 |
| 3 | 3.88 | 0.294 | 0.396 | 0.002 | 0.101 | 0.394 | 67 | 0.34 |
| 4 | 3.91 | 0.294 | 0.421 | 0.003 | 0.127 | 0.418 | 63 | 0.32 |
| 5 | 3.92 | 0.296 | 0.397 | 0.003 | 0.101 | 0.394 | 55 | 0.35 |
| 6 | 3.94 | 0.294 | 0.413 | 0.006 | 0.120 | 0.408 | 60 | 0.33 |
| 7 | 3.97 | 0.003 | 0.458 | 0.298 | 0.455 | 0.160 | 91 | 0.32 |
| 8 | 3.97 | 0.004 | 0.451 | 0.294 | 0.448 | 0.158 | 84 | 0.33 |
| 9 | 4.25 | 0.292 | 1.194 | 0.437 | 0.902 | 0.758 | 86 | 0.33 |
| 10 | 4.32 | 0.004 | 0.893 | 0.437 | 0.890 | 0.456 | 60 | 0.31 |
| 11 | 4.34 | 0.004 | 0.879 | 0.437 | 0.876 | 0.442 | 54 | 0.33 |
| 12 | 4.36 | 0.436 | 1.277 | 0.297 | 0.841 | 0.981 | 94 | 0.35 |
| 13 | 4.36 | 0.003 | 0.796 | 0.437 | 0.793 | 0.358 | 60 | 0.34 |
| 14 | 4.36 | 0.000 | 0.764 | 0.437 | 0.764 | 0.328 | 62 | 0.34 |
| 15 | 4.42 | 0.298 | 1.331 | 0.437 | 1.033 | 0.894 | 110 | 0.35 |
| 16 | 4.52 | 0.296 | 1.432 | 0.436 | 1.136 | 0.996 | 102 | 0.35 |
| 17 | 4.62 | 0.439 | 1.674 | 0.437 | 1.236 | 1.237 | 78 | 0.27 |
| 18 | 4.63 | 0.297 | 2.248 | 0.295 | 1.952 | 1.953 | 86 | 0.50 |
| 19 | 4.63 | 0.293 | 2.271 | 0.292 | 1.978 | 1.979 | 59 | 0.50 |
| 20 | 4.63 | 0.292 | 2.258 | 0.297 | 1.966 | 1.961 | 67 | 0.51 |
| 21 | 4.64 | 0.294 | 2.276 | 0.290 | 1.982 | 1.987 | 67 | 0.50 |
| 22 | 4.64 | 0.437 | 1.675 | 0.436 | 1.238 | 1.239 | 106 | 0.27 |

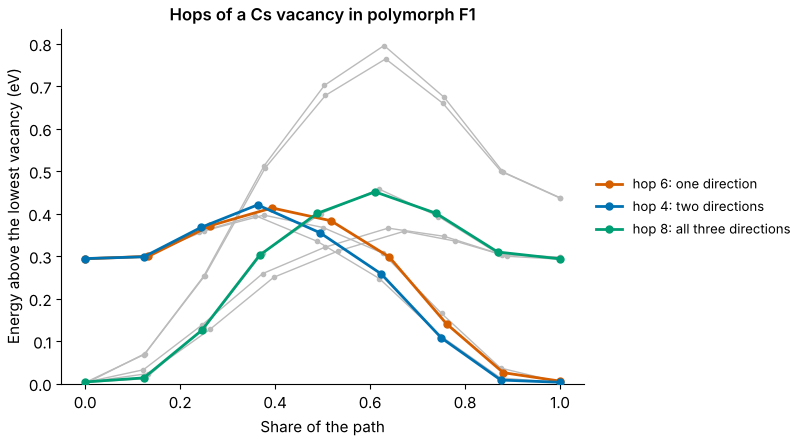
The energy along the ten lowest hops of a Cs vacancy in polymorph F1, with a point for each image of the band. The coloured ones are those that first open a way across the crystal.

The ends also give a vacancy's energy on each kind of site. Where the lowest and highest differ, the vacancy can relax in more than one way.

| Atoms | Lowest end (eV) | Highest end (eV) |
| --- | --- | --- |
| 25 and 26 | 0.000 | 0.004 |
| 27 and 28 | 0.002 | 0.006 |
| 23 and 24 | 0.290 | 0.296 |
| 29 and 31 | 0.292 | 0.298 |
| 30 and 32 | 0.436 | 0.439 |

An easy hop may only rattle a vacancy between two sites. So the hops and their copies under the symmetry were added in order of their saddles, until they joined a site to its own image in another cell. That saddle, measured from the lowest vacancy, is the barrier to crossing the crystal.

| Crosses | Barrier (eV) | Set by hop |
| --- | --- | --- |
| along [0 1 0] | 0.413 | 6 |
| within the (1 0 0) planes | 0.421 | 4 |
| in all three directions | 0.451 | 8 |

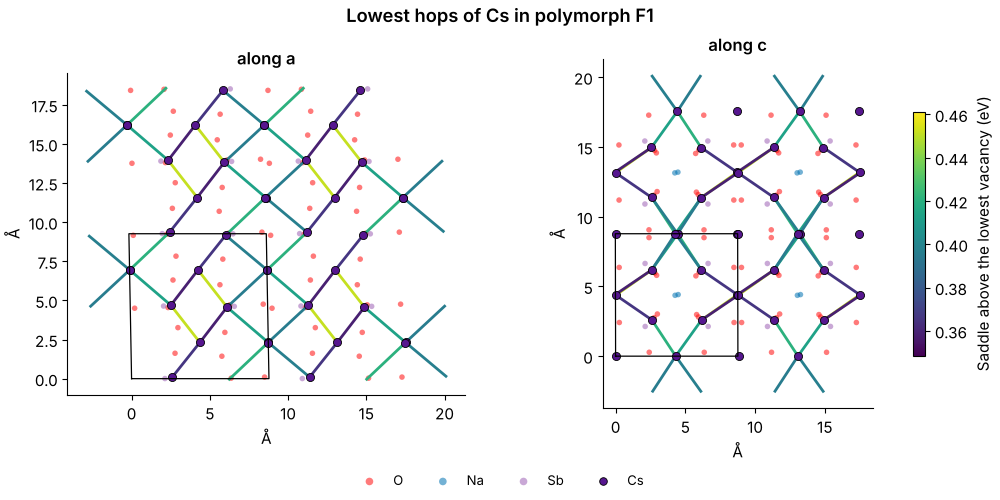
The Cs sites of polymorph F1 (outlined) and the hops between them whose saddles lie at most 0.45 eV above the lowest vacancy, drawn as straight lines and coloured by that height. They cross the crystal in all three directions. The black outline is the smallest cell (a, b, c = 8.77, 8.78, 9.26 Å; α, β, γ = 91°, 90°, 90°), whose axes needn't be the conventional cell's. Hops that overlap in projection may lie at different depths.

A vacancy's strain and charge reach its images, so the limiting hops were found again in 3×3×2 cells (576 sites, 18.5 Å wide). The largest of the changes in a hop's forward barrier, its backward barrier and its saddle's height above the band's lowest point is taken as the error, or 0.01 eV if it's less.

| Hop | The band's energies in the larger box (eV) | Forward and back there (eV) | In the first box (eV) |
| --- | --- | --- | --- |
| 4 | 0.000, 0.004, 0.066, 0.111, 0.040, -0.056, -0.204, -0.299, -0.302 | 0.111, 0.412 | 0.127, 0.418 |
| 6 | 0.000, 0.005, 0.072, 0.113, 0.071, -0.020, -0.176, -0.290, -0.305 | 0.113, 0.418 | 0.120, 0.408 |
| 8 | 0.000, 0.008, 0.120, 0.293, 0.388, 0.443, 0.391, 0.313, 0.307 | 0.443, 0.136 | 0.448, 0.158 |

A Cs vacancy crosses the crystal along [0 1 0] over 0.41 ± 0.01 eV, within the (1 0 0) planes over 0.42 ± 0.02 eV and in all three directions over 0.45 ± 0.02 eV. The error is the change in the limiting hop's own barrier in a larger box,
  though a way in more directions may need an earlier row's hop too, and share its error. It leaves out any change in that hop's height above the lowest vacancy, and the potential's own error.

With no vacancies put in, the molecular dynamics of the perfect crystal resolved a D for Cs at 1275 K. At 1275 K it was 6.7 × 10⁻⁶ cm²/s, with 48 of 80 atoms beyond 2 Å and 13 beyond 6 Å. Of the other atoms 59% went beyond 2 Å, so this may be a part of the box that slid, and not this ion's own motion.

### Diffusion of O with vacancies

A perfect crystal this small has no vacancies, so 3 of its 128 O ions were taken out, the first at random and the rest far from it, and the cell was given a charge of +6. That stands for a doped sample whose dopants don't trap the vacancies. Each run had the lattice of the perfect crystal at its temperature, settled for 10 ps and was followed for 120 ps. D is a sixth of the slope of the mean squared displacement, between a tenth and four tenths of the run, with an error from resampling the ions. A hop is a move of over 1.8 Å in 2 ps. A run counts if under a tenth of the other atoms ended over 2 Å from where they began, and either D is over three times its error with ten ions beyond 2 Å, or over twice its error with five beyond 6 Å.

| Time (ps) | 1150 K (Å²) | 1260 K (Å²) | 1380 K (Å²) | 1490 K (Å²) | 1600 K (Å²) |
| --- | --- | --- | --- | --- | --- |
| 0.1 | 0.472 | 0.533 | 0.595 | 0.652 | 0.722 |
| 0.2 | 1.005 | 1.146 | 1.273 | 1.427 | 1.606 |
| 0.3 | 1.332 | 1.544 | 1.740 | 1.991 | 2.275 |
| 0.6 | 2.075 | 2.468 | 2.860 | 3.338 | 3.888 |
| 1.1 | 2.833 | 3.449 | 4.170 | 4.944 | 5.791 |
| 2.0 | 3.818 | 4.664 | 5.805 | 7.027 | 8.250 |
| 3.6 | 5.096 | 6.063 | 7.732 | 9.570 | 11.147 |
| 6.6 | 6.375 | 7.358 | 10.093 | 12.386 | 14.632 |
| 12.0 | 7.372 | 8.141 | 12.553 | 15.838 | 20.225 |
| 18.0 | 7.623 | 8.230 | 14.736 | 18.670 | 26.238 |
| 24.0 | 7.963 | 8.263 | 16.580 | 21.840 | 31.299 |
| 30.0 | 8.039 | 8.288 | 17.899 | 23.833 | 37.147 |
| 36.0 | 7.923 | 8.273 | 19.443 | 26.415 | 43.415 |
| 42.0 | 7.795 | 8.362 | 20.392 | 28.386 | 50.996 |
| 48.0 | 7.982 | 8.464 | 22.013 | 31.770 | 58.777 |

| T (K) | Hops | Ions beyond 2 Å | Beyond 6 Å | Other atoms moved (%) | D (cm²/s) |
| --- | --- | --- | --- | --- | --- |
| 1150 | 2113 | 90 | 0 | 57 | not given |
| 1260 | 2646 | 86 | 1 | 74 | not given |
| 1380 | 3379 | 122 | 53 | 98 | not given |
| 1490 | 4061 | 121 | 85 | 98 | not given |
| 1600 | 4628 | 125 | 107 | 99 | not given |

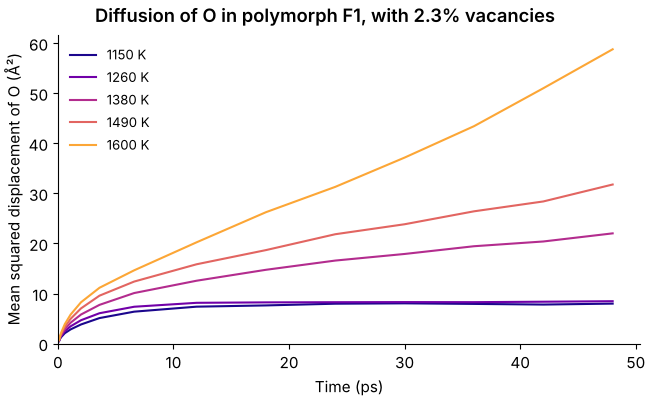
The mean squared displacement of O in polymorph F1 with 2.3% of its sites empty.

With 3 vacancies on 128 O sites (2.3%), no run gave a diffusion coefficient. At 1150, 1260, 1380, 1490 and 1600 K a tenth or more of the other atoms moved too. The number of vacancies was chosen and not calculated.

Further known sources of error: an incomplete relaxation; the size of the finite steps or strains.

## NMR shieldings of Cs5NaSb2O8, polymorph F1

A magnetic field drives currents in the electrons, whose own field at a nucleus is −σB. The shielding tensor σ has principal values σ₁₁ ≤ σ₂₂ ≤ σ₃₃. Their mean is the isotropic shielding, which places a line under fast spinning. The span σ₃₃ − σ₁₁ and the skew, 3(mean − σ₂₂)/span, give the shape of a powder's line at rest. A spectrum shows shifts and not shieldings, δ = σ(reference) − σ, so each reference here is calculated too.

VASP finds the currents by linear response with gauge-including projectors (GIPAW), at a cutoff of 600 eV and with scalar relativity. It has that response neither for hybrids nor with the kinetic-energy density, so the functional is r²SCAN-L, the form of r²SCAN that takes the density's Laplacian in its place, on the structures as r²SCAN+rVV10 relaxed them. Its gaps are too narrow, which tends to stretch the differences between sites. The k-meshes are moved off Γ, which makes them converge faster, and each crystal is run on two. Their difference is the error bar, which leaves out the functional's error, vibrations and spin–orbit coupling. That last omission matters at and beside Sb.

VASP lists each atom's tensor without and with the field of the sample's own magnetisation. The first is used here, and that field is added for a sphere from the valence electrons' susceptibility, since spherical cores add nothing to another nucleus's isotropic shielding. VASP has two approximations to that susceptibility, and this is the one called vGv, whereas its own second column takes pGv. The tensors are then averaged over the crystal's symmetry, of which VASP may use only a part.

Ordering of polymorph F1: F1-1, P-1, 32 atoms, standing for orderings with 100% of the polymorph's weight at 300 K. Within 0.1 Å F1-1 has the symmetry P2/c, so small splittings between sites which that makes alike may be left over from the relaxation.

For reference, Cs3SbO4 and Na3SbO4 are relaxed in the same way and put through the same calculation. They made up the lowest mixture of competing phases at 0 K in the learned potential of the structure search. DFT may favour another mixture, so a sample that split could hold other phases, with other spectra.

### Cs5NaSb2O8, polymorph F1, ordering F1-1

Within 0.02 Å its space group is P-1, and its cell of 32 atoms has these vectors in Å, which fix x, y and z: a₁ = (8.7519, 0.0000, 0.0000); a₂ = (-0.0117, 8.7690, 0.0000); a₃ = (-0.0207, -0.1877, 9.3182). Each atom's number in VASP's tables for this cell (a supercell has its own), its site and its fractional coordinates are:

```
  1 O1    0.27490 0.46958 0.01282
  2 O1    0.72510 0.53042 0.98718
  3 O2    0.27488 0.53055 0.48509
  4 O2    0.72512 0.46945 0.51491
  5 O3    0.31990 0.18164 0.82266
  6 O4    0.65956 0.84260 0.84847
  7 O5    0.31649 0.81504 0.68013
  8 O6    0.65663 0.15464 0.64784
  9 O3    0.68010 0.81836 0.17734
 10 O4    0.34044 0.15740 0.15153
 11 O5    0.68351 0.18495 0.31987
 12 O6    0.34337 0.84536 0.35216
 13 O7    0.97061 0.77520 0.99432
 14 O7    0.02938 0.22480 0.00568
 15 O8    0.97045 0.22488 0.50891
 16 O8    0.02954 0.77512 0.49109
 17 Na1   0.48566 0.99799 0.74947
 18 Na1   0.51434 0.00201 0.25053
 19 Sb1   0.75771 0.25720 0.49929
 20 Sb1   0.24229 0.74280 0.50071
 21 Sb2   0.75765 0.74291 0.00076
 22 Sb2   0.24235 0.25709 0.99924
 23 Cs1   0.70026 0.20187 0.98931
 24 Cs1   0.29974 0.79813 0.01069
 25 Cs2   0.70071 0.79773 0.50842
 26 Cs2   0.29929 0.20227 0.49158
 27 Cs3   0.00726 0.50096 0.75036
 28 Cs4   0.99712 0.00120 0.24998
 29 Cs5   0.51007 0.49956 0.24995
 30 Cs5   0.48993 0.50044 0.75005
 31 Cs3   0.99273 0.49904 0.24964
 32 Cs4   0.00288 0.99880 0.75002
```

| Site | Atoms in the cell | Neighbours (within 1.2 times either atom's nearest, as they are or scaled by covalent radii, with no atom but hydrogen between; a cation among anions lists only those) |
| --- | --- | --- |
| O1 | 2 | 1 Sb at 1.89 Å; 5 Cs at 2.89–3.40 Å |
| O2 | 2 | 1 Sb at 1.89 Å; 5 Cs at 2.89–3.42 Å |
| O3 | 2 | 1 Sb at 1.89 Å; 1 Na at 2.26 Å; 3 Cs at 3.10–3.27 Å |
| O4 | 2 | 1 Sb at 1.89 Å; 1 Na at 2.25 Å; 4 Cs at 3.21–3.45 Å |
| O5 | 2 | 1 Sb at 1.89 Å; 1 Na at 2.27 Å; 3 Cs at 3.09–3.25 Å; 1 Cs at 3.92 Å |
| O6 | 2 | 1 Sb at 1.89 Å; 1 Na at 2.25 Å; 4 Cs at 3.22–3.48 Å |
| O7 | 2 | 1 Sb at 1.89 Å; 5 Cs at 2.89–3.43 Å |
| O8 | 2 | 1 Sb at 1.89 Å; 5 Cs at 2.89–3.45 Å |
| Na1 | 2 | 4 O at 2.25–2.27 Å |
| Sb1 | 2 | 4 O at 1.89 Å |
| Sb2 | 2 | 4 O at 1.89 Å |
| Cs1 | 2 | 5 O at 2.89–3.41 Å |
| Cs2 | 2 | 5 O at 2.89–3.39 Å |
| Cs3 | 2 | 8 O at 3.29–3.45 Å; 1 O at 3.92 Å |
| Cs4 | 2 | 8 O at 3.04–3.47 Å |
| Cs5 | 2 | 8 O at 3.02–3.48 Å |

The main mesh makes the crystal repeat after at least 17.5 Å, with 8 k-points. On it r²SCAN-L's least direct gap is 3.83 eV. VASP's susceptibility, in 10⁻⁶ cm³ per mole of cells, and its tensors, in ppm, are:

```
Approximate magnetic susceptibility, vGv (10^-6 cm^3/mole)
     1       -433.255108         -0.583054          0.486828
     2          0.120078       -433.861592         -1.549163
     3          0.581554         -2.022604       -441.759378

CSA tensor (J. Mason, Solid State Nucl. Magn. Reson. 2, 285 (1993))
  for chemical shielding  (including the isotropic core contribution)
  BDIR labels direction of applied magnetic field (i.e. B0)
  For BDIR==1, B0 along x-axis, etc.
  Induced field listed along cartesian directions for each BDIR
 ------------------------------------------------------------------------------------------
                 EXCLUDING G=0 CONTRIBUTION              INCLUDING G=0 CONTRIBUTION
 ------------------------------------------------------------------------------------------
  ion  BDIR            X           Y           Z                X           Y           Z
          (   iso_shield        span        skew ) (   iso_shield        span        skew )
 ------------------------------------------------------------------------------------------
    1     1      26.3469      9.0747      2.6349          37.5788      9.0914      2.6148
          2      -3.6816     58.8835     -3.2131          -3.6871     70.1274     -3.1880
          3       1.4627      1.1836     21.7446           1.4433      1.2257     33.1473
          (      35.6584     38.2575      0.6803 ) (      46.9512     38.1059      0.6871 )
    2     1      26.3469      9.0747      2.6349          37.5788      9.0914      2.6148
          2      -3.6816     58.8835     -3.2131          -3.6871     70.1274     -3.1880
          3       1.4627      1.1836     21.7446           1.4433      1.2257     33.1473
          (      35.6584     38.2575      0.6803 ) (      46.9512     38.1059      0.6871 )
    3     1      26.6042     -9.2306     -2.5240          37.8361     -9.2139     -2.5441
          2       3.5037     59.4410     -4.9044           3.4982     70.6848     -4.8794
          3      -1.1963      0.4281     22.2198          -1.2157      0.4702     33.6225
          (      36.0883     38.5201      0.6939 ) (      47.3812     38.3900      0.6981 )
    4     1      26.6042     -9.2306     -2.5240          37.8361     -9.2139     -2.5441
          2       3.5037     59.4410     -4.9044           3.4982     70.6848     -4.8794
          3      -1.1963      0.4281     22.2198          -1.2157      0.4702     33.6225
          (      36.0883     38.5201      0.6939 ) (      47.3812     38.3900      0.6981 )
    5     1      74.3690     -0.7292     -6.7676          85.6009     -0.7125     -6.7877
          2      -1.8966     74.2029      5.6164          -1.9021     85.4468      5.6414
          3      -5.1792      3.0694    138.9136          -5.1986      3.1114    150.3163
          (      95.8285     66.8113      0.9456 ) (     107.1213     66.9763      0.9462 )
    6     1      84.3173    -16.9496     12.0114          95.5492    -16.9329     11.9913
          2     -15.8856     89.8307    -12.3693         -15.8911    101.0746    -12.3443
          3      10.2417    -11.2711    123.8993          10.2223    -11.2291    135.3021
          (      99.3491     62.5027      0.2220 ) (     110.6419     62.5910      0.2211 )
    7     1      72.3353     -1.4481      5.8003          83.5673     -1.4314      5.7802
          2      -0.5604     72.7436      4.5955          -0.5658     83.9875      4.6205
          3       3.6772      1.6599    139.6519           3.6578      1.7020    151.0546
          (      94.9103     69.0732      0.9273 ) (     106.2031     69.2329      0.9277 )
    8     1      85.9090     18.3382    -12.5955          97.1409     18.3549    -12.6156
          2      17.6098     90.9660    -13.0452          17.6043    102.2099    -13.0201
          3     -10.9009    -11.8280    121.1195         -10.9203    -11.7860    132.5222
          (      99.3315     62.1583      0.1952 ) (     110.6243     62.2719      0.1943 )
    9     1      74.3690     -0.7292     -6.7676          85.6009     -0.7125     -6.7877
          2      -1.8966     74.2029      5.6164          -1.9021     85.4468      5.6414
          3      -5.1792      3.0694    138.9136          -5.1986      3.1114    150.3163
          (      95.8285     66.8113      0.9456 ) (     107.1213     66.9763      0.9462 )
   10     1      84.3173    -16.9496     12.0114          95.5492    -16.9329     11.9913
          2     -15.8856     89.8307    -12.3693         -15.8911    101.0746    -12.3443
          3      10.2417    -11.2711    123.8993          10.2223    -11.2291    135.3021
          (      99.3491     62.5027      0.2220 ) (     110.6419     62.5910      0.2211 )
   11     1      72.3353     -1.4481      5.8003          83.5673     -1.4314      5.7802
          2      -0.5604     72.7436      4.5955          -0.5658     83.9875      4.6205
          3       3.6772      1.6599    139.6519           3.6578      1.7020    151.0546
          (      94.9103     69.0732      0.9273 ) (     106.2031     69.2329      0.9277 )
   12     1      85.9090     18.3382    -12.5955          97.1409     18.3549    -12.6156
          2      17.6098     90.9660    -13.0452          17.6043    102.2099    -13.0201
          3     -10.9009    -11.8280    121.1195         -10.9203    -11.7860    132.5222
          (      99.3315     62.1583      0.1952 ) (     110.6243     62.2719      0.1943 )
   13     1      56.7555     -4.1258      6.9385          67.9874     -4.1091      6.9184
          2       8.6000     25.1170      1.4405           8.5945     36.3609      1.4655
          3       3.9920      1.8046     21.5826           3.9726      1.8466     32.9853
          (      34.4850     37.3702      0.7385 ) (      45.7779     37.2263      0.7431 )
   14     1      56.7555     -4.1258      6.9385          67.9874     -4.1091      6.9184
          2       8.6000     25.1170      1.4405           8.5945     36.3609      1.4655
          3       3.9920      1.8046     21.5826           3.9726      1.8466     32.9853
          (      34.4850     37.3702      0.7385 ) (      45.7779     37.2263      0.7431 )
   15     1      57.3024      3.9438     -8.0325          68.5343      3.9606     -8.0526
          2      -8.7157     25.2947      0.7037          -8.7212     36.5385      0.7287
          3      -3.9411      1.5150     22.0630          -3.9605      1.5570     33.4657
          (      34.8867     37.5311      0.7727 ) (      46.1795     37.3973      0.7782 )
   16     1      57.3024      3.9438     -8.0325          68.5343      3.9606     -8.0526
          2      -8.7157     25.2947      0.7037          -8.7212     36.5385      0.7287
          3      -3.9411      1.5150     22.0630          -3.9605      1.5570     33.4657
          (      34.8867     37.5311      0.7727 ) (      46.1795     37.3973      0.7782 )
   17     1     544.3624      0.1761     -0.0190         555.5943      0.1928     -0.0391
          2       0.1793    545.2715     -0.7929           0.1738    556.5154     -0.7679
          3       0.0300     -0.5353    526.0539           0.0106     -0.4932    537.4566
          (     538.5626     19.2961     -0.8966 ) (     549.8554     19.1350     -0.8943 )
   18     1     544.3624      0.1761     -0.0190         555.5943      0.1928     -0.0391
          2       0.1793    545.2715     -0.7929           0.1738    556.5154     -0.7679
          3       0.0300     -0.5353    526.0539           0.0106     -0.4932    537.4566
          (     538.5626     19.2961     -0.8966 ) (     549.8554     19.1350     -0.8943 )
   19     1    2315.8553     10.0395     -6.7005        2327.0872     10.0563     -6.7206
          2      10.9740   2314.5543     -9.3088          10.9685   2325.7981     -9.2838
          3      -3.4755     -5.5226   2305.2028          -3.4949     -5.4806   2316.6055
          (    2311.8708     27.9395      0.6778 ) (    2323.1636     27.8074      0.6875 )
   20     1    2315.8553     10.0395     -6.7005        2327.0872     10.0563     -6.7206
          2      10.9740   2314.5543     -9.3088          10.9685   2325.7981     -9.2838
          3      -3.4755     -5.5226   2305.2028          -3.4949     -5.4806   2316.6055
          (    2311.8708     27.9395      0.6778 ) (    2323.1636     27.8074      0.6875 )
   21     1    2314.7826     -9.8919      4.5931        2326.0145     -9.8752      4.5730
          2     -10.8455   2314.1242     -7.9500         -10.8510   2325.3681     -7.9249
          3       2.0269     -4.7108   2307.3413           2.0075     -4.6688   2318.7440
          (    2312.0827     24.8102      0.6493 ) (    2323.3755     24.7195      0.6467 )
   22     1    2314.7826     -9.8919      4.5931        2326.0145     -9.8752      4.5730
          2     -10.8455   2314.1242     -7.9500         -10.8510   2325.3681     -7.9249
          3       2.0269     -4.7108   2307.3413           2.0075     -4.6688   2318.7440
          (    2312.0827     24.8102      0.6493 ) (    2323.3755     24.7195      0.6467 )
   23     1    5491.7234     20.4101     -1.7458        5502.9553     20.4269     -1.7660
          2      20.4251   5502.5300     19.4206          20.4197   5513.7739     19.4457
          3      -0.6686     17.8258   5468.4812          -0.6880     17.8678   5479.8839
          (    5487.5782     64.9528      0.1935 ) (    5498.8710     64.9068      0.1932 )
   24     1    5491.7234     20.4101     -1.7458        5502.9553     20.4269     -1.7660
          2      20.4251   5502.5300     19.4206          20.4197   5513.7739     19.4457
          3      -0.6686     17.8258   5468.4812          -0.6880     17.8678   5479.8839
          (    5487.5782     64.9528      0.1935 ) (    5498.8710     64.9068      0.1932 )
   25     1    5487.0942    -22.1685      5.6587        5498.3261    -22.1518      5.6386
          2     -22.2105   5497.7545     19.2204         -22.2160   5508.9984     19.2455
          3       4.3746     17.5726   5464.3357           4.3552     17.6146   5475.7384
          (    5483.0615     67.6577      0.0884 ) (    5494.3543     67.5917      0.0886 )
   26     1    5487.0942    -22.1685      5.6587        5498.3261    -22.1518      5.6386
          2     -22.2105   5497.7545     19.2204         -22.2160   5508.9984     19.2455
          3       4.3746     17.5726   5464.3357           4.3552     17.6146   5475.7384
          (    5483.0615     67.6577      0.0884 ) (    5494.3543     67.5917      0.0886 )
   27     1    5478.1051     -0.3628      3.0460        5489.3370     -0.3461      3.0258
          2      -0.3263   5481.3232     23.2561          -0.3318   5492.5671     23.2811
          3       3.1864     24.4337   5578.5972           3.1670     24.4757   5589.9999
          (    5512.6752    108.8271      0.9440 ) (    5523.9680    108.9918      0.9444 )
   28     1    5258.1620     -0.3655     -2.5211        5269.3939     -0.3488     -2.5413
          2      -0.6872   5310.9105    -17.7172          -0.6927   5322.1543    -17.6921
          3      -3.1917    -15.3692   5391.5494          -3.2111    -15.3272   5402.9521
          (    5320.2073    136.7791      0.2749 ) (    5331.5001    136.9326      0.2753 )
   29     1    5313.8834     -0.9536     -3.0125        5325.1153     -0.9369     -3.0326
          2      -0.6215   5267.8383    -23.2042          -0.6270   5279.0822    -23.1792
          3      -2.6283    -29.0646   5377.8674          -2.6477    -29.0225   5389.2701
          (    5319.8630    121.9453      0.1485 ) (    5331.1558    122.0613      0.1499 )
   30     1    5313.8834     -0.9536     -3.0125        5325.1153     -0.9369     -3.0326
          2      -0.6215   5267.8383    -23.2042          -0.6270   5279.0822    -23.1792
          3      -2.6283    -29.0646   5377.8674          -2.6477    -29.0225   5389.2701
          (    5319.8630    121.9453      0.1485 ) (    5331.1558    122.0613      0.1499 )
   31     1    5478.1051     -0.3628      3.0460        5489.3370     -0.3461      3.0258
          2      -0.3263   5481.3232     23.2561          -0.3318   5492.5671     23.2811
          3       3.1864     24.4337   5578.5972           3.1670     24.4757   5589.9999
          (    5512.6752    108.8271      0.9440 ) (    5523.9680    108.9918      0.9444 )
   32     1    5258.1620     -0.3655     -2.5211        5269.3939     -0.3488     -2.5413
          2      -0.6872   5310.9105    -17.7172          -0.6927   5322.1543    -17.6921
          3      -3.1917    -15.3692   5391.5494          -3.2111    -15.3272   5402.9521
          (    5320.2073    136.7791      0.2749 ) (    5331.5001    136.9326      0.2753 )
```

The susceptibility's mean is -436.3. For a cell of 715.1 Å³ that is -1.013×10⁻⁶ by volume, so the sample's own field adds −(8π/3) × (-1.013) = 8.49 ppm. Atom 1's tensor without that term has the diagonal 26.35, 58.88, 21.74, whose mean is 35.66. With the term, and averaged over like atoms, O1 has 44.15 ppm. Like atoms differ by at most 0.00 ppm before they are averaged.

| Site | σ₁₁ | σ₂₂ | σ₃₃ | Isotropic |
| --- | --- | --- | --- | --- |
| O1 | 29.4 | 35.4 | 67.6 | 44.1 |
| O2 | 29.9 | 35.6 | 68.2 | 44.6 |
| O3 | 81.4 | 83.2 | 148.4 | 104.3 |
| O4 | 78.8 | 103.2 | 141.4 | 107.8 |
| O5 | 79.5 | 82.0 | 148.7 | 103.4 |
| O6 | 78.7 | 103.8 | 141.0 | 107.8 |
| O7 | 29.0 | 33.8 | 66.2 | 43.0 |
| O8 | 29.5 | 33.7 | 66.9 | 43.4 |
| Na1 | 534.6 | 552.8 | 553.8 | 547.0 |
| Sb1 | 2309.6 | 2314.0 | 2337.4 | 2320.4 |
| Sb2 | 2310.9 | 2315.2 | 2335.6 | 2320.6 |
| Cs1 | 5465.7 | 5491.9 | 5530.6 | 5496.1 |
| Cs2 | 5458.7 | 5489.6 | 5526.3 | 5491.5 |
| Cs3 | 5483.8 | 5486.9 | 5592.8 | 5521.2 |
| Cs4 | 5266.5 | 5316.1 | 5403.4 | 5328.7 |
| Cs5 | 5270.4 | 5322.3 | 5392.4 | 5328.4 |

The coarser mesh makes the crystal repeat after at least 9.3 Å, with 4 k-points. On it r²SCAN-L's least direct gap is 4.14 eV. VASP's susceptibility, in 10⁻⁶ cm³ per mole of cells, and its tensors, in ppm, are:

```
Approximate magnetic susceptibility, vGv (10^-6 cm^3/mole)
     1       -427.153596         -0.039549          0.334456
     2         -0.652214       -428.976257         -1.079118
     3         -0.414184         -1.058877       -445.501104

CSA tensor (J. Mason, Solid State Nucl. Magn. Reson. 2, 285 (1993))
  for chemical shielding  (including the isotropic core contribution)
  BDIR labels direction of applied magnetic field (i.e. B0)
  For BDIR==1, B0 along x-axis, etc.
  Induced field listed along cartesian directions for each BDIR
 ------------------------------------------------------------------------------------------
                 EXCLUDING G=0 CONTRIBUTION              INCLUDING G=0 CONTRIBUTION
 ------------------------------------------------------------------------------------------
  ion  BDIR            X           Y           Z                X           Y           Z
          (   iso_shield        span        skew ) (   iso_shield        span        skew )
 ------------------------------------------------------------------------------------------
    1     1      52.3308     15.1880      3.0828          63.3193     15.1911      3.0756
          2      -0.1189    112.4828      0.5521          -0.0999    123.5144      0.5655
          3       1.1398      2.2943     20.4513           1.1535      2.3064     31.8978
          (      61.7550     93.1396      0.3297 ) (      72.9105     92.7300      0.3365 )
    2     1      52.3308     15.1880      3.0828          63.3193     15.1911      3.0756
          2      -0.1189    112.4828      0.5521          -0.0999    123.5144      0.5655
          3       1.1398      2.2943     20.4513           1.1535      2.3064     31.8978
          (      61.7550     93.1396      0.3297 ) (      72.9105     92.7300      0.3365 )
    3     1      54.8872    -15.4350     -2.8201          65.8758    -15.4319     -2.8274
          2      -0.1921    113.0075     -1.3662          -0.1732    124.0391     -1.3528
          3      -0.5827      1.5779     21.0752          -0.5690      1.5900     32.5218
          (      62.9900     93.0518      0.2918 ) (      74.1456     92.6342      0.2983 )
    4     1      54.8872    -15.4350     -2.8201          65.8758    -15.4319     -2.8274
          2      -0.1921    113.0075     -1.3662          -0.1732    124.0391     -1.3528
          3      -0.5827      1.5779     21.0752          -0.5690      1.5900     32.5218
          (      62.9900     93.0518      0.2918 ) (      74.1456     92.6342      0.2983 )
    5     1     112.8004      2.8409    -12.4756         123.7890      2.8440    -12.4829
          2       1.7269    109.7425     11.3013           1.7458    120.7741     11.3147
          3      -4.5068      3.4943    136.5975          -4.4931      3.5064    148.0440
          (     119.7135     35.8160      0.5071 ) (     130.8690     36.1670      0.5133 )
    6     1     141.1297      4.5418     18.0675         152.1182      4.5450     18.0602
          2       5.5831    144.2856    -16.9436           5.6021    155.3173    -16.9302
          3       9.9533     -9.2614    122.8349           9.9671     -9.2493    134.2814
          (     136.0834     41.4287     -0.8305 ) (     147.2390     41.2530     -0.8249 )
    7     1     109.1270     -3.4060     11.5578         120.1155     -3.4029     11.5505
          2      -2.6896    106.9953     10.2036          -2.6706    118.0269     10.2170
          3       3.2287      2.1117    137.1777           3.2424      2.1238    148.6242
          (     117.7666     37.5568      0.5296 ) (     128.9222     37.9301      0.5368 )
    8     1     145.6564     -6.0089    -18.5886         156.6450     -6.0057    -18.5958
          2      -6.7135    147.7669    -17.5808          -6.6945    158.7986    -17.5674
          3     -10.4549     -9.8340    120.2003         -10.4412     -9.8219    131.6468
          (     137.8745     45.6141     -0.9439 ) (     149.0301     45.3304     -0.9444 )
    9     1     112.8004      2.8409    -12.4756         123.7890      2.8440    -12.4829
          2       1.7269    109.7425     11.3013           1.7458    120.7741     11.3147
          3      -4.5068      3.4943    136.5975          -4.4931      3.5064    148.0440
          (     119.7135     35.8160      0.5071 ) (     130.8690     36.1670      0.5133 )
   10     1     141.1297      4.5418     18.0675         152.1182      4.5450     18.0602
          2       5.5831    144.2856    -16.9436           5.6021    155.3173    -16.9302
          3       9.9533     -9.2614    122.8349           9.9671     -9.2493    134.2814
          (     136.0834     41.4287     -0.8305 ) (     147.2390     41.2530     -0.8249 )
   11     1     109.1270     -3.4060     11.5578         120.1155     -3.4029     11.5505
          2      -2.6896    106.9953     10.2036          -2.6706    118.0269     10.2170
          3       3.2287      2.1117    137.1777           3.2424      2.1238    148.6242
          (     117.7666     37.5568      0.5296 ) (     128.9222     37.9301      0.5368 )
   12     1     145.6564     -6.0089    -18.5886         156.6450     -6.0057    -18.5958
          2      -6.7135    147.7669    -17.5808          -6.6945    158.7986    -17.5674
          3     -10.4549     -9.8340    120.2003         -10.4412     -9.8219    131.6468
          (     137.8745     45.6141     -0.9439 ) (     149.0301     45.3304     -0.9444 )
   13     1     111.9885     -0.7309      7.6545         122.9770     -0.7277      7.6472
          2      15.5804     51.5543      2.0023          15.5994     62.5859      2.0157
          3       3.6229      3.1299     20.2673           3.6366      3.1420     31.7139
          (      61.2700     93.4832      0.3370 ) (      72.4256     93.0363      0.3427 )
   14     1     111.9885     -0.7309      7.6545         122.9770     -0.7277      7.6472
          2      15.5804     51.5543      2.0023          15.5994     62.5859      2.0157
          3       3.6229      3.1299     20.2673           3.6366      3.1420     31.7139
          (      61.2700     93.4832      0.3370 ) (      72.4256     93.0363      0.3427 )
   15     1     112.6839      0.5004     -7.9389         123.6725      0.5035     -7.9461
          2     -15.7383     53.8335      1.4984         -15.7194     64.8652      1.5118
          3      -3.3316      2.9286     20.7238          -3.3178      2.9407     32.1703
          (      62.4137     93.7365      0.3035 ) (      73.5693     93.2817      0.3088 )
   16     1     112.6839      0.5004     -7.9389         123.6725      0.5035     -7.9461
          2     -15.7383     53.8335      1.4984         -15.7194     64.8652      1.5118
          3      -3.3316      2.9286     20.7238          -3.3178      2.9407     32.1703
          (      62.4137     93.7365      0.3035 ) (      73.5693     93.2817      0.3088 )
   17     1     545.3003      0.0596     -0.0764         556.2889      0.0627     -0.0836
          2       0.0631    546.1516     -1.3042           0.0821    557.1832     -1.2908
          3      -0.0015     -0.8128    524.0069           0.0122     -0.8007    535.4534
          (     538.4863     22.2501     -0.9182 ) (     549.6419     21.8360     -0.9124 )
   18     1     545.3003      0.0596     -0.0764         556.2889      0.0627     -0.0836
          2       0.0631    546.1516     -1.3042           0.0821    557.1832     -1.2908
          3      -0.0015     -0.8128    524.0069           0.0122     -0.8007    535.4534
          (     538.4863     22.2501     -0.9182 ) (     549.6419     21.8360     -0.9124 )
   19     1    2375.6935    -19.7803      1.7277        2386.6820    -19.7772      1.7204
          2     -20.9691   2376.1105      2.1440         -20.9502   2387.1421      2.1574
          3      -2.1816     -2.6649   2303.2297          -2.1679     -2.6528   2314.6762
          (    2351.6779     93.0504     -0.1241 ) (    2362.8335     92.6030     -0.1204 )
   20     1    2375.6935    -19.7803      1.7277        2386.6820    -19.7772      1.7204
          2     -20.9691   2376.1105      2.1440         -20.9502   2387.1421      2.1574
          3      -2.1816     -2.6649   2303.2297          -2.1679     -2.6528   2314.6762
          (    2351.6779     93.0504     -0.1241 ) (    2362.8335     92.6030     -0.1204 )
   21     1    2376.2499     20.0293     -1.7401        2387.2384     20.0325     -1.7473
          2      21.0871   2377.1549      1.9719          21.1060   2388.1866      1.9852
          3       1.2478     -1.9284   2304.8384           1.2615     -1.9163   2316.2849
          (    2352.7477     92.4284     -0.1101 ) (    2363.9033     92.0035     -0.1055 )
   22     1    2376.2499     20.0293     -1.7401        2387.2384     20.0325     -1.7473
          2      21.0871   2377.1549      1.9719          21.1060   2388.1866      1.9852
          3       1.2478     -1.9284   2304.8384           1.2615     -1.9163   2316.2849
          (    2352.7477     92.4284     -0.1101 ) (    2363.9033     92.0035     -0.1055 )
   23     1    5530.4871      1.9693     -4.8999        5541.4756      1.9724     -4.9071
          2       2.5815   5538.5158     24.8723           2.6005   5549.5475     24.8857
          3       0.3261     19.2975   5462.0008           0.3398     19.3096   5473.4473
          (    5510.3346     88.6377     -0.6794 ) (    5521.4902     88.2929     -0.6764 )
   24     1    5530.4871      1.9693     -4.8999        5541.4756      1.9724     -4.9071
          2       2.5815   5538.5158     24.8723           2.6005   5549.5475     24.8857
          3       0.3261     19.2975   5462.0008           0.3398     19.3096   5473.4473
          (    5510.3346     88.6377     -0.6794 ) (    5521.4902     88.2929     -0.6764 )
   25     1    5527.7309     -2.3581      9.9269        5538.7194     -2.3549      9.9196
          2      -2.9078   5535.6581     25.2876          -2.8889   5546.6898     25.3010
          3       3.7555     18.7983   5457.7998           3.7692     18.8104   5469.2463
          (    5507.0629     90.2170     -0.7087 ) (    5518.2185     89.8701     -0.7061 )
   26     1    5527.7309     -2.3581      9.9269        5538.7194     -2.3549      9.9196
          2      -2.9078   5535.6581     25.2876          -2.8889   5546.6898     25.3010
          3       3.7555     18.7983   5457.7998           3.7692     18.8104   5469.2463
          (    5507.0629     90.2170     -0.7087 ) (    5518.2185     89.8701     -0.7061 )
   27     1    5553.6213     -0.2819      3.4514        5564.6099     -0.2787      3.4441
          2      -0.2496   5563.3911     27.5298          -0.2307   5574.4228     27.5431
          3       3.6016     28.1240   5559.8355           3.6153     28.1361   5571.2821
          (    5558.9493     56.2802      0.2713 ) (    5570.1049     56.2833      0.2802 )
   28     1    5329.1592     -0.1181      0.4650        5340.1477     -0.1149      0.4578
          2      -0.0910   5328.0294    -10.8859          -0.0720   5339.0610    -10.8725
          3      -3.1614    -14.9896   5373.8420          -3.1477    -14.9774   5385.2885
          (    5343.6768     52.6922      0.8260 ) (    5354.8324     53.0391      0.8302 )
   29     1    5330.5257     -0.2379     -2.0675        5341.5142     -0.2348     -2.0748
          2      -0.3328   5347.2081      2.0407          -0.3139   5358.2397      2.0540
          3      -2.6631    -28.3603   5360.4583          -2.6493    -28.3482   5371.9048
          (    5346.0640     38.4698      0.5239 ) (    5357.2196     38.7926      0.5204 )
   30     1    5330.5257     -0.2379     -2.0675        5341.5142     -0.2348     -2.0748
          2      -0.3328   5347.2081      2.0407          -0.3139   5358.2397      2.0540
          3      -2.6631    -28.3603   5360.4583          -2.6493    -28.3482   5371.9048
          (    5346.0640     38.4698      0.5239 ) (    5357.2196     38.7926      0.5204 )
   31     1    5553.6213     -0.2819      3.4514        5564.6099     -0.2787      3.4441
          2      -0.2496   5563.3911     27.5298          -0.2307   5574.4228     27.5431
          3       3.6016     28.1240   5559.8355           3.6153     28.1361   5571.2821
          (    5558.9493     56.2802      0.2713 ) (    5570.1049     56.2833      0.2802 )
   32     1    5329.1592     -0.1181      0.4650        5340.1477     -0.1149      0.4578
          2      -0.0910   5328.0294    -10.8859          -0.0720   5339.0610    -10.8725
          3      -3.1614    -14.9896   5373.8420          -3.1477    -14.9774   5385.2885
          (    5343.6768     52.6922      0.8260 ) (    5354.8324     53.0391      0.8302 )
```

The susceptibility's mean is -433.9. For a cell of 715.1 Å³ that is -1.007×10⁻⁶ by volume, so the sample's own field adds −(8π/3) × (-1.007) = 8.44 ppm. Atom 1's tensor without that term has the diagonal 52.33, 112.48, 20.45, whose mean is 61.75. With the term, and averaged over like atoms, O1 has 70.20 ppm. Like atoms differ by at most 0.00 ppm before they are averaged.

| Site | σ₁₁ | σ₂₂ | σ₃₃ | Isotropic |
| --- | --- | --- | --- | --- |
| O1 | 29.0 | 59.8 | 121.8 | 70.2 |
| O2 | 29.7 | 62.3 | 122.4 | 71.4 |
| O3 | 113.2 | 122.0 | 149.3 | 128.2 |
| O4 | 118.2 | 155.9 | 159.5 | 144.5 |
| O5 | 110.7 | 119.5 | 148.5 | 126.2 |
| O6 | 116.5 | 160.6 | 161.9 | 146.3 |
| O7 | 28.4 | 59.1 | 121.6 | 69.7 |
| O8 | 28.9 | 61.3 | 122.3 | 70.9 |
| Na1 | 532.6 | 553.6 | 554.6 | 546.9 |
| Sb1 | 2311.9 | 2363.9 | 2404.6 | 2360.1 |
| Sb2 | 2313.5 | 2364.5 | 2405.6 | 2361.2 |
| Cs1 | 5464.6 | 5538.7 | 5553.0 | 5518.8 |
| Cs2 | 5459.9 | 5536.7 | 5549.9 | 5515.5 |
| Cs3 | 5541.8 | 5562.2 | 5598.2 | 5567.4 |
| Cs4 | 5333.0 | 5337.5 | 5385.9 | 5352.1 |
| Cs5 | 5338.5 | 5347.8 | 5377.2 | 5354.5 |

| Site | Atoms | Isotropic shielding (ppm) | Span (ppm) | Skew |
| --- | --- | --- | --- | --- |
| O1 | 2 | 44.1 ± 26.0 | 38.1 ± 54.7 | +0.69 |
| O2 | 2 | 44.6 ± 26.9 | 38.4 ± 54.3 | +0.70 |
| O3 | 2 | 104.3 ± 23.8 | 67.0 ± 30.9 | +0.95 |
| O4 | 2 | 107.8 ± 36.7 | 62.6 ± 21.3 | +0.22 |
| O5 | 2 | 103.4 ± 22.8 | 69.2 ± 31.4 | +0.93 |
| O6 | 2 | 107.8 ± 38.5 | 62.3 ± 16.9 | +0.19 |
| O7 | 2 | 43.0 ± 26.7 | 37.2 ± 55.9 | +0.74 |
| O8 | 2 | 43.4 ± 27.5 | 37.4 ± 56.0 | +0.78 |
| Na1 | 2 | 547.0 ± 0.1 | 19.1 ± 2.8 | -0.89 |
| Sb1 | 2 | 2320.4 ± 39.8 | 27.8 ± 64.9 | +0.69 |
| Sb2 | 2 | 2320.6 ± 40.6 | 24.7 ± 67.4 | +0.65 |
| Cs1 | 2 | 5496.1 ± 22.7 | 64.9 ± 23.5 | +0.19 |
| Cs2 | 2 | 5491.5 ± 24.0 | 67.6 ± 22.4 | +0.09 |
| Cs3 | 2 | 5521.2 ± 46.2 | 109.0 ± 52.7 | +0.94 |
| Cs4 | 2 | 5328.7 ± 23.4 | 136.9 ± 84.0 | +0.28 |
| Cs5 | 2 | 5328.4 ± 26.2 | 122.1 ± 83.3 | +0.15 |

### Cs3SbO4, a competing phase

Within 0.02 Å its space group is Pnma, and its cell of 32 atoms has these vectors in Å, which fix x, y and z: a₁ = (0.0000, 0.0000, -6.8019); a₂ = (0.0000, -9.1547, 0.0000); a₃ = (-12.7874, 0.0000, 0.0000). Each atom's number in VASP's tables for this cell (a supercell has its own), its site and its fractional coordinates are:

```
  1 O1    0.07127 0.75000 0.73438
  2 O1    0.42873 0.75000 0.23438
  3 O1    0.92873 0.25000 0.26562
  4 O1    0.57127 0.25000 0.76562
  5 O2    0.05473 0.75000 0.49549
  6 O2    0.44527 0.75000 0.99549
  7 O2    0.94527 0.25000 0.50451
  8 O2    0.55473 0.25000 0.00451
  9 O3    0.38332 0.92016 0.60958
 10 O3    0.11668 0.57984 0.10958
 11 O3    0.61668 0.42016 0.39042
 12 O3    0.88332 0.07984 0.89042
 13 O3    0.61668 0.07984 0.39042
 14 O3    0.88332 0.42016 0.89042
 15 O3    0.38332 0.57984 0.60958
 16 O3    0.11668 0.92016 0.10958
 17 Sb1   0.22701 0.75000 0.61182
 18 Sb1   0.27299 0.75000 0.11182
 19 Sb1   0.77299 0.25000 0.38818
 20 Sb1   0.72701 0.25000 0.88818
 21 Cs1   0.80072 0.49419 0.64650
 22 Cs1   0.69928 0.00581 0.14650
 23 Cs1   0.19929 0.99419 0.35350
 24 Cs1   0.30071 0.50581 0.85350
 25 Cs1   0.19929 0.50581 0.35350
 26 Cs1   0.30071 0.99419 0.85350
 27 Cs1   0.80072 0.00581 0.64650
 28 Cs1   0.69928 0.49419 0.14650
 29 Cs2   0.35033 0.25000 0.57610
 30 Cs2   0.14967 0.25000 0.07610
 31 Cs2   0.64967 0.75000 0.42390
 32 Cs2   0.85033 0.75000 0.92390
```

| Site | Atoms in the cell | Neighbours (within 1.2 times either atom's nearest, as they are or scaled by covalent radii, with no atom but hydrogen between; a cation among anions lists only those) |
| --- | --- | --- |
| O1 | 4 | 1 Sb at 1.89 Å; 5 Cs at 2.85–3.18 Å |
| O2 | 4 | 1 Sb at 1.89 Å; 3 Cs at 2.90–3.04 Å; 2 Cs at 3.49 Å |
| O3 | 8 | 1 Sb at 1.89 Å; 5 Cs at 2.98–3.57 Å |
| Sb1 | 4 | 4 O at 1.89–1.89 Å |
| Cs1 | 8 | 7 O at 2.98–3.57 Å |
| Cs2 | 4 | 6 O at 2.85–3.37 Å |

The main mesh makes the crystal repeat after at least 25.6 Å, with 24 k-points. On it r²SCAN-L's least direct gap is 3.56 eV. VASP's susceptibility, in 10⁻⁶ cm³ per mole of cells, and its tensors, in ppm, are:

```
Approximate magnetic susceptibility, vGv (10^-6 cm^3/mole)
     1       -482.493419          0.000000          0.000000
     2          0.000000       -488.095382          0.000000
     3          0.000000          0.000000       -458.452878

CSA tensor (J. Mason, Solid State Nucl. Magn. Reson. 2, 285 (1993))
  for chemical shielding  (including the isotropic core contribution)
  BDIR labels direction of applied magnetic field (i.e. B0)
  For BDIR==1, B0 along x-axis, etc.
  Induced field listed along cartesian directions for each BDIR
 ------------------------------------------------------------------------------------------
                 EXCLUDING G=0 CONTRIBUTION              INCLUDING G=0 CONTRIBUTION
 ------------------------------------------------------------------------------------------
  ion  BDIR            X           Y           Z                X           Y           Z
          (   iso_shield        span        skew ) (   iso_shield        span        skew )
 ------------------------------------------------------------------------------------------
    1     1      32.7700      0.0000    -20.4589          44.1634      0.0000    -20.4589
          2       0.0000     13.5332     -0.0000           0.0000     25.0060     -0.0000
          3      -9.3101     -0.0000     33.7573          -9.3101     -0.0000     44.7514
          (      26.6868     34.6231      0.7205 ) (      37.9736     34.3388      0.7342 )
    2     1      32.7700      0.0000     20.4589          44.1634      0.0000     20.4589
          2      -0.0000     13.5332      0.0000          -0.0000     25.0060      0.0000
          3       9.3101     -0.0000     33.7573           9.3101     -0.0000     44.7514
          (      26.6868     34.6231      0.7205 ) (      37.9736     34.3388      0.7342 )
    3     1      32.7700      0.0000    -20.4589          44.1634      0.0000    -20.4589
          2       0.0000     13.5332      0.0000           0.0000     25.0060      0.0000
          3      -9.3101     -0.0000     33.7573          -9.3101     -0.0000     44.7514
          (      26.6868     34.6231      0.7205 ) (      37.9736     34.3388      0.7342 )
    4     1      32.7700      0.0000     20.4589          44.1634      0.0000     20.4589
          2      -0.0000     13.5332     -0.0000          -0.0000     25.0060     -0.0000
          3       9.3101     -0.0000     33.7573           9.3101     -0.0000     44.7514
          (      26.6868     34.6231      0.7205 ) (      37.9736     34.3388      0.7342 )
    5     1      26.1222      0.0000      9.3738          37.5156      0.0000      9.3738
          2       0.0000     18.9510      0.0000           0.0000     30.4238      0.0000
          3       6.1256     -0.0000     55.0259           6.1256     -0.0000     66.0201
          (      33.3664     38.0217      0.7252 ) (      44.6532     37.5670      0.7274 )
    6     1      26.1222     -0.0000     -9.3738          37.5156     -0.0000     -9.3738
          2      -0.0000     18.9510      0.0000          -0.0000     30.4238      0.0000
          3      -6.1256      0.0000     55.0259          -6.1256      0.0000     66.0201
          (      33.3664     38.0217      0.7252 ) (      44.6532     37.5670      0.7274 )
    7     1      26.1222      0.0000      9.3738          37.5156      0.0000      9.3738
          2       0.0000     18.9510      0.0000           0.0000     30.4238      0.0000
          3       6.1256     -0.0000     55.0259           6.1256     -0.0000     66.0201
          (      33.3664     38.0217      0.7252 ) (      44.6532     37.5670      0.7274 )
    8     1      26.1222     -0.0000     -9.3738          37.5156     -0.0000     -9.3738
          2      -0.0000     18.9510     -0.0000          -0.0000     30.4238     -0.0000
          3      -6.1256      0.0000     55.0259          -6.1256      0.0000     66.0201
          (      33.3664     38.0217      0.7252 ) (      44.6532     37.5670      0.7274 )
    9     1      26.2945     -2.9731      1.8231          37.6878     -2.9731      1.8231
          2       3.4745     83.9451     20.1306           3.4745     95.4179     20.1306
          3       1.4540     29.8621     60.1452           1.4540     29.8621     71.1393
          (      56.7949     73.5535      0.5036 ) (      68.0817     73.4989      0.5103 )
   10     1      26.2945      2.9731     -1.8231          37.6878      2.9731     -1.8231
          2      -3.4745     83.9451     20.1306          -3.4745     95.4179     20.1306
          3      -1.4540     29.8621     60.1452          -1.4540     29.8621     71.1393
          (      56.7949     73.5535      0.5036 ) (      68.0817     73.4989      0.5103 )
   11     1      26.2945      2.9731      1.8231          37.6878      2.9731      1.8231
          2      -3.4745     83.9451    -20.1306          -3.4745     95.4179    -20.1306
          3       1.4540    -29.8621     60.1452           1.4540    -29.8621     71.1393
          (      56.7949     73.5535      0.5036 ) (      68.0817     73.4989      0.5103 )
   12     1      26.2945     -2.9731     -1.8231          37.6878     -2.9731     -1.8231
          2       3.4745     83.9451    -20.1306           3.4745     95.4179    -20.1306
          3      -1.4540    -29.8621     60.1452          -1.4540    -29.8621     71.1393
          (      56.7949     73.5535      0.5036 ) (      68.0817     73.4989      0.5103 )
   13     1      26.2945     -2.9731      1.8231          37.6878     -2.9731      1.8231
          2       3.4745     83.9451     20.1306           3.4745     95.4179     20.1306
          3       1.4540     29.8621     60.1452           1.4540     29.8621     71.1393
          (      56.7949     73.5535      0.5036 ) (      68.0817     73.4989      0.5103 )
   14     1      26.2945      2.9731     -1.8231          37.6878      2.9731     -1.8231
          2      -3.4745     83.9451     20.1306          -3.4745     95.4179     20.1306
          3      -1.4540     29.8621     60.1452          -1.4540     29.8621     71.1393
          (      56.7949     73.5535      0.5036 ) (      68.0817     73.4989      0.5103 )
   15     1      26.2945      2.9731      1.8231          37.6878      2.9731      1.8231
          2      -3.4745     83.9451    -20.1306          -3.4745     95.4179    -20.1306
          3       1.4540    -29.8621     60.1452           1.4540    -29.8621     71.1393
          (      56.7949     73.5535      0.5036 ) (      68.0817     73.4989      0.5103 )
   16     1      26.2945     -2.9731     -1.8231          37.6878     -2.9731     -1.8231
          2       3.4745     83.9451    -20.1306           3.4745     95.4179    -20.1306
          3      -1.4540    -29.8621     60.1452          -1.4540    -29.8621     71.1393
          (      56.7949     73.5535      0.5036 ) (      68.0817     73.4989      0.5103 )
   17     1    2271.3104      0.0000      7.8017        2282.7038      0.0000      7.8017
          2       0.0000   2347.5303     -0.0000           0.0000   2359.0031     -0.0000
          3       0.1587     -0.0000   2304.8264           0.1587     -0.0000   2315.8205
          (    2307.8890     76.6861      0.1016 ) (    2319.1758     76.7710      0.1127 )
   18     1    2271.3104     -0.0000     -7.8017        2282.7038     -0.0000     -7.8017
          2       0.0000   2347.5303     -0.0000           0.0000   2359.0031     -0.0000
          3      -0.1587      0.0000   2304.8264          -0.1587      0.0000   2315.8205
          (    2307.8890     76.6861      0.1016 ) (    2319.1758     76.7710      0.1127 )
   19     1    2271.3104     -0.0000      7.8017        2282.7038     -0.0000      7.8017
          2       0.0000   2347.5303      0.0000           0.0000   2359.0031      0.0000
          3       0.1587      0.0000   2304.8264           0.1587      0.0000   2315.8205
          (    2307.8890     76.6861      0.1016 ) (    2319.1758     76.7710      0.1127 )
   20     1    2271.3104     -0.0000     -7.8017        2282.7038     -0.0000     -7.8017
          2       0.0000   2347.5303      0.0000           0.0000   2359.0031      0.0000
          3      -0.1587     -0.0000   2304.8264          -0.1587     -0.0000   2315.8205
          (    2307.8890     76.6861      0.1016 ) (    2319.1758     76.7710      0.1127 )
   21     1    5359.5015     52.3433      1.4310        5370.8949     52.3433      1.4310
          2      52.4449   5414.6604      2.7712          52.4449   5426.1332      2.7712
          3      10.9241     17.5907   5412.8946          10.9241     17.5907   5423.8888
          (    5395.6855    122.2305     -0.3288 ) (    5406.9723    122.2254     -0.3227 )
   22     1    5359.5015    -52.3433     -1.4310        5370.8949    -52.3433     -1.4310
          2     -52.4449   5414.6604      2.7712         -52.4449   5426.1332      2.7712
          3     -10.9241     17.5907   5412.8946         -10.9241     17.5907   5423.8888
          (    5395.6855    122.2305     -0.3288 ) (    5406.9723    122.2254     -0.3227 )
   23     1    5359.5015    -52.3433      1.4310        5370.8949    -52.3433      1.4310
          2     -52.4449   5414.6604     -2.7712         -52.4449   5426.1332     -2.7712
          3      10.9241    -17.5907   5412.8946          10.9241    -17.5907   5423.8888
          (    5395.6855    122.2305     -0.3288 ) (    5406.9723    122.2254     -0.3227 )
   24     1    5359.5015     52.3433     -1.4310        5370.8949     52.3433     -1.4310
          2      52.4449   5414.6604     -2.7712          52.4449   5426.1332     -2.7712
          3     -10.9241    -17.5907   5412.8946         -10.9241    -17.5907   5423.8888
          (    5395.6855    122.2305     -0.3288 ) (    5406.9723    122.2254     -0.3227 )
   25     1    5359.5015     52.3433      1.4310        5370.8949     52.3433      1.4310
          2      52.4449   5414.6604      2.7712          52.4449   5426.1332      2.7712
          3      10.9241     17.5907   5412.8946          10.9241     17.5907   5423.8888
          (    5395.6855    122.2305     -0.3288 ) (    5406.9723    122.2254     -0.3227 )
   26     1    5359.5015    -52.3433     -1.4310        5370.8949    -52.3433     -1.4310
          2     -52.4449   5414.6604      2.7712         -52.4449   5426.1332      2.7712
          3     -10.9241     17.5907   5412.8946         -10.9241     17.5907   5423.8888
          (    5395.6855    122.2305     -0.3288 ) (    5406.9723    122.2254     -0.3227 )
   27     1    5359.5015    -52.3433      1.4310        5370.8949    -52.3433      1.4310
          2     -52.4449   5414.6604     -2.7712         -52.4449   5426.1332     -2.7712
          3      10.9241    -17.5907   5412.8946          10.9241    -17.5907   5423.8888
          (    5395.6855    122.2305     -0.3288 ) (    5406.9723    122.2254     -0.3227 )
   28     1    5359.5015     52.3433     -1.4310        5370.8949     52.3433     -1.4310
          2      52.4449   5414.6604     -2.7712          52.4449   5426.1332     -2.7712
          3     -10.9241    -17.5907   5412.8946         -10.9241    -17.5907   5423.8888
          (    5395.6855    122.2305     -0.3288 ) (    5406.9723    122.2254     -0.3227 )
   29     1    5424.1873      0.0000     85.4272        5435.5807      0.0000     85.4272
          2       0.0000   5373.4617     -0.0000           0.0000   5384.9345     -0.0000
          3      72.6658      0.0000   5486.6494          72.6658      0.0000   5497.6435
          (    5428.0995    169.9850      0.9643 ) (    5439.3862    169.8387      0.9618 )
   30     1    5424.1873     -0.0000    -85.4272        5435.5807     -0.0000    -85.4272
          2      -0.0000   5373.4617      0.0000          -0.0000   5384.9345      0.0000
          3     -72.6658     -0.0000   5486.6494         -72.6658     -0.0000   5497.6435
          (    5428.0995    169.9850      0.9643 ) (    5439.3862    169.8387      0.9618 )
   31     1    5424.1873      0.0000     85.4272        5435.5807      0.0000     85.4272
          2       0.0000   5373.4617      0.0000           0.0000   5384.9345      0.0000
          3      72.6658      0.0000   5486.6494          72.6658      0.0000   5497.6435
          (    5428.0995    169.9850      0.9643 ) (    5439.3862    169.8387      0.9618 )
   32     1    5424.1873     -0.0000    -85.4272        5435.5807     -0.0000    -85.4272
          2      -0.0000   5373.4617      0.0000          -0.0000   5384.9345      0.0000
          3     -72.6658     -0.0000   5486.6494         -72.6658     -0.0000   5497.6435
          (    5428.0995    169.9850      0.9643 ) (    5439.3862    169.8387      0.9618 )
```

The susceptibility's mean is -476.3. For a cell of 796.3 Å³ that is -0.993×10⁻⁶ by volume, so the sample's own field adds −(8π/3) × (-0.993) = 8.32 ppm. Atom 1's tensor without that term has the diagonal 32.77, 13.53, 33.76, whose mean is 26.69. With the term, and averaged over like atoms, O1 has 35.01 ppm. Like atoms differ by at most 0.00 ppm before they are averaged.

| Site | σ₁₁ | σ₂₂ | σ₃₃ | Isotropic |
| --- | --- | --- | --- | --- |
| O1 | 22.1 | 26.6 | 56.4 | 35.0 |
| O2 | 27.5 | 32.6 | 65.0 | 41.7 |
| O3 | 34.6 | 52.6 | 108.1 | 65.1 |
| Sb1 | 2279.3 | 2313.3 | 2356.1 | 2316.2 |
| Cs1 | 5336.3 | 5417.1 | 5458.6 | 5404.0 |
| Cs2 | 5378.7 | 5382.0 | 5548.6 | 5436.4 |

| Site | Atoms | Isotropic shielding (ppm) | Span (ppm) | Skew |
| --- | --- | --- | --- | --- |
| O1 | 4 | 35.0 | 34.3 | +0.74 |
| O2 | 4 | 41.7 | 37.5 | +0.73 |
| O3 | 8 | 65.1 | 73.5 | +0.51 |
| Sb1 | 4 | 2316.2 | 76.8 | +0.11 |
| Cs1 | 8 | 5404.0 | 122.2 | -0.32 |
| Cs2 | 4 | 5436.4 | 169.8 | +0.96 |

### Na3SbO4, a competing phase

Within 0.02 Å its space group is P2/c, and its cell of 16 atoms has these vectors in Å, which fix x, y and z: a₁ = (-1.8021, 0.0000, 5.1000); a₂ = (5.7335, 0.0000, 0.0000); a₃ = (0.0000, 6.5286, 0.0000). Each atom's number in VASP's tables for this cell (a supercell has its own), its site and its fractional coordinates are:

```
  1 O1    0.96128 0.22867 0.66473
  2 O1    0.53872 0.77133 0.66473
  3 O1    0.03872 0.77133 0.33527
  4 O1    0.46128 0.22867 0.33527
  5 O2    0.49888 0.19835 0.90233
  6 O2    0.00112 0.80165 0.90233
  7 O2    0.99888 0.19835 0.09767
  8 O2    0.50112 0.80165 0.09767
  9 Na1   0.75000 0.00000 0.38465
 10 Na2   0.25000 0.50000 0.40048
 11 Na3   0.75000 0.50000 0.12460
 12 Na3   0.25000 0.50000 0.87540
 13 Na1   0.25000 0.00000 0.61535
 14 Na2   0.75000 0.50000 0.59952
 15 Sb1   0.75000 0.00000 0.86739
 16 Sb1   0.25000 0.00000 0.13261
```

| Site | Atoms in the cell | Neighbours (within 1.2 times either atom's nearest, as they are or scaled by covalent radii, with no atom but hydrogen between; a cation among anions lists only those) |
| --- | --- | --- |
| O1 | 4 | 1 Sb at 1.94 Å; 5 Na at 2.26–2.49 Å |
| O2 | 4 | 2 Sb at 2.05–2.08 Å; 4 Na at 2.32–2.68 Å |
| Na1 | 2 | 6 O at 2.32–2.37 Å |
| Na2 | 2 | 6 O at 2.26–2.68 Å |
| Na3 | 2 | 6 O at 2.27–2.53 Å |
| Sb1 | 2 | 6 O at 1.94–2.08 Å |

The main mesh makes the crystal repeat after at least 32.5 Å, with 180 k-points. On it r²SCAN-L's least direct gap is 2.93 eV. VASP's susceptibility, in 10⁻⁶ cm³ per mole of cells, and its tensors, in ppm, are:

```
Approximate magnetic susceptibility, vGv (10^-6 cm^3/mole)
     1       -106.769465          0.000000          3.468995
     2          0.000000       -105.934671          0.000000
     3          3.325569          0.000000       -104.006691

CSA tensor (J. Mason, Solid State Nucl. Magn. Reson. 2, 285 (1993))
  for chemical shielding  (including the isotropic core contribution)
  BDIR labels direction of applied magnetic field (i.e. B0)
  For BDIR==1, B0 along x-axis, etc.
  Induced field listed along cartesian directions for each BDIR
 ------------------------------------------------------------------------------------------
                 EXCLUDING G=0 CONTRIBUTION              INCLUDING G=0 CONTRIBUTION
 ------------------------------------------------------------------------------------------
  ion  BDIR            X           Y           Z                X           Y           Z
          (   iso_shield        span        skew ) (   iso_shield        span        skew )
 ------------------------------------------------------------------------------------------
    1     1      92.7329    -45.1756     57.7660         101.0124    -45.1756     57.6095
          2     -44.9933    156.6703    -59.7745         -44.9933    164.8896    -59.7745
          3      50.4100    -45.5769    132.0705          50.2865    -45.5769    140.2311
          (     127.1579    178.6395      0.5467 ) (     135.3777    178.4067      0.5486 )
    2     1      92.7329     45.1756     57.7660         101.0124     45.1756     57.6095
          2      44.9933    156.6703     59.7745          44.9933    164.8896     59.7745
          3      50.4100     45.5769    132.0705          50.2865     45.5769    140.2311
          (     127.1579    178.6395      0.5467 ) (     135.3777    178.4067      0.5486 )
    3     1      92.7329    -45.1756     57.7660         101.0124    -45.1756     57.6095
          2     -44.9933    156.6703    -59.7745         -44.9933    164.8896    -59.7745
          3      50.4100    -45.5769    132.0705          50.2865    -45.5769    140.2311
          (     127.1579    178.6395      0.5467 ) (     135.3777    178.4067      0.5486 )
    4     1      92.7329     45.1756     57.7660         101.0124     45.1756     57.6095
          2      44.9933    156.6703     59.7745          44.9933    164.8896     59.7745
          3      50.4100     45.5769    132.0705          50.2865     45.5769    140.2311
          (     127.1579    178.6395      0.5467 ) (     135.3777    178.4067      0.5486 )
    5     1      19.6251    -47.9351    -39.3814          27.9046    -47.9351    -39.5379
          2     -53.7943     -0.0661    -87.9789         -53.7943      8.1531    -87.9789
          3     -33.9044   -102.6139     40.9104         -34.0279   -102.6139     49.0709
          (      20.1564    225.8584     -0.3995 ) (      28.3762    225.8901     -0.4010 )
    6     1      19.6251     47.9351    -39.3814          27.9046     47.9351    -39.5379
          2      53.7943     -0.0661     87.9789          53.7943      8.1531     87.9789
          3     -33.9044    102.6139     40.9104         -34.0279    102.6139     49.0709
          (      20.1564    225.8584     -0.3995 ) (      28.3762    225.8901     -0.4010 )
    7     1      19.6251     47.9351    -39.3814          27.9046     47.9351    -39.5379
          2      53.7943     -0.0661     87.9789          53.7943      8.1531     87.9789
          3     -33.9044    102.6139     40.9104         -34.0279    102.6139     49.0709
          (      20.1564    225.8584     -0.3995 ) (      28.3762    225.8901     -0.4010 )
    8     1      19.6251    -47.9351    -39.3814          27.9046    -47.9351    -39.5379
          2     -53.7943     -0.0661    -87.9789         -53.7943      8.1531    -87.9789
          3     -33.9044   -102.6139     40.9104         -34.0279   -102.6139     49.0709
          (      20.1564    225.8584     -0.3995 ) (      28.3762    225.8901     -0.4010 )
    9     1     508.0826      0.0000     -3.6231         516.3621      0.0000     -3.7795
          2       0.0000    525.4866      0.0000           0.0000    533.7058      0.0000
          3      -3.1560      0.0000    512.4410          -3.2795      0.0000    520.6016
          (     515.3367     19.2544      0.1629 ) (     523.5565     19.3411      0.1485 )
   10     1     557.7492     -0.0000    -19.1182         566.0287     -0.0000    -19.2746
          2       0.0000    520.2089     -0.0000           0.0000    528.4281     -0.0000
          3     -17.2525     -0.0000    526.0003         -17.3759     -0.0000    534.1608
          (     534.6528     48.2785      0.8975 ) (     542.8726     48.5678      0.8922 )
   11     1     520.1190     -0.0000     21.2597         528.3985     -0.0000     21.1032
          2      -0.0000    516.5734      0.0000          -0.0000    524.7927      0.0000
          3      19.4091     -0.0000    524.4010          19.2856     -0.0000    532.5616
          (     520.3645     40.8936      0.2781 ) (     528.5842     40.6028      0.2801 )
   12     1     520.1190     -0.0000     21.2597         528.3985     -0.0000     21.1032
          2      -0.0000    516.5734      0.0000          -0.0000    524.7927      0.0000
          3      19.4091     -0.0000    524.4010          19.2856     -0.0000    532.5616
          (     520.3645     40.8936      0.2781 ) (     528.5842     40.6028      0.2801 )
   13     1     508.0826      0.0000     -3.6231         516.3621      0.0000     -3.7795
          2       0.0000    525.4866      0.0000           0.0000    533.7058      0.0000
          3      -3.1560      0.0000    512.4410          -3.2795      0.0000    520.6016
          (     515.3367     19.2544      0.1629 ) (     523.5565     19.3411      0.1485 )
   14     1     557.7492     -0.0000    -19.1182         566.0287     -0.0000    -19.2746
          2       0.0000    520.2089     -0.0000           0.0000    528.4281     -0.0000
          3     -17.2525     -0.0000    526.0003         -17.3759     -0.0000    534.1608
          (     534.6528     48.2785      0.8975 ) (     542.8726     48.5678      0.8922 )
   15     1    2652.0568      0.0000    149.1456        2660.3363      0.0000    148.9891
          2       0.0000   2736.6688      0.0000           0.0000   2744.8881      0.0000
          3     125.9261      0.0000   2741.9989         125.8026      0.0000   2750.1595
          (    2710.2415    289.4028     -0.2739 ) (    2718.4613    289.0998     -0.2742 )
   16     1    2652.0568      0.0000    149.1456        2660.3363      0.0000    148.9891
          2       0.0000   2736.6688      0.0000           0.0000   2744.8881      0.0000
          3     125.9261      0.0000   2741.9989         125.8026      0.0000   2750.1595
          (    2710.2415    289.4028     -0.2739 ) (    2718.4613    289.0998     -0.2742 )
```

The susceptibility's mean is -105.6. For a cell of 190.9 Å³ that is -0.918×10⁻⁶ by volume, so the sample's own field adds −(8π/3) × (-0.918) = 7.69 ppm. Atom 1's tensor without that term has the diagonal 92.73, 156.67, 132.07, whose mean is 127.16. With the term, and averaged over like atoms, O1 has 134.85 ppm. Like atoms differ by at most 0.00 ppm before they are averaged.

| Site | σ₁₁ | σ₂₂ | σ₃₃ | Isotropic |
| --- | --- | --- | --- | --- |
| O1 | 62.1 | 102.2 | 240.3 | 134.9 |
| O2 | -100.2 | 58.1 | 125.7 | 27.8 |
| Na1 | 513.8 | 522.1 | 533.2 | 523.0 |
| Na2 | 525.2 | 527.9 | 573.9 | 542.3 |
| Na3 | 509.7 | 524.3 | 550.1 | 528.1 |
| Sb1 | 2560.3 | 2744.4 | 2849.1 | 2717.9 |

The coarser mesh makes the crystal repeat after at least 22.9 Å, with 80 k-points. On it r²SCAN-L's least direct gap is 3.05 eV. VASP's susceptibility, in 10⁻⁶ cm³ per mole of cells, and its tensors, in ppm, are:

```
Approximate magnetic susceptibility, vGv (10^-6 cm^3/mole)
     1       -106.337052          0.000000          3.139062
     2          0.000000       -105.969630          0.000000
     3          3.062337          0.000000       -104.163086

CSA tensor (J. Mason, Solid State Nucl. Magn. Reson. 2, 285 (1993))
  for chemical shielding  (including the isotropic core contribution)
  BDIR labels direction of applied magnetic field (i.e. B0)
  For BDIR==1, B0 along x-axis, etc.
  Induced field listed along cartesian directions for each BDIR
 ------------------------------------------------------------------------------------------
                 EXCLUDING G=0 CONTRIBUTION              INCLUDING G=0 CONTRIBUTION
 ------------------------------------------------------------------------------------------
  ion  BDIR            X           Y           Z                X           Y           Z
          (   iso_shield        span        skew ) (   iso_shield        span        skew )
 ------------------------------------------------------------------------------------------
    1     1      92.9746    -45.2017     57.9670         101.2089    -45.2017     57.8408
          2     -44.9772    157.1343    -59.7787         -44.9772    165.3683    -59.7787
          3      50.4795    -45.5675    132.6998          50.3836    -45.5675    140.8673
          (     127.6029    178.9617      0.5439 ) (     135.8148    178.8003      0.5451 )
    2     1      92.9746     45.2017     57.9670         101.2089     45.2017     57.8408
          2      44.9772    157.1343     59.7787          44.9772    165.3683     59.7787
          3      50.4795     45.5675    132.6998          50.3836     45.5675    140.8673
          (     127.6029    178.9617      0.5439 ) (     135.8148    178.8003      0.5451 )
    3     1      92.9746    -45.2017     57.9670         101.2089    -45.2017     57.8408
          2     -44.9772    157.1343    -59.7787         -44.9772    165.3683    -59.7787
          3      50.4795    -45.5675    132.6998          50.3836    -45.5675    140.8673
          (     127.6029    178.9617      0.5439 ) (     135.8148    178.8003      0.5451 )
    4     1      92.9746     45.2017     57.9670         101.2089     45.2017     57.8408
          2      44.9772    157.1343     59.7787          44.9772    165.3683     59.7787
          3      50.4795     45.5675    132.6998          50.3836     45.5675    140.8673
          (     127.6029    178.9617      0.5439 ) (     135.8148    178.8003      0.5451 )
    5     1      19.8246    -47.9050    -39.2950          28.0589    -47.9050    -39.4213
          2     -53.7349      0.1886    -87.9434         -53.7349      8.4227    -87.9434
          3     -33.7904   -102.5859     41.2868         -33.8863   -102.5859     49.4543
          (      20.4333    225.7739     -0.3979 ) (      28.6453    225.8026     -0.3989 )
    6     1      19.8246     47.9050    -39.2950          28.0589     47.9050    -39.4213
          2      53.7349      0.1886     87.9434          53.7349      8.4227     87.9434
          3     -33.7904    102.5859     41.2868         -33.8863    102.5859     49.4543
          (      20.4333    225.7739     -0.3979 ) (      28.6453    225.8026     -0.3989 )
    7     1      19.8246     47.9050    -39.2950          28.0589     47.9050    -39.4213
          2      53.7349      0.1886     87.9434          53.7349      8.4227     87.9434
          3     -33.7904    102.5859     41.2868         -33.8863    102.5859     49.4543
          (      20.4333    225.7739     -0.3979 ) (      28.6453    225.8026     -0.3989 )
    8     1      19.8246    -47.9050    -39.2950          28.0589    -47.9050    -39.4213
          2     -53.7349      0.1886    -87.9434         -53.7349      8.4227    -87.9434
          3     -33.7904   -102.5859     41.2868         -33.8863   -102.5859     49.4543
          (      20.4333    225.7739     -0.3979 ) (      28.6453    225.8026     -0.3989 )
    9     1     508.0761     -0.0000     -3.5859         516.3103     -0.0000     -3.7122
          2       0.0000    525.4573      0.0000           0.0000    533.6913      0.0000
          3      -3.1325      0.0000    512.4915          -3.2285      0.0000    520.6591
          (     515.3416     19.1933      0.1623 ) (     523.5536     19.3019      0.1513 )
   10     1     557.7101     -0.0000    -19.1058         565.9444     -0.0000    -19.2321
          2      -0.0000    520.2160      0.0000          -0.0000    528.4500      0.0000
          3     -17.2182     -0.0000    526.0115         -17.3141     -0.0000    534.1791
          (     534.6459     48.2103      0.8979 ) (     542.8578     48.4217      0.8926 )
   11     1     520.0893     -0.0000     21.2578         528.3235     -0.0000     21.1315
          2       0.0000    516.5817      0.0000           0.0000    524.8158      0.0000
          3      19.4015     -0.0000    524.3975          19.3056     -0.0000    532.5650
          (     520.3561     40.8869      0.2769 ) (     528.5681     40.6589      0.2769 )
   12     1     520.0893     -0.0000     21.2578         528.3235     -0.0000     21.1315
          2       0.0000    516.5817      0.0000           0.0000    524.8158      0.0000
          3      19.4015     -0.0000    524.3975          19.3056     -0.0000    532.5650
          (     520.3561     40.8869      0.2769 ) (     528.5681     40.6589      0.2769 )
   13     1     508.0761     -0.0000     -3.5859         516.3103     -0.0000     -3.7122
          2       0.0000    525.4573      0.0000           0.0000    533.6913      0.0000
          3      -3.1325      0.0000    512.4915          -3.2285      0.0000    520.6591
          (     515.3416     19.1933      0.1623 ) (     523.5536     19.3019      0.1513 )
   14     1     557.7101     -0.0000    -19.1058         565.9444     -0.0000    -19.2321
          2      -0.0000    520.2160      0.0000          -0.0000    528.4500      0.0000
          3     -17.2182     -0.0000    526.0115         -17.3141     -0.0000    534.1791
          (     534.6459     48.2103      0.8979 ) (     542.8578     48.4217      0.8926 )
   15     1    2655.3744     -0.0000    148.7804        2663.6087     -0.0000    148.6541
          2       0.0000   2739.8980      0.0000           0.0000   2748.1320      0.0000
          3     125.8949     -0.0000   2745.1079         125.7990     -0.0000   2753.2754
          (    2713.4601    288.9613     -0.2745 ) (    2721.6721    288.7293     -0.2749 )
   16     1    2655.3744     -0.0000    148.7804        2663.6087     -0.0000    148.6541
          2       0.0000   2739.8980      0.0000           0.0000   2748.1320      0.0000
          3     125.8949     -0.0000   2745.1079         125.7990     -0.0000   2753.2754
          (    2713.4601    288.9613     -0.2745 ) (    2721.6721    288.7293     -0.2749 )
```

The susceptibility's mean is -105.5. For a cell of 190.9 Å³ that is -0.918×10⁻⁶ by volume, so the sample's own field adds −(8π/3) × (-0.918) = 7.69 ppm. Atom 1's tensor without that term has the diagonal 92.97, 157.13, 132.70, whose mean is 127.60. With the term, and averaged over like atoms, O1 has 135.29 ppm. Like atoms differ by at most 0.00 ppm before they are averaged.

| Site | σ₁₁ | σ₂₂ | σ₃₃ | Isotropic |
| --- | --- | --- | --- | --- |
| O1 | 62.2 | 102.8 | 240.9 | 135.3 |
| O2 | -99.9 | 58.2 | 126.0 | 28.1 |
| Na1 | 513.8 | 522.1 | 533.2 | 523.0 |
| Na2 | 525.2 | 527.9 | 573.9 | 542.3 |
| Na3 | 509.7 | 524.3 | 550.1 | 528.0 |
| Sb1 | 2563.7 | 2747.6 | 2852.2 | 2721.1 |

| Site | Atoms | Isotropic shielding (ppm) | Span (ppm) | Skew |
| --- | --- | --- | --- | --- |
| O1 | 4 | 134.9 ± 0.4 | 178.2 ± 0.4 | +0.55 |
| O2 | 4 | 27.8 ± 0.3 | 225.9 ± 0.1 | -0.40 |
| Na1 | 2 | 523.0 ± <0.1 | 19.5 ± 0.1 | +0.14 |
| Na2 | 2 | 542.3 ± <0.1 | 48.8 ± 0.1 | +0.89 |
| Na3 | 2 | 528.1 ± <0.1 | 40.4 ± <0.1 | +0.28 |
| Sb1 | 2 | 2717.9 ± 3.2 | 288.9 ± 0.4 | -0.27 |

### Shifts

O's mean shielding in Cs3SbO4 is 51.7 ppm, so O1 has a shift of 51.7 − (44.1) = +7.6 ppm. The others follow in the same way.

| Element | Reference | Its mean shielding (ppm) |
| --- | --- | --- |
| O | Cs3SbO4 | 51.7 |
| Na | Na3SbO4 | 531.1 |
| Sb | Cs3SbO4 | 2316.2 |
| Cs | Cs3SbO4 | 5414.8 |

| Phase | Site | Reference | Shift (ppm) |
| --- | --- | --- | --- |
| F1-1 | O1 | Cs3SbO4 | +7.6 |
| F1-1 | O2 | Cs3SbO4 | +7.2 |
| F1-1 | O3 | Cs3SbO4 | -52.6 |
| F1-1 | O4 | Cs3SbO4 | -56.1 |
| F1-1 | O5 | Cs3SbO4 | -51.7 |
| F1-1 | O6 | Cs3SbO4 | -56.1 |
| F1-1 | O7 | Cs3SbO4 | +8.8 |
| F1-1 | O8 | Cs3SbO4 | +8.4 |
| Cs3SbO4 | O1 | Cs3SbO4 | +16.7 |
| Cs3SbO4 | O2 | Cs3SbO4 | +10.0 |
| Cs3SbO4 | O3 | Cs3SbO4 | -13.4 |
| Na3SbO4 | O1 | Cs3SbO4 | -83.1 |
| Na3SbO4 | O2 | Cs3SbO4 | +23.9 |
| F1-1 | Na1 | Na3SbO4 | -15.9 ± 0.1 |
| Na3SbO4 | Na1 | Na3SbO4 | +8.1 ± <0.1 |
| Na3SbO4 | Na2 | Na3SbO4 | -11.2 ± <0.1 |
| Na3SbO4 | Na3 | Na3SbO4 | +3.1 ± <0.1 |
| F1-1 | Sb1 | Cs3SbO4 | -4.1 |
| F1-1 | Sb2 | Cs3SbO4 | -4.4 |
| Na3SbO4 | Sb1 | Cs3SbO4 | -401.7 |
| F1-1 | Cs1 | Cs3SbO4 | -81.3 |
| F1-1 | Cs2 | Cs3SbO4 | -76.7 |
| F1-1 | Cs3 | Cs3SbO4 | -106.3 |
| F1-1 | Cs4 | Cs3SbO4 | +86.1 |
| F1-1 | Cs5 | Cs3SbO4 | +86.5 |
| Cs3SbO4 | Cs1 | Cs3SbO4 | +10.8 |
| Cs3SbO4 | Cs2 | Cs3SbO4 | -21.6 |

### Pictures

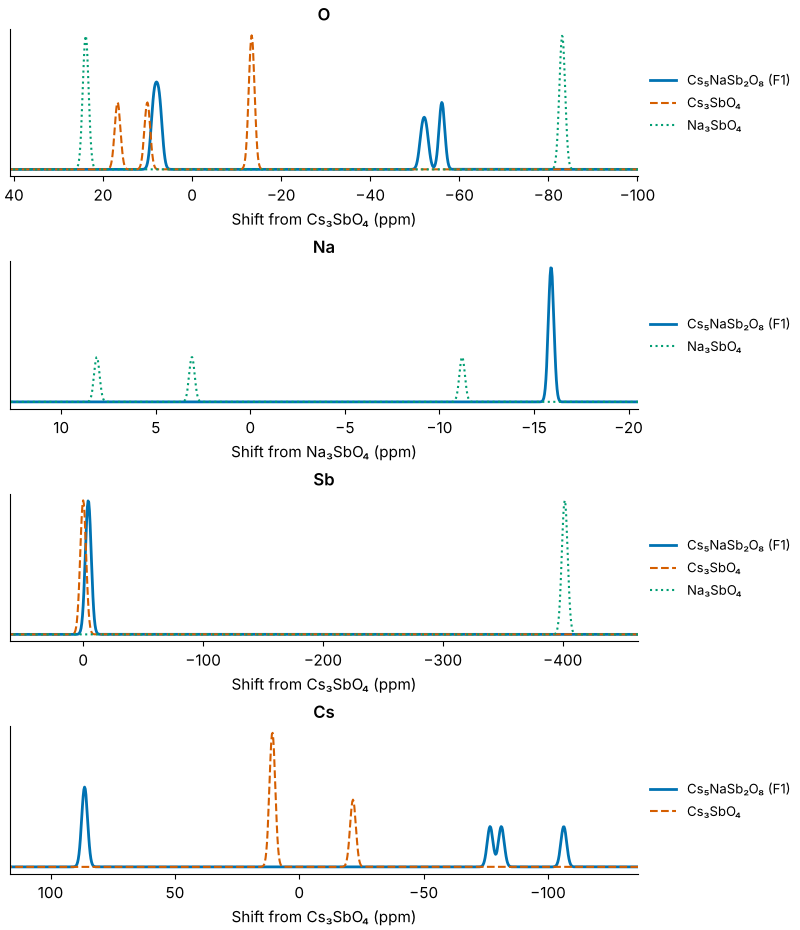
The isotropic NMR lines of Cs5NaSb2O8 (F1) and of its competing phases, as fast spinning would leave them, in r²SCAN-L. Areas follow the numbers of atoms. The widths are only for drawing, and quadrupolar shifts and broadening are left out.

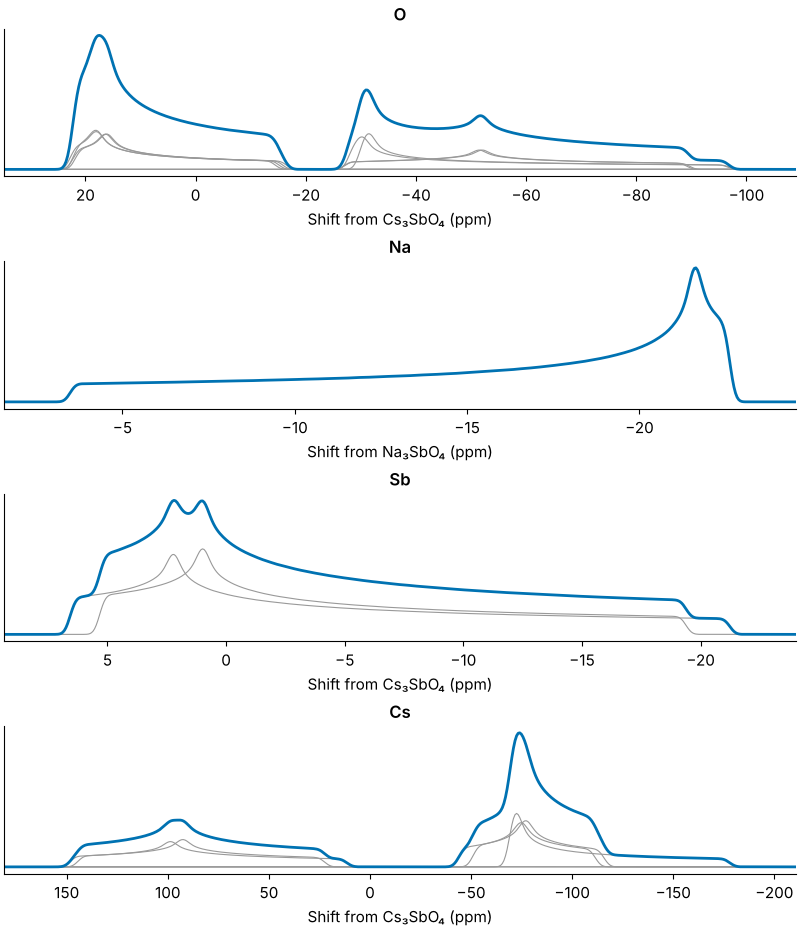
The lines of a powder of Cs5NaSb2O8 (F1-1) at rest, from the shieldings' anisotropy alone. Thick lines are the sums, and thin ones single sites. Quadrupolar and dipolar broadening are left out.


Each is the whole time from the start to the converged result. Like runs can differ several times over from one machine to another.

```
```

## Core-level photoemission of Cs5NaSb2O8, polymorph F1

A core electron's binding energy is the cost of taking it out, and has two parts. The first is the depth of its level in the ground state, which follows the electrostatic potential at the atom. The second is the energy that the other electrons gain as they screen the hole. The second's change between crystals can outweigh the first's, so both are calculated. What the hole adds to the depth is E(hole) − E(ground) + the level in that supercell + the images' correction, or in a metal less the Fermi level in place of that correction. Softer PAW files move the zero of all levels, so a supercell's level differs from that in the crystal's own cell.

The depths come from the crystal's own cell, in r²SCAN at a cutoff of 500 eV, on the structure that r²SCAN+rVV10 relaxed. They are repeated in LAK, a meta-GGA of another design, for an error bar. A level includes exchange and correlation, and feels the potential over its own shell, so its shifts differ from shell to shell, and from those of the electrostatic potential at the core. The holes are made one at a time in supercells, in the same functional at 450 eV with the atoms held, and with softer PAW files for the atoms that only screen. They are made on sites that are picked to differ in depth and in neighbours, and each other site takes the screening of the one that is most like it in both.

Every energy with a hole holds a constant of that atom's PAW file, so the sums below aren't binding energies, and only their differences between crystals or sites have meaning. Each crystal's energies are counted from its own valence top, or from its Fermi level if it has no gap. A spectrometer counts from the Fermi level, whose place in a gap depends on the sample, so a measurement would shift all of one insulator's lines together, and their spacings are the safer test. Spin–orbit partners, multiplets and satellites aren't calculated.

Ordering of polymorph F1: F1-1, P-1, 32 atoms, standing for orderings with 100% of the polymorph's weight at 300 K. Within 0.1 Å F1-1 has the symmetry P2/c, so small splittings between sites which that makes alike may be left over from the relaxation.

For reference, Cs3SbO4 and Na3SbO4 are relaxed in the same way and put through the same calculation. They made up the lowest mixture of competing phases at 0 K in the learned potential of the structure search. DFT may favour another mixture, so a sample that split could hold other phases, with other spectra.

### Cs5NaSb2O8, polymorph F1, ordering F1-1

Within 0.02 Å its space group is P-1, and its cell of 32 atoms has these vectors in Å, which fix x, y and z: a₁ = (8.7519, -0.0006, -0.0005); a₂ = (-0.0111, 8.7690, 0.0073); a₃ = (-0.0202, -0.1954, 9.3180). Each atom's number in VASP's tables for this cell (a supercell has its own), its site and its fractional coordinates are:

```
  1 O1    0.27490 0.46958 0.01282
  2 O1    0.72510 0.53042 0.98718
  3 O2    0.27488 0.53055 0.48509
  4 O2    0.72512 0.46945 0.51491
  5 O3    0.31990 0.18164 0.82266
  6 O4    0.65956 0.84260 0.84847
  7 O5    0.31649 0.81505 0.68013
  8 O6    0.65663 0.15464 0.64784
  9 O3    0.68010 0.81836 0.17734
 10 O4    0.34044 0.15740 0.15153
 11 O5    0.68351 0.18495 0.31987
 12 O6    0.34337 0.84536 0.35216
 13 O7    0.97062 0.77520 0.99432
 14 O7    0.02938 0.22480 0.00568
 15 O8    0.97046 0.22488 0.50891
 16 O8    0.02954 0.77512 0.49109
 17 Na1   0.48566 0.99799 0.74947
 18 Na1   0.51434 0.00201 0.25053
 19 Sb1   0.75771 0.25720 0.49929
 20 Sb1   0.24229 0.74280 0.50071
 21 Sb2   0.75765 0.74291 0.00076
 22 Sb2   0.24235 0.25709 0.99924
 23 Cs1   0.70026 0.20187 0.98931
 24 Cs1   0.29974 0.79813 0.01069
 25 Cs2   0.70071 0.79773 0.50842
 26 Cs2   0.29929 0.20227 0.49158
 27 Cs3   0.00726 0.50096 0.75036
 28 Cs4   0.99712 0.00120 0.24998
 29 Cs5   0.51007 0.49956 0.24995
 30 Cs5   0.48993 0.50044 0.75005
 31 Cs3   0.99273 0.49904 0.24964
 32 Cs4   0.00288 0.99880 0.75002
```

(This table is printed above, under “NMR shieldings of Cs5NaSb2O8, polymorph F1”.)

The ground state in r²SCAN, on a 3×3×3 mesh, where the highest filled level is at 1.4690 and the lowest empty one at 5.0628 eV. Its core levels, by atom, are:

```
       N       E                     dE             d eps       ncg     rms          rms(c)
DAV:   8    -0.528279809023E+03   -0.43640E-05   -0.58837E-05  5220   0.570E-02
   1 F= -.52827981E+03 E0= -.52827981E+03  d E =-.778727E-17

the core state eigenenergies are
   1-  1s   -514.8509
   2-  1s   -514.8509
   3-  1s   -514.8491
   4-  1s   -514.8491
   5-  1s   -514.9580
   6-  1s   -514.9753
   7-  1s   -514.9535
   8-  1s   -514.9747
   9-  1s   -514.9580
  10-  1s   -514.9753
  11-  1s   -514.9535
  12-  1s   -514.9747
  13-  1s   -514.8491
  14-  1s   -514.8491
  15-  1s   -514.8478
  16-  1s   -514.8478
  17-  1s  -1043.2539  2s    -52.4920
  18-  1s  -1043.2539  2s    -52.4920
  19-  1s -30411.6834  2s  -4647.0585  2p  -4177.3737  3s   -916.0965  3p   -761.7849
       3d   -526.4191  4s   -149.3575  4p   -101.6222
  20-  1s -30411.6834  2s  -4647.0585  2p  -4177.3737  3s   -916.0965  3p   -761.7849
       3d   -526.4191  4s   -149.3575  4p   -101.6222
  21-  1s -30411.6852  2s  -4647.0603  2p  -4177.3756  3s   -916.0983  3p   -761.7867
       3d   -526.4209  4s   -149.3592  4p   -101.6239
  22-  1s -30411.6852  2s  -4647.0603  2p  -4177.3756  3s   -916.0983  3p   -761.7867
       3d   -526.4209  4s   -149.3592  4p   -101.6239
  23-  1s -35915.3886  2s  -5655.4724  2p  -5079.1087  3s  -1181.3489  3p   -994.6998
       3d   -721.0659  4s   -221.7203  4p   -161.4493  4d    -73.1529
  24-  1s -35915.3886  2s  -5655.4724  2p  -5079.1087  3s  -1181.3489  3p   -994.6998
       3d   -721.0659  4s   -221.7203  4p   -161.4493  4d    -73.1529
  25-  1s -35915.3752  2s  -5655.4591  2p  -5079.0954  3s  -1181.3358  3p   -994.6867
       3d   -721.0528  4s   -221.7077  4p   -161.4368  4d    -73.1405
  26-  1s -35915.3752  2s  -5655.4591  2p  -5079.0954  3s  -1181.3358  3p   -994.6867
       3d   -721.0528  4s   -221.7077  4p   -161.4368  4d    -73.1405
  27-  1s -35915.4810  2s  -5655.5630  2p  -5079.1996  3s  -1181.4348  3p   -994.7858
       3d   -721.1525  4s   -221.7980  4p   -161.5262  4d    -73.2278
  28-  1s -35914.9035  2s  -5654.9911  2p  -5078.6269  3s  -1180.8742  3p   -994.2251
       3d   -720.5905  4s   -221.2571  4p   -160.9873  4d    -72.6937
  29-  1s -35914.9123  2s  -5654.9999  2p  -5078.6357  3s  -1180.8830  3p   -994.2339
       3d   -720.5993  4s   -221.2659  4p   -160.9960  4d    -72.7024
  30-  1s -35914.9123  2s  -5654.9999  2p  -5078.6357  3s  -1180.8830  3p   -994.2339
       3d   -720.5993  4s   -221.2659  4p   -160.9960  4d    -72.7024
  31-  1s -35915.4810  2s  -5655.5630  2p  -5079.1996  3s  -1181.4348  3p   -994.7858
       3d   -721.1525  4s   -221.7980  4p   -161.5262  4d    -73.2278
  32-  1s -35914.9035  2s  -5654.9911  2p  -5078.6269  3s  -1180.8742  3p   -994.2251
       3d   -720.5905  4s   -221.2571  4p   -160.9873  4d    -72.6937
```

The ground state in LAK, on a 3×3×3 mesh, where the highest filled level is at 1.5746 and the lowest empty one at 5.2615 eV. Its core levels, by atom, are:

```
       N       E                     dE             d eps       ncg     rms          rms(c)
DAV:  13     0.331304513079E+03   -0.55503E-05   -0.31748E-06  3520   0.329E-02
   1 F= 0.33130451E+03 E0= 0.33130451E+03  d E =-.303553E-29

the core state eigenenergies are
   1-  1s   -515.4058
   2-  1s   -515.4058
   3-  1s   -515.4048
   4-  1s   -515.4048
   5-  1s   -515.5139
   6-  1s   -515.5297
   7-  1s   -515.5133
   8-  1s   -515.5311
   9-  1s   -515.5139
  10-  1s   -515.5297
  11-  1s   -515.5133
  12-  1s   -515.5311
  13-  1s   -515.4031
  14-  1s   -515.4031
  15-  1s   -515.4018
  16-  1s   -515.4018
  17-  1s  -1044.8009  2s    -54.0015
  18-  1s  -1044.8009  2s    -54.0015
  19-  1s -30434.3709  2s  -4659.5305  2p  -4190.9736  3s   -920.8767  3p   -766.6875
       3d   -531.8628  4s   -151.5333  4p   -103.6821
  20-  1s -30434.3709  2s  -4659.5305  2p  -4190.9736  3s   -920.8767  3p   -766.6875
       3d   -531.8628  4s   -151.5333  4p   -103.6821
  21-  1s -30434.3723  2s  -4659.5319  2p  -4190.9750  3s   -920.8781  3p   -766.6889
       3d   -531.8642  4s   -151.5346  4p   -103.6834
  22-  1s -30434.3723  2s  -4659.5319  2p  -4190.9750  3s   -920.8781  3p   -766.6889
       3d   -531.8642  4s   -151.5346  4p   -103.6834
  23-  1s -35941.0439  2s  -5670.0621  2p  -5094.9151  3s  -1187.1841  3p  -1000.7497
       3d   -727.9531  4s   -224.7478  4p   -164.3604  4d    -75.5845
  24-  1s -35941.0439  2s  -5670.0621  2p  -5094.9151  3s  -1187.1841  3p  -1000.7497
       3d   -727.9531  4s   -224.7478  4p   -164.3604  4d    -75.5845
  25-  1s -35941.0301  2s  -5670.0484  2p  -5094.9014  3s  -1187.1707  3p  -1000.7363
       3d   -727.9396  4s   -224.7349  4p   -164.3476  4d    -75.5717
  26-  1s -35941.0301  2s  -5670.0484  2p  -5094.9014  3s  -1187.1707  3p  -1000.7363
       3d   -727.9396  4s   -224.7349  4p   -164.3476  4d    -75.5717
  27-  1s -35941.1832  2s  -5670.1992  2p  -5095.0525  3s  -1187.3162  3p  -1000.8818
       3d   -728.0857  4s   -224.8710  4p   -164.4828  4d    -75.7050
  28-  1s -35940.5744  2s  -5669.5973  2p  -5094.4496  3s  -1186.7271  3p  -1000.2926
       3d   -727.4952  4s   -224.3041  4p   -163.9180  4d    -75.1452
  29-  1s -35940.5832  2s  -5669.6060  2p  -5094.4583  3s  -1186.7357  3p  -1000.3013
       3d   -727.5038  4s   -224.3127  4p   -163.9265  4d    -75.1537
  30-  1s -35940.5832  2s  -5669.6060  2p  -5094.4583  3s  -1186.7357  3p  -1000.3013
       3d   -727.5038  4s   -224.3127  4p   -163.9265  4d    -75.1537
  31-  1s -35941.1832  2s  -5670.1992  2p  -5095.0525  3s  -1187.3162  3p  -1000.8818
       3d   -728.0857  4s   -224.8710  4p   -164.4828  4d    -75.7050
  32-  1s -35940.5744  2s  -5669.5973  2p  -5094.4496  3s  -1186.7271  3p  -1000.2926
       3d   -727.4952  4s   -224.3041  4p   -163.9180  4d    -75.1452
```

A level's depth is the highest filled level less its own energy:

| Site | Shell | Depth in r²SCAN (eV) | Depth in LAK (eV) |
| --- | --- | --- | --- |
| O1 | 1s | 516.320 | 516.980 |
| O2 | 1s | 516.318 | 516.979 |
| O3 | 1s | 516.427 | 517.089 |
| O4 | 1s | 516.444 | 517.104 |
| O5 | 1s | 516.423 | 517.088 |
| O6 | 1s | 516.444 | 517.106 |
| O7 | 1s | 516.318 | 516.978 |
| O8 | 1s | 516.317 | 516.976 |
| Na1 | 1s | 1044.723 | 1046.375 |
| Sb1 | 3d | 527.888 | 533.437 |
| Sb2 | 3d | 527.890 | 533.439 |
| Cs1 | 3d | 722.535 | 729.528 |
| Cs2 | 3d | 722.522 | 729.514 |
| Cs3 | 3d | 722.622 | 729.660 |
| Cs4 | 3d | 722.060 | 729.070 |
| Cs5 | 3d | 722.068 | 729.078 |

Its holes are made in a supercell of 64 atoms, in which a hole's images lie at least 12.4 Å away. The electron leaves the cell, whose charge a uniform background cancels.

The charge's images are screened by the electrons' permittivity, which r²SCAN gives, for independent particles and at zero frequency, as:

```
  frequency dependent      REAL DIELECTRIC FUNCTION (independent particle, no local field effects) density-density
     E(ev)        X           Y           Z          XY          YZ          ZX
  --------------------------------------------------------------------------------------------------------------
    0.000000    3.147251    3.146762    3.151594   -0.000044   -0.005779   -0.001582
```

With it, Ewald's sum for a point charge in this supercell gives 0.586 eV, which the images have taken off the hole's energy and is added back.

A hole in O1's 1s shell, on a 2×2×2 mesh. The settings with the hole are below, and then the last cycles without it and with it.

```
ENCUT = 450
LREAL = Auto
NBANDS = 218
ISMEAR = 0
SIGMA = 0.03
METAGGA = R2SCAN
ICORELEVEL = 2
CLNT = 1
CLN = 1
CLL = 0
CLZ = 1
NELECT = 416.0

       N       E                     dE             d eps       ncg     rms          rms(c)
DAV:   8    -0.102277402325E+04    0.13323E-03   -0.86684E-04  4290   0.945E-02    0.203E-02
DAV:   9    -0.102277406630E+04   -0.43047E-04   -0.16341E-04  2595   0.276E-02
   1 F= -.10227741E+04 E0= -.10227741E+04  d E =-.352614E-13
the core state eigenenergies are
   1-  1s   -515.7439

       N       E                     dE             d eps       ncg     rms          rms(c)
DAV:  14    -0.115256145481E+04    0.77743E-04   -0.12239E-04  3330   0.566E-02    0.554E-02
DAV:  15    -0.115256142002E+04    0.34789E-04   -0.44104E-04  4320   0.559E-02
   1 F= -.11525614E+04 E0= -.11525614E+04  d E =-.316682E-15
```

VASP's list of core levels for the supercell without the hole has it at -515.7439 eV. So the hole adds (-1152.561) − (-1022.774) + (-515.744) + 0.586 = -644.945 eV to the level's depth.

A hole in O4's 1s shell, on a 2×2×2 mesh. The settings with the hole are below, and then the last cycles without it and with it.

```
ENCUT = 450
LREAL = Auto
NBANDS = 218
ISMEAR = 0
SIGMA = 0.03
METAGGA = R2SCAN
ICORELEVEL = 2
CLNT = 1
CLN = 1
CLL = 0
CLZ = 1
NELECT = 416.0

       N       E                     dE             d eps       ncg     rms          rms(c)
DAV:   8    -0.102277368091E+04    0.15612E-03   -0.10033E-03  4335   0.941E-02    0.209E-02
DAV:   9    -0.102277371508E+04   -0.34171E-04   -0.14103E-04  2460   0.261E-02
   1 F= -.10227737E+04 E0= -.10227737E+04  d E =-.242705E-13
the core state eigenenergies are
   1-  1s   -515.8607

       N       E                     dE             d eps       ncg     rms          rms(c)
DAV:  13    -0.115241718919E+04   -0.16246E-03   -0.16602E-03  3615   0.714E-02    0.714E-02
DAV:  14    -0.115241713456E+04    0.54626E-04   -0.28233E-04  3840   0.523E-02
   1 F= -.11524171E+04 E0= -.11524171E+04  d E =-.238635E-16
```

VASP's list of core levels for the supercell without the hole has it at -515.8607 eV. So the hole adds (-1152.417) − (-1022.774) + (-515.861) + 0.586 = -644.918 eV to the level's depth.

A hole in O5's 1s shell, on a 2×2×2 mesh. The settings with the hole are below, and then the last cycles without it and with it.

```
ENCUT = 450
LREAL = Auto
NBANDS = 218
ISMEAR = 0
SIGMA = 0.03
METAGGA = R2SCAN
ICORELEVEL = 2
CLNT = 1
CLN = 1
CLL = 0
CLZ = 1
NELECT = 416.0

       N       E                     dE             d eps       ncg     rms          rms(c)
DAV:   8    -0.102277182160E+04    0.15877E-03   -0.10561E-03  4500   0.946E-02    0.210E-02
DAV:   9    -0.102277186030E+04   -0.38701E-04   -0.13622E-04  2475   0.257E-02
   1 F= -.10227719E+04 E0= -.10227719E+04  d E =-.271388E-13
the core state eigenenergies are
   1-  1s   -515.8451

       N       E                     dE             d eps       ncg     rms          rms(c)
DAV:  14    -0.115241601660E+04    0.67169E-04   -0.29584E-04  3885   0.688E-02    0.455E-02
DAV:  15    -0.115241597532E+04    0.41283E-04   -0.27773E-04  3765   0.575E-02
   1 F= -.11524160E+04 E0= -.11524160E+04  d E =-.169853E-12
```

VASP's list of core levels for the supercell without the hole has it at -515.8451 eV. So the hole adds (-1152.416) − (-1022.772) + (-515.845) + 0.586 = -644.903 eV to the level's depth.

A hole in O8's 1s shell, on a 2×2×2 mesh. The settings with the hole are below, and then the last cycles without it and with it.

```
ENCUT = 450
LREAL = Auto
NBANDS = 218
ISMEAR = 0
SIGMA = 0.03
METAGGA = R2SCAN
ICORELEVEL = 2
CLNT = 1
CLN = 1
CLL = 0
CLZ = 1
NELECT = 416.0

       N       E                     dE             d eps       ncg     rms          rms(c)
DAV:   8    -0.102277429034E+04    0.11034E-03   -0.72260E-04  4350   0.863E-02    0.196E-02
DAV:   9    -0.102277433364E+04   -0.43300E-04   -0.12153E-04  2415   0.241E-02
   1 F= -.10227743E+04 E0= -.10227743E+04  d E =-.322460E-13
the core state eigenenergies are
   1-  1s   -515.7392

       N       E                     dE             d eps       ncg     rms          rms(c)
DAV:  13    -0.115256563907E+04   -0.17130E-03   -0.25057E-03  4785   0.114E-01    0.807E-02
DAV:  14    -0.115256561339E+04    0.25682E-04   -0.87526E-05  3015   0.446E-02
   1 F= -.11525656E+04 E0= -.11525656E+04  d E =-.166488E-12
```

VASP's list of core levels for the supercell without the hole has it at -515.7392 eV. So the hole adds (-1152.566) − (-1022.774) + (-515.739) + 0.586 = -644.944 eV to the level's depth.

A hole in Na1's 1s shell, on a 2×2×2 mesh. The settings with the hole are below, and then the last cycles without it and with it.

```
ENCUT = 450
LREAL = Auto
NBANDS = 221
ISMEAR = 0
SIGMA = 0.03
NELECT = 422.0
METAGGA = R2SCAN
ICORELEVEL = 2
CLNT = 2
CLN = 1
CLL = 0
CLZ = 1

       N       E                     dE             d eps       ncg     rms          rms(c)
DAV:   8    -0.102268301559E+04    0.29112E-03   -0.18515E-03  4470   0.118E-01    0.242E-02
DAV:   9    -0.102268303282E+04   -0.17232E-04   -0.18936E-04  2970   0.288E-02
   1 F= -.10226830E+04 E0= -.10226830E+04  d E =-.152205E-22
the core state eigenenergies are
  33-  1s  -1044.0324  2s    -53.2684

       N       E                     dE             d eps       ncg     rms          rms(c)
DAV:  14    -0.120738869254E+04   -0.18884E-03   -0.13193E-03  3990   0.688E-02    0.462E-02
DAV:  15    -0.120738866510E+04    0.27438E-04   -0.73722E-05  2535   0.254E-02
   1 F= -.12073887E+04 E0= -.12073887E+04  d E =-.681495E-29
```

VASP's list of core levels for the supercell without the hole has it at -1044.0324 eV. So the hole adds (-1207.389) − (-1022.683) + (-1044.032) + 0.586 = -1228.152 eV to the level's depth.

A hole in Sb1's 3d shell, on a 2×2×2 mesh. The settings with the hole are below, and then the last cycles without it and with it.

```
ENCUT = 450
LREAL = Auto
NBANDS = 223
ISMEAR = 0
SIGMA = 0.03
NELECT = 426.0
METAGGA = R2SCAN
ICORELEVEL = 2
CLNT = 3
CLN = 3
CLL = 2
CLZ = 1

       N       E                     dE             d eps       ncg     rms          rms(c)
DAV:   8    -0.102273060619E+04    0.72588E-04   -0.81439E-05  2175   0.607E-02    0.147E-02
DAV:   9    -0.102273063878E+04   -0.32594E-04   -0.15716E-04  2805   0.465E-02
   1 F= -.10227306E+04 E0= -.10227306E+04  d E =-.637168E-23
the core state eigenenergies are
  37-  1s -30412.5128  2s  -4647.8894  2p  -4178.2044  3s   -916.9305  3p   -762.6190
       3d   -527.2528  4s   -150.1969  4p   -102.4622

       N       E                     dE             d eps       ncg     rms          rms(c)
DAV:  12    -0.130210074753E+04    0.20510E-03   -0.20861E-03  4950   0.150E-01    0.763E-02
DAV:  13    -0.130210068789E+04    0.59644E-04   -0.56704E-04  4140   0.148E-01
   1 F= -.13021007E+04 E0= -.13021007E+04  d E =-.856699E-19
```

VASP's list of core levels for the supercell without the hole has it at -527.2528 eV. So the hole adds (-1302.101) − (-1022.731) + (-527.253) + 0.586 = -806.037 eV to the level's depth.

A hole in Cs2's 3d shell, on a 2×2×2 mesh. The settings with the hole are below, and then the last cycles without it and with it.

```
ENCUT = 450
LREAL = Auto
NBANDS = 218
ISMEAR = 0
SIGMA = 0.03
METAGGA = R2SCAN
ICORELEVEL = 2
CLNT = 4
CLN = 3
CLL = 2
CLZ = 1
NELECT = 416.0

       N       E                     dE             d eps       ncg     rms          rms(c)
DAV:   8    -0.102446088966E+04    0.21210E-03   -0.13612E-03  4425   0.105E-01    0.241E-02
DAV:   9    -0.102446093359E+04   -0.43933E-04   -0.13964E-04  2610   0.254E-02
   1 F= -.10244609E+04 E0= -.10244609E+04  d E =-.912904E-17
the core state eigenenergies are
  45-  1s -35916.1120  2s  -5656.1954  2p  -5079.8317  3s  -1182.0712  3p   -995.4222
       3d   -721.7884  4s   -222.4418  4p   -162.1707  4d    -73.8741

       N       E                     dE             d eps       ncg     rms          rms(c)
DAV:  17    -0.103731524658E+04    0.55606E-03   -0.10978E-03  4365   0.785E-02    0.375E-01
DAV:  18    -0.103731519033E+04    0.56251E-04   -0.36096E-04  3630   0.422E-02
   1 F= -.10373152E+04 E0= -.10373152E+04  d E =-.144877E-22
```

VASP's list of core levels for the supercell without the hole has it at -721.7884 eV. So the hole adds (-1037.315) − (-1024.461) + (-721.788) + 0.586 = -734.057 eV to the level's depth.

A hole in Cs3's 3d shell, on a 2×2×2 mesh. The settings with the hole are below, and then the last cycles without it and with it.

```
ENCUT = 450
LREAL = Auto
NBANDS = 218
ISMEAR = 0
SIGMA = 0.03
METAGGA = R2SCAN
ICORELEVEL = 2
CLNT = 4
CLN = 3
CLL = 2
CLZ = 1
NELECT = 416.0

       N       E                     dE             d eps       ncg     rms          rms(c)
DAV:   8    -0.102445626382E+04    0.13953E-03   -0.10506E-03  4215   0.894E-02    0.295E-02
DAV:   9    -0.102445628267E+04   -0.18849E-04   -0.13518E-04  2595   0.254E-02
   1 F= -.10244563E+04 E0= -.10244563E+04  d E =-.157346E-13
the core state eigenenergies are
  45-  1s -35916.2250  2s  -5656.3062  2p  -5079.9430  3s  -1182.1771  3p   -995.5280
       3d   -721.8948  4s   -222.5387  4p   -162.2666  4d    -73.9679

       N       E                     dE             d eps       ncg     rms          rms(c)
DAV:  20    -0.103712594757E+04    0.23074E-03   -0.97275E-04  4545   0.708E-02    0.468E-02
DAV:  21    -0.103712594949E+04   -0.19158E-05   -0.92483E-05  2685   0.223E-02
   1 F= -.10371259E+04 E0= -.10371259E+04  d E =-.861540E-16
```

VASP's list of core levels for the supercell without the hole has it at -721.8948 eV. So the hole adds (-1037.126) − (-1024.456) + (-721.895) + 0.586 = -733.978 eV to the level's depth.

A hole in Cs4's 3d shell, on a 2×2×2 mesh. The settings with the hole are below, and then the last cycles without it and with it.

```
ENCUT = 450
LREAL = Auto
NBANDS = 218
ISMEAR = 0
SIGMA = 0.03
METAGGA = R2SCAN
ICORELEVEL = 2
CLNT = 4
CLN = 3
CLL = 2
CLZ = 1
NELECT = 416.0

       N       E                     dE             d eps       ncg     rms          rms(c)
DAV:   7    -0.102446232394E+04   -0.12318E-03   -0.14530E-03  4200   0.901E-02    0.607E-02
DAV:   8    -0.102446229290E+04    0.31039E-04   -0.53357E-04  3780   0.647E-02
   1 F= -.10244623E+04 E0= -.10244623E+04  d E =-.341277E-13
the core state eigenenergies are
  45-  1s -35915.6460  2s  -5655.7327  2p  -5079.3686  3s  -1181.6146  3p   -994.9654
       3d   -721.3310  4s   -221.9954  4p   -161.7253  4d    -73.4312

       N       E                     dE             d eps       ncg     rms          rms(c)
DAV:  19    -0.103777498147E+04    0.91654E-04   -0.80801E-04  3960   0.572E-02    0.252E-01
DAV:  20    -0.103777493137E+04    0.50095E-04   -0.83920E-05  2295   0.222E-02
   1 F= -.10377749E+04 E0= -.10377749E+04  d E =-.170425E-13
```

VASP's list of core levels for the supercell without the hole has it at -721.3310 eV. So the hole adds (-1037.775) − (-1024.462) + (-721.331) + 0.586 = -734.058 eV to the level's depth.

A hole in Cs5's 3d shell, on a 2×2×2 mesh. The settings with the hole are below, and then the last cycles without it and with it.

```
ENCUT = 450
LREAL = Auto
NBANDS = 218
ISMEAR = 0
SIGMA = 0.03
METAGGA = R2SCAN
ICORELEVEL = 2
CLNT = 4
CLN = 3
CLL = 2
CLZ = 1
NELECT = 416.0

       N       E                     dE             d eps       ncg     rms          rms(c)
DAV:   7    -0.102446238123E+04   -0.14565E-03   -0.15678E-03  4215   0.943E-02    0.653E-02
DAV:   8    -0.102446233157E+04    0.49667E-04   -0.56533E-04  3870   0.664E-02
   1 F= -.10244623E+04 E0= -.10244623E+04  d E =-.302832E-14
the core state eigenenergies are
  45-  1s -35915.6548  2s  -5655.7414  2p  -5079.3773  3s  -1181.6233  3p   -994.9742
       3d   -721.3397  4s   -222.0040  4p   -161.7340  4d    -73.4399

       N       E                     dE             d eps       ncg     rms          rms(c)
DAV:  20    -0.103776802270E+04    0.30173E-03   -0.60512E-04  4065   0.647E-02    0.914E-02
DAV:  21    -0.103776802748E+04   -0.47789E-05   -0.41715E-04  3720   0.429E-02
   1 F= -.10377680E+04 E0= -.10377680E+04  d E =-.174880E-17
```

VASP's list of core levels for the supercell without the hole has it at -721.3397 eV. So the hole adds (-1037.768) − (-1024.462) + (-721.340) + 0.586 = -734.059 eV to the level's depth.

| Site | Depth (eV) | Hole taken from | What it adds (eV) | Sum (eV) |
| --- | --- | --- | --- | --- |
| O1 | 516.320 | O1 | -644.945 | -128.625 |
| O2 | 516.318 | O8 | -644.944 | -128.626 |
| O3 | 516.427 | O5 | -644.903 | -128.476 |
| O4 | 516.444 | O4 | -644.918 | -128.474 |
| O5 | 516.423 | O5 | -644.903 | -128.481 |
| O6 | 516.444 | O4 | -644.918 | -128.474 |
| O7 | 516.318 | O8 | -644.944 | -128.626 |
| O8 | 516.317 | O8 | -644.944 | -128.628 |
| Na1 | 1044.723 | Na1 | -1228.152 | -183.429 |
| Sb1 | 527.888 | Sb1 | -806.037 | -278.149 |
| Sb2 | 527.890 | Sb1 | -806.037 | -278.147 |
| Cs1 | 722.535 | Cs2 | -734.057 | -11.522 |
| Cs2 | 722.522 | Cs2 | -734.057 | -11.535 |
| Cs3 | 722.622 | Cs3 | -733.978 | -11.357 |
| Cs4 | 722.060 | Cs4 | -734.058 | -11.998 |
| Cs5 | 722.068 | Cs5 | -734.059 | -11.991 |

### Cs3SbO4, a competing phase

Within 0.02 Å its space group is Pnma, and its cell of 32 atoms has these vectors in Å, which fix x, y and z: a₁ = (0.0000, 0.0000, -6.8019); a₂ = (0.0000, -9.1547, 0.0000); a₃ = (-12.7874, 0.0000, 0.0000). Each atom's number in VASP's tables for this cell (a supercell has its own), its site and its fractional coordinates are:

(This output is printed above, under “NMR shieldings of Cs5NaSb2O8, polymorph F1”.)

(This table is printed above, under “NMR shieldings of Cs5NaSb2O8, polymorph F1”.)

The ground state in r²SCAN, on a 4×3×2 mesh, where the highest filled level is at 1.3627 and the lowest empty one at 4.9703 eV. Its core levels, by atom, are:

```
       N       E                     dE             d eps       ncg     rms          rms(c)
DAV:  10    -0.574266134909E+03    0.20276E-05   -0.79915E-06  3400   0.474E-02
   1 F= -.57426613E+03 E0= -.57426613E+03  d E =-.529795E-22

the core state eigenenergies are
   1-  1s   -514.9721
   2-  1s   -514.9721
   3-  1s   -514.9721
   4-  1s   -514.9721
   5-  1s   -515.0035
   6-  1s   -515.0035
   7-  1s   -515.0035
   8-  1s   -515.0035
   9-  1s   -514.9956
  10-  1s   -514.9956
  11-  1s   -514.9956
  12-  1s   -514.9956
  13-  1s   -514.9956
  14-  1s   -514.9956
  15-  1s   -514.9956
  16-  1s   -514.9956
  17-  1s -30411.7442  2s  -4647.1205  2p  -4177.4358  3s   -916.1577  3p   -761.8462
       3d   -526.4805  4s   -149.4171  4p   -101.6817
  18-  1s -30411.7442  2s  -4647.1205  2p  -4177.4358  3s   -916.1577  3p   -761.8462
       3d   -526.4805  4s   -149.4171  4p   -101.6817
  19-  1s -30411.7442  2s  -4647.1205  2p  -4177.4358  3s   -916.1577  3p   -761.8462
       3d   -526.4805  4s   -149.4171  4p   -101.6817
  20-  1s -30411.7442  2s  -4647.1205  2p  -4177.4358  3s   -916.1577  3p   -761.8462
       3d   -526.4805  4s   -149.4171  4p   -101.6817
  21-  1s -35915.3874  2s  -5655.4710  2p  -5079.1074  3s  -1181.3478  3p   -994.6987
       3d   -721.0648  4s   -221.7197  4p   -161.4487  4d    -73.1523
  22-  1s -35915.3874  2s  -5655.4710  2p  -5079.1074  3s  -1181.3478  3p   -994.6987
       3d   -721.0648  4s   -221.7197  4p   -161.4487  4d    -73.1523
  23-  1s -35915.3874  2s  -5655.4710  2p  -5079.1074  3s  -1181.3478  3p   -994.6987
       3d   -721.0648  4s   -221.7197  4p   -161.4487  4d    -73.1523
  24-  1s -35915.3874  2s  -5655.4710  2p  -5079.1074  3s  -1181.3478  3p   -994.6987
       3d   -721.0648  4s   -221.7197  4p   -161.4487  4d    -73.1523
  25-  1s -35915.3874  2s  -5655.4710  2p  -5079.1074  3s  -1181.3478  3p   -994.6987
       3d   -721.0648  4s   -221.7197  4p   -161.4487  4d    -73.1523
  26-  1s -35915.3874  2s  -5655.4710  2p  -5079.1074  3s  -1181.3478  3p   -994.6987
       3d   -721.0648  4s   -221.7197  4p   -161.4487  4d    -73.1523
  27-  1s -35915.3874  2s  -5655.4710  2p  -5079.1074  3s  -1181.3478  3p   -994.6987
       3d   -721.0648  4s   -221.7197  4p   -161.4487  4d    -73.1523
  28-  1s -35915.3874  2s  -5655.4710  2p  -5079.1074  3s  -1181.3478  3p   -994.6987
       3d   -721.0648  4s   -221.7197  4p   -161.4487  4d    -73.1523
  29-  1s -35915.3317  2s  -5655.4165  2p  -5079.0526  3s  -1181.2956  3p   -994.6465
       3d   -721.0123  4s   -221.6716  4p   -161.4011  4d    -73.1057
  30-  1s -35915.3317  2s  -5655.4165  2p  -5079.0526  3s  -1181.2956  3p   -994.6465
       3d   -721.0123  4s   -221.6716  4p   -161.4011  4d    -73.1057
  31-  1s -35915.3317  2s  -5655.4165  2p  -5079.0526  3s  -1181.2956  3p   -994.6465
       3d   -721.0123  4s   -221.6716  4p   -161.4011  4d    -73.1057
  32-  1s -35915.3317  2s  -5655.4165  2p  -5079.0526  3s  -1181.2956  3p   -994.6465
       3d   -721.0123  4s   -221.6716  4p   -161.4011  4d    -73.1057
```

The ground state in LAK, on a 4×3×2 mesh, where the highest filled level is at 1.4633 and the lowest empty one at 5.0475 eV. Its core levels, by atom, are:

```
       N       E                     dE             d eps       ncg     rms          rms(c)
DAV:  12     0.403335191603E+03   -0.32261E-05   -0.43385E-06  3240   0.417E-02
   1 F= 0.40333519E+03 E0= 0.40333519E+03  d E =-.947581E-13

the core state eigenenergies are
   1-  1s   -515.5160
   2-  1s   -515.5160
   3-  1s   -515.5160
   4-  1s   -515.5160
   5-  1s   -515.5639
   6-  1s   -515.5639
   7-  1s   -515.5639
   8-  1s   -515.5639
   9-  1s   -515.5642
  10-  1s   -515.5642
  11-  1s   -515.5642
  12-  1s   -515.5642
  13-  1s   -515.5642
  14-  1s   -515.5642
  15-  1s   -515.5642
  16-  1s   -515.5642
  17-  1s -30434.4387  2s  -4659.5999  2p  -4191.0431  3s   -920.9455  3p   -766.7563
       3d   -531.9317  4s   -151.6006  4p   -103.7495
  18-  1s -30434.4387  2s  -4659.5999  2p  -4191.0431  3s   -920.9455  3p   -766.7563
       3d   -531.9317  4s   -151.6006  4p   -103.7495
  19-  1s -30434.4387  2s  -4659.5999  2p  -4191.0431  3s   -920.9455  3p   -766.7563
       3d   -531.9317  4s   -151.6006  4p   -103.7495
  20-  1s -30434.4387  2s  -4659.5999  2p  -4191.0431  3s   -920.9455  3p   -766.7563
       3d   -531.9317  4s   -151.6006  4p   -103.7495
  21-  1s -35941.0654  2s  -5670.0837  2p  -5094.9367  3s  -1187.2065  3p  -1000.7720
       3d   -727.9753  4s   -224.7713  4p   -164.3840  4d    -75.6082
  22-  1s -35941.0654  2s  -5670.0837  2p  -5094.9367  3s  -1187.2065  3p  -1000.7720
       3d   -727.9753  4s   -224.7713  4p   -164.3840  4d    -75.6082
  23-  1s -35941.0654  2s  -5670.0837  2p  -5094.9367  3s  -1187.2065  3p  -1000.7720
       3d   -727.9753  4s   -224.7713  4p   -164.3840  4d    -75.6082
  24-  1s -35941.0654  2s  -5670.0837  2p  -5094.9367  3s  -1187.2065  3p  -1000.7720
       3d   -727.9753  4s   -224.7713  4p   -164.3840  4d    -75.6082
  25-  1s -35941.0654  2s  -5670.0837  2p  -5094.9367  3s  -1187.2065  3p  -1000.7720
       3d   -727.9753  4s   -224.7713  4p   -164.3840  4d    -75.6082
  26-  1s -35941.0654  2s  -5670.0837  2p  -5094.9367  3s  -1187.2065  3p  -1000.7720
       3d   -727.9753  4s   -224.7713  4p   -164.3840  4d    -75.6082
  27-  1s -35941.0654  2s  -5670.0837  2p  -5094.9367  3s  -1187.2065  3p  -1000.7720
       3d   -727.9753  4s   -224.7713  4p   -164.3840  4d    -75.6082
  28-  1s -35941.0654  2s  -5670.0837  2p  -5094.9367  3s  -1187.2065  3p  -1000.7720
       3d   -727.9753  4s   -224.7713  4p   -164.3840  4d    -75.6082
  29-  1s -35940.9891  2s  -5670.0088  2p  -5094.8616  3s  -1187.1340  3p  -1000.6996
       3d   -727.9026  4s   -224.7033  4p   -164.3164  4d    -75.5415
  30-  1s -35940.9891  2s  -5670.0088  2p  -5094.8616  3s  -1187.1340  3p  -1000.6996
       3d   -727.9026  4s   -224.7033  4p   -164.3164  4d    -75.5415
  31-  1s -35940.9891  2s  -5670.0088  2p  -5094.8616  3s  -1187.1340  3p  -1000.6996
       3d   -727.9026  4s   -224.7033  4p   -164.3164  4d    -75.5415
  32-  1s -35940.9891  2s  -5670.0088  2p  -5094.8616  3s  -1187.1340  3p  -1000.6996
       3d   -727.9026  4s   -224.7033  4p   -164.3164  4d    -75.5415
```

A level's depth is the highest filled level less its own energy:

| Site | Shell | Depth in r²SCAN (eV) | Depth in LAK (eV) |
| --- | --- | --- | --- |
| O1 | 1s | 516.335 | 516.979 |
| O2 | 1s | 516.366 | 517.027 |
| O3 | 1s | 516.358 | 517.028 |
| Sb1 | 3d | 527.843 | 533.395 |
| Cs1 | 3d | 722.428 | 729.439 |
| Cs2 | 3d | 722.375 | 729.366 |

Its holes are made in a supercell of 64 atoms, in which a hole's images lie at least 11.4 Å away. The electron leaves the cell, whose charge a uniform background cancels.

The charge's images are screened by the electrons' permittivity, which r²SCAN gives, for independent particles and at zero frequency, as:

```
  frequency dependent      REAL DIELECTRIC FUNCTION (independent particle, no local field effects) density-density
     E(ev)        X           Y           Z          XY          YZ          ZX
  --------------------------------------------------------------------------------------------------------------
    0.000000    3.089748    3.119013    3.141633    0.000000   -0.000000    0.000000
```

With it, Ewald's sum for a point charge in this supercell gives 0.562 eV, which the images have taken off the hole's energy and is added back.

A hole in O1's 1s shell, on a 2×2×2 mesh. The settings with the hole are below, and then the last cycles without it and with it.

```
ENCUT = 450
LREAL = Auto
NBANDS = 234
ISMEAR = 0
SIGMA = 0.03
METAGGA = R2SCAN
ICORELEVEL = 2
CLNT = 1
CLN = 1
CLL = 0
CLZ = 1
NELECT = 448.0

       N       E                     dE             d eps       ncg     rms          rms(c)
DAV:   8    -0.110763724442E+04    0.82973E-04   -0.66778E-04  3555   0.778E-02    0.186E-02
DAV:   9    -0.110763726487E+04   -0.20448E-04   -0.13592E-04  2205   0.262E-02
   1 F= -.11076373E+04 E0= -.11076373E+04  d E =-.184944E-16
the core state eigenenergies are
   1-  1s   -515.9672

       N       E                     dE             d eps       ncg     rms          rms(c)
DAV:  14    -0.123717711832E+04    0.88429E-04   -0.61510E-04  3360   0.823E-02    0.528E-02
DAV:  15    -0.123717711217E+04    0.61535E-05   -0.23996E-04  2745   0.671E-02
   1 F= -.12371771E+04 E0= -.12371771E+04  d E =-.159222E-12
```

VASP's list of core levels for the supercell without the hole has it at -515.9672 eV. So the hole adds (-1237.177) − (-1107.637) + (-515.967) + 0.562 = -644.945 eV to the level's depth.

A hole in O2's 1s shell, on a 2×2×2 mesh. The settings with the hole are below, and then the last cycles without it and with it.

```
ENCUT = 450
LREAL = Auto
NBANDS = 234
ISMEAR = 0
SIGMA = 0.03
METAGGA = R2SCAN
ICORELEVEL = 2
CLNT = 1
CLN = 1
CLL = 0
CLZ = 1
NELECT = 448.0

       N       E                     dE             d eps       ncg     rms          rms(c)
DAV:   8    -0.110763784284E+04    0.18085E-03   -0.12014E-03  3180   0.940E-02    0.191E-02
DAV:   9    -0.110763786977E+04   -0.26927E-04   -0.16536E-04  2400   0.263E-02
   1 F= -.11076379E+04 E0= -.11076379E+04  d E =-.158156E-16
the core state eigenenergies are
   1-  1s   -515.9966

       N       E                     dE             d eps       ncg     rms          rms(c)
DAV:  14    -0.123717208483E+04    0.24754E-03   -0.11035E-03  3495   0.103E-01    0.583E-02
DAV:  15    -0.123717212812E+04   -0.43291E-04   -0.62359E-04  3960   0.973E-02
   1 F= -.12371721E+04 E0= -.12371721E+04  d E =-.133070E-22
```

VASP's list of core levels for the supercell without the hole has it at -515.9966 eV. So the hole adds (-1237.172) − (-1107.638) + (-515.997) + 0.562 = -644.969 eV to the level's depth.

A hole in O3's 1s shell, on a 2×2×2 mesh. The settings with the hole are below, and then the last cycles without it and with it.

```
ENCUT = 450
LREAL = Auto
NBANDS = 234
ISMEAR = 0
SIGMA = 0.03
METAGGA = R2SCAN
ICORELEVEL = 2
CLNT = 1
CLN = 1
CLL = 0
CLZ = 1
NELECT = 448.0

       N       E                     dE             d eps       ncg     rms          rms(c)
DAV:   8    -0.110763950457E+04    0.11934E-03   -0.78784E-04  4215   0.777E-02    0.216E-02
DAV:   9    -0.110763952647E+04   -0.21906E-04   -0.14925E-04  2880   0.265E-02
   1 F= -.11076395E+04 E0= -.11076395E+04  d E =-.183911E-16
the core state eigenenergies are
   1-  1s   -515.9913

       N       E                     dE             d eps       ncg     rms          rms(c)
DAV:  14    -0.123719653815E+04    0.17870E-03   -0.72111E-04  5265   0.110E-01    0.587E-02
DAV:  15    -0.123719649940E+04    0.38750E-04   -0.44500E-04  4560   0.101E-01
   1 F= -.12371965E+04 E0= -.12371965E+04  d E =-.130199E-16
```

VASP's list of core levels for the supercell without the hole has it at -515.9913 eV. So the hole adds (-1237.196) − (-1107.640) + (-515.991) + 0.562 = -644.987 eV to the level's depth.

A hole in Sb1's 3d shell, on a 2×2×2 mesh. The settings with the hole are below, and then the last cycles without it and with it.

```
ENCUT = 450
LREAL = Auto
NBANDS = 239
ISMEAR = 0
SIGMA = 0.03
NELECT = 458.0
METAGGA = R2SCAN
ICORELEVEL = 2
CLNT = 2
CLN = 3
CLL = 2
CLZ = 1

       N       E                     dE             d eps       ncg     rms          rms(c)
DAV:   7    -0.110759082426E+04   -0.12187E-03   -0.50011E-04  2985   0.555E-02    0.394E-02
DAV:   8    -0.110759078640E+04    0.37861E-04   -0.13287E-04  2055   0.583E-02
   1 F= -.11075908E+04 E0= -.11075908E+04  d E =-.882010E-14
the core state eigenenergies are
  33-  1s -30412.6703  2s  -4648.0483  2p  -4178.3634  3s   -917.0885  3p   -762.7769
       3d   -527.4109  4s   -150.3528  4p   -102.6180

       N       E                     dE             d eps       ncg     rms          rms(c)
DAV:  13    -0.138680015571E+04    0.12703E-03   -0.82964E-04  3525   0.172E-01    0.502E-02
DAV:  14    -0.138680013095E+04    0.24758E-04   -0.37432E-04  3150   0.104E-01
   1 F= -.13868001E+04 E0= -.13868001E+04  d E =-.549247E-19
```

VASP's list of core levels for the supercell without the hole has it at -527.4109 eV. So the hole adds (-1386.800) − (-1107.591) + (-527.411) + 0.562 = -806.059 eV to the level's depth.

A hole in Cs1's 3d shell, on a 2×2×2 mesh. The settings with the hole are below, and then the last cycles without it and with it.

```
ENCUT = 450
LREAL = Auto
NBANDS = 234
ISMEAR = 0
SIGMA = 0.03
METAGGA = R2SCAN
ICORELEVEL = 2
CLNT = 3
CLN = 3
CLL = 2
CLZ = 1
NELECT = 448.0

       N       E                     dE             d eps       ncg     rms          rms(c)
DAV:   8    -0.110932496908E+04    0.52110E-04   -0.68180E-04  3840   0.714E-02    0.229E-02
DAV:   9    -0.110932498704E+04   -0.17956E-04   -0.10618E-04  2625   0.242E-02
   1 F= -.11093250E+04 E0= -.11093250E+04  d E =-.131562E-16
the core state eigenenergies are
  41-  1s -35916.2310  2s  -5656.3144  2p  -5079.9507  3s  -1182.1908  3p   -995.5417
       3d   -721.9078  4s   -222.5623  4p   -162.2912  4d    -73.9948

       N       E                     dE             d eps       ncg     rms          rms(c)
DAV:  23    -0.112199524017E+04    0.20672E-03   -0.50145E-04  3735   0.590E-02    0.211E-01
DAV:  24    -0.112199523942E+04    0.74245E-06   -0.12079E-04  2610   0.259E-02
   1 F= -.11219952E+04 E0= -.11219952E+04  d E =-.368142E-20
```

VASP's list of core levels for the supercell without the hole has it at -721.9078 eV. So the hole adds (-1121.995) − (-1109.325) + (-721.908) + 0.562 = -734.016 eV to the level's depth.

A hole in Cs2's 3d shell, on a 2×2×2 mesh. The settings with the hole are below, and then the last cycles without it and with it.

```
ENCUT = 450
LREAL = Auto
NBANDS = 234
ISMEAR = 0
SIGMA = 0.03
METAGGA = R2SCAN
ICORELEVEL = 2
CLNT = 3
CLN = 3
CLL = 2
CLZ = 1
NELECT = 448.0

       N       E                     dE             d eps       ncg     rms          rms(c)
DAV:   7    -0.110932836525E+04   -0.16055E-03   -0.85487E-04  2955   0.631E-02    0.560E-02
DAV:   8    -0.110932833270E+04    0.32547E-04   -0.27345E-04  2565   0.488E-02
   1 F= -.11093283E+04 E0= -.11093283E+04  d E =-.178562E-16
the core state eigenenergies are
  41-  1s -35916.1779  2s  -5656.2619  2p  -5079.8981  3s  -1182.1398  3p   -995.4907
       3d   -721.8567  4s   -222.5139  4p   -162.2432  4d    -73.9474

       N       E                     dE             d eps       ncg     rms          rms(c)
DAV:  24    -0.112209612065E+04    0.12062E-03   -0.41292E-03  3495   0.120E-01    0.382E-01
DAV:  25    -0.112209614103E+04   -0.20382E-04   -0.36609E-04  3015   0.475E-02
   1 F= -.11220961E+04 E0= -.11220961E+04  d E =-.188876E-20
```

VASP's list of core levels for the supercell without the hole has it at -721.8567 eV. So the hole adds (-1122.096) − (-1109.328) + (-721.857) + 0.562 = -734.063 eV to the level's depth.

| Site | Depth (eV) | Hole taken from | What it adds (eV) | Sum (eV) |
| --- | --- | --- | --- | --- |
| O1 | 516.335 | O1 | -644.945 | -128.611 |
| O2 | 516.366 | O2 | -644.969 | -128.603 |
| O3 | 516.358 | O3 | -644.987 | -128.628 |
| Sb1 | 527.843 | Sb1 | -806.059 | -278.215 |
| Cs1 | 722.428 | Cs1 | -734.016 | -11.589 |
| Cs2 | 722.375 | Cs2 | -734.063 | -11.688 |

### Na3SbO4, a competing phase

Within 0.02 Å its space group is P2/c, and its cell of 16 atoms has these vectors in Å, which fix x, y and z: a₁ = (-1.7925, 0.0000, 5.1034); a₂ = (5.7335, 0.0000, -0.0108); a₃ = (0.0000, 6.5286, 0.0000). Each atom's number in VASP's tables for this cell (a supercell has its own), its site and its fractional coordinates are:

(This output is printed above, under “NMR shieldings of Cs5NaSb2O8, polymorph F1”.)

(This table is printed above, under “NMR shieldings of Cs5NaSb2O8, polymorph F1”.)

The ground state in r²SCAN, on a 5×4×4 mesh, where the highest filled level is at 2.1911 and the lowest empty one at 5.3078 eV. Its core levels, by atom, are:

```
       N       E                     dE             d eps       ncg     rms          rms(c)
DAV:  12    -0.150377005624E+03   -0.18727E-05   -0.14203E-05  5052   0.404E-02
   1 F= -.15037701E+03 E0= -.15037701E+03  d E =-.637571E-24

the core state eigenenergies are
   1-  1s   -513.8093
   2-  1s   -513.8093
   3-  1s   -513.8093
   4-  1s   -513.8093
   5-  1s   -514.8378
   6-  1s   -514.8378
   7-  1s   -514.8378
   8-  1s   -514.8378
   9-  1s  -1041.8972  2s    -51.1974
  10-  1s  -1042.7435  2s    -51.9669
  11-  1s  -1042.2025  2s    -51.4921
  12-  1s  -1042.2025  2s    -51.4921
  13-  1s  -1041.8972  2s    -51.1974
  14-  1s  -1042.7435  2s    -51.9669
  15-  1s -30411.7486  2s  -4647.0544  2p  -4177.3755  3s   -916.0473  3p   -761.7358
       3d   -526.3722  4s   -149.2323  4p   -101.4849
  16-  1s -30411.7486  2s  -4647.0544  2p  -4177.3755  3s   -916.0473  3p   -761.7358
       3d   -526.3722  4s   -149.2323  4p   -101.4849
```

The ground state in LAK, on a 5×4×4 mesh, where the highest filled level is at 2.3004 and the lowest empty one at 5.5690 eV. Its core levels, by atom, are:

```
       N       E                     dE             d eps       ncg     rms          rms(c)
DAV:  10    -0.151932057237E+02    0.32611E-06   -0.29127E-06  3684   0.338E-02
   1 F= -.15193206E+02 E0= -.15193206E+02  d E =-.619432E-18

the core state eigenenergies are
   1-  1s   -514.3575
   2-  1s   -514.3575
   3-  1s   -514.3575
   4-  1s   -514.3575
   5-  1s   -515.4029
   6-  1s   -515.4029
   7-  1s   -515.4029
   8-  1s   -515.4029
   9-  1s  -1043.5507  2s    -52.7996
  10-  1s  -1044.3198  2s    -53.5062
  11-  1s  -1043.8405  2s    -53.0821
  12-  1s  -1043.8405  2s    -53.0821
  13-  1s  -1043.5507  2s    -52.7996
  14-  1s  -1044.3198  2s    -53.5062
  15-  1s -30434.5202  2s  -4659.6077  2p  -4191.0565  3s   -920.8996  3p   -766.7106
       3d   -531.8895  4s   -151.4656  4p   -103.6004
  16-  1s -30434.5202  2s  -4659.6077  2p  -4191.0565  3s   -920.8996  3p   -766.7106
       3d   -531.8895  4s   -151.4656  4p   -103.6004
```

A level's depth is the highest filled level less its own energy:

| Site | Shell | Depth in r²SCAN (eV) | Depth in LAK (eV) |
| --- | --- | --- | --- |
| O1 | 1s | 516.000 | 516.658 |
| O2 | 1s | 517.029 | 517.703 |
| Na1 | 1s | 1044.088 | 1045.851 |
| Na2 | 1s | 1044.935 | 1046.620 |
| Na3 | 1s | 1044.394 | 1046.141 |
| Sb1 | 3d | 528.563 | 534.190 |

Its holes are made in a supercell of 48 atoms, in which a hole's images lie at least 8.5 Å away. The electron leaves the cell, whose charge a uniform background cancels.

The charge's images are screened by the electrons' permittivity, which r²SCAN gives, for independent particles and at zero frequency, as:

```
  frequency dependent      REAL DIELECTRIC FUNCTION (independent particle, no local field effects) density-density
     E(ev)        X           Y           Z          XY          YZ          ZX
  --------------------------------------------------------------------------------------------------------------
    0.000000    2.979098    3.121546    3.196635    0.000000    0.000000   -0.006255
```

With it, Ewald's sum for a point charge in this supercell gives 0.802 eV, which the images have taken off the hole's energy and is added back.

A hole in O1's 1s shell, on a 3×2×2 mesh. The settings with the hole are below, and then the last cycles without it and with it.

```
ENCUT = 450
LREAL = Auto
NBANDS = 104
ISMEAR = 0
SIGMA = 0.03
METAGGA = R2SCAN
ICORELEVEL = 2
CLNT = 1
CLN = 1
CLL = 0
CLZ = 1
NELECT = 192.0

       N       E                     dE             d eps       ncg     rms          rms(c)
DAV:   8    -0.453300789111E+03    0.67526E-04   -0.32132E-04  1712   0.104E-01    0.265E-02
DAV:   9    -0.453300802725E+03   -0.13613E-04   -0.22502E-04  1480   0.587E-02
   1 F= -.45330080E+03 E0= -.45330080E+03  d E =-.276803E-17
the core state eigenenergies are
   1-  1s   -513.4843

       N       E                     dE             d eps       ncg     rms          rms(c)
DAV:  13    -0.585153959934E+03    0.12929E-03   -0.78666E-04  1536   0.148E-01    0.800E-02
DAV:  14    -0.585153989451E+03   -0.29517E-04   -0.20117E-04  1544   0.797E-02
   1 F= -.58515399E+03 E0= -.58515399E+03  d E =-.157090E-18
```

VASP's list of core levels for the supercell without the hole has it at -513.4843 eV. So the hole adds (-585.154) − (-453.301) + (-513.484) + 0.802 = -644.536 eV to the level's depth.

A hole in O2's 1s shell, on a 3×2×2 mesh. The settings with the hole are below, and then the last cycles without it and with it.

```
ENCUT = 450
LREAL = Auto
NBANDS = 104
ISMEAR = 0
SIGMA = 0.03
METAGGA = R2SCAN
ICORELEVEL = 2
CLNT = 1
CLN = 1
CLL = 0
CLZ = 1
NELECT = 192.0

       N       E                     dE             d eps       ncg     rms          rms(c)
DAV:   8    -0.453300830499E+03    0.56769E-04   -0.26885E-04  1544   0.804E-02    0.381E-02
DAV:   9    -0.453300830803E+03   -0.30436E-06   -0.29156E-04  1640   0.678E-02
   1 F= -.45330083E+03 E0= -.45330083E+03  d E =-.304029E-17
the core state eigenenergies are
   1-  1s   -514.5294

       N       E                     dE             d eps       ncg     rms          rms(c)
DAV:  13    -0.584364805779E+03    0.16518E-03   -0.78398E-04  1816   0.181E-01    0.488E-02
DAV:  14    -0.584364816475E+03   -0.10696E-04   -0.28884E-04  1520   0.641E-02
   1 F= -.58436482E+03 E0= -.58436482E+03  d E =-.405589E-20
```

VASP's list of core levels for the supercell without the hole has it at -514.5294 eV. So the hole adds (-584.365) − (-453.301) + (-514.529) + 0.802 = -644.792 eV to the level's depth.

A hole in Na1's 1s shell, on a 3×2×2 mesh. The settings with the hole are below, and then the last cycles without it and with it.

```
ENCUT = 450
LREAL = Auto
NBANDS = 107
ISMEAR = 0
SIGMA = 0.03
NELECT = 198.0
METAGGA = R2SCAN
ICORELEVEL = 2
CLNT = 2
CLN = 1
CLL = 0
CLZ = 1

       N       E                     dE             d eps       ncg     rms          rms(c)
DAV:   8    -0.453193551251E+03    0.68991E-04   -0.32811E-04  1672   0.937E-02    0.239E-02
DAV:   9    -0.453193558622E+03   -0.73716E-05   -0.18784E-04  1376   0.476E-02
   1 F= -.45319356E+03 E0= -.45319356E+03  d E =-.148161E-24
the core state eigenenergies are
  25-  1s  -1041.4641  2s    -50.7589

       N       E                     dE             d eps       ncg     rms          rms(c)
DAV:  14    -0.640760936330E+03   -0.65833E-04   -0.35827E-04  1800   0.587E-02    0.464E-02
DAV:  15    -0.640760940538E+03   -0.42081E-05   -0.88286E-05  1032   0.473E-02
   1 F= -.64076094E+03 E0= -.64076094E+03  d E =-.197718E-11
```

VASP's list of core levels for the supercell without the hole has it at -1041.4641 eV. So the hole adds (-640.761) − (-453.194) + (-1041.464) + 0.802 = -1228.230 eV to the level's depth.

A hole in Na2's 1s shell, on a 3×2×2 mesh. The settings with the hole are below, and then the last cycles without it and with it.

```
ENCUT = 450
LREAL = Auto
NBANDS = 107
ISMEAR = 0
SIGMA = 0.03
NELECT = 198.0
METAGGA = R2SCAN
ICORELEVEL = 2
CLNT = 2
CLN = 1
CLL = 0
CLZ = 1

       N       E                     dE             d eps       ncg     rms          rms(c)
DAV:   8    -0.453234415611E+03    0.82397E-04   -0.34579E-04  1688   0.959E-02    0.232E-02
DAV:   9    -0.453234420763E+03   -0.51514E-05   -0.17924E-04  1360   0.463E-02
   1 F= -.45323442E+03 E0= -.45323442E+03  d E =-.176260E-23
the core state eigenenergies are
  25-  1s  -1042.3025  2s    -51.5203

       N       E                     dE             d eps       ncg     rms          rms(c)
DAV:  14    -0.639863642620E+03    0.53410E-03   -0.53017E-04  1832   0.898E-02    0.314E-02
DAV:  15    -0.639863640051E+03    0.25684E-05   -0.13552E-04  1380   0.505E-02
   1 F= -.63986364E+03 E0= -.63986364E+03  d E =-.262234E-17
```

VASP's list of core levels for the supercell without the hole has it at -1042.3025 eV. So the hole adds (-639.864) − (-453.234) + (-1042.303) + 0.802 = -1228.130 eV to the level's depth.

A hole in Na3's 1s shell, on a 3×2×2 mesh. The settings with the hole are below, and then the last cycles without it and with it.

```
ENCUT = 450
LREAL = Auto
NBANDS = 107
ISMEAR = 0
SIGMA = 0.03
NELECT = 198.0
METAGGA = R2SCAN
ICORELEVEL = 2
CLNT = 2
CLN = 1
CLL = 0
CLZ = 1

       N       E                     dE             d eps       ncg     rms          rms(c)
DAV:   8    -0.453199080282E+03    0.67369E-04   -0.28589E-04  1632   0.880E-02    0.234E-02
DAV:   9    -0.453199084872E+03   -0.45906E-05   -0.17517E-04  1312   0.466E-02
   1 F= -.45319908E+03 E0= -.45319908E+03  d E =-.114914E-23
the core state eigenenergies are
  25-  1s  -1041.7764  2s    -51.0606

       N       E                     dE             d eps       ncg     rms          rms(c)
DAV:  14    -0.640427642106E+03    0.21000E-03   -0.27485E-04  1808   0.747E-02    0.244E-02
DAV:  15    -0.640427613638E+03    0.28468E-04   -0.72363E-05  1032   0.343E-02
   1 F= -.64042761E+03 E0= -.64042761E+03  d E =-.524373E-38
```

VASP's list of core levels for the supercell without the hole has it at -1041.7764 eV. So the hole adds (-640.428) − (-453.199) + (-1041.776) + 0.802 = -1228.203 eV to the level's depth.

A hole in Sb1's 3d shell, on a 3×2×2 mesh. The settings with the hole are below, and then the last cycles without it and with it.

```
ENCUT = 450
LREAL = Auto
NBANDS = 109
ISMEAR = 0
SIGMA = 0.03
NELECT = 202.0
METAGGA = R2SCAN
ICORELEVEL = 2
CLNT = 3
CLN = 3
CLL = 2
CLZ = 1

       N       E                     dE             d eps       ncg     rms          rms(c)
DAV:   8    -0.453203895469E+03    0.64774E-04   -0.22418E-04  1752   0.916E-02    0.227E-02
DAV:   9    -0.453203907951E+03   -0.12483E-04   -0.16991E-04  1480   0.849E-02
   1 F= -.45320391E+03 E0= -.45320391E+03  d E =-.239029E-15
the core state eigenenergies are
  43-  1s -30411.4231  2s  -4646.7298  2p  -4177.0507  3s   -915.7251  3p   -761.4136
       3d   -526.0497  4s   -148.9140  4p   -101.1669

       N       E                     dE             d eps       ncg     rms          rms(c)
DAV:  12    -0.734132814753E+03    0.57542E-04   -0.59085E-04  2744   0.158E-01    0.935E-02
DAV:  13    -0.734132805209E+03    0.95443E-05   -0.37788E-04  2240   0.105E-01
   1 F= -.73413281E+03 E0= -.73413281E+03  d E =-.164101E-33
```

VASP's list of core levels for the supercell without the hole has it at -526.0497 eV. So the hole adds (-734.133) − (-453.204) + (-526.050) + 0.802 = -806.177 eV to the level's depth.

| Site | Depth (eV) | Hole taken from | What it adds (eV) | Sum (eV) |
| --- | --- | --- | --- | --- |
| O1 | 516.000 | O1 | -644.536 | -128.536 |
| O2 | 517.029 | O2 | -644.792 | -127.763 |
| Na1 | 1044.088 | Na1 | -1228.230 | -184.142 |
| Na2 | 1044.935 | Na2 | -1228.130 | -183.196 |
| Na3 | 1044.394 | Na3 | -1228.203 | -183.810 |
| Sb1 | 528.563 | Sb1 | -806.177 | -277.614 |

### Shifts

The mean of O's sums in Cs3SbO4, weighted by atoms, is -128.618 eV. So O1's line lies at -128.625 − (-128.618) = -0.01 eV from it. The column without the hole is the same difference of the depths alone, and the error bar is how much that changes in LAK.

| Element | Reference | Mean of its sums (eV) |
| --- | --- | --- |
| O | Cs3SbO4 | -128.618 |
| Na | Na3SbO4 | -183.716 |
| Sb | Cs3SbO4 | -278.215 |
| Cs | Cs3SbO4 | -11.622 |

| Line | Phase | Site | Atoms | Reference | Shift (eV) | That shell's level, without the hole (eV) | Own hole |
| --- | --- | --- | --- | --- | --- | --- | --- |
| O 1s | F1-1 | O1 | 2 | Cs3SbO4 | -0.01 ± <0.01 | -0.03 | yes |
| O 1s | F1-1 | O2 | 2 | Cs3SbO4 | -0.01 ± <0.01 | -0.04 | no |
| O 1s | F1-1 | O3 | 2 | Cs3SbO4 | +0.14 ± <0.01 | +0.07 | no |
| O 1s | F1-1 | O4 | 2 | Cs3SbO4 | +0.14 ± <0.01 | +0.09 | yes |
| O 1s | F1-1 | O5 | 2 | Cs3SbO4 | +0.14 ± <0.01 | +0.07 | yes |
| O 1s | F1-1 | O6 | 2 | Cs3SbO4 | +0.14 ± <0.01 | +0.09 | no |
| O 1s | F1-1 | O7 | 2 | Cs3SbO4 | -0.01 ± <0.01 | -0.04 | no |
| O 1s | F1-1 | O8 | 2 | Cs3SbO4 | -0.01 ± <0.01 | -0.04 | yes |
| O 1s | Cs3SbO4 | O1 | 4 | Cs3SbO4 | +0.01 ± 0.02 | -0.02 | yes |
| O 1s | Cs3SbO4 | O2 | 4 | Cs3SbO4 | +0.01 ± <0.01 | +0.01 | yes |
| O 1s | Cs3SbO4 | O3 | 8 | Cs3SbO4 | -0.01 ± 0.01 | +0.00 | yes |
| O 1s | Na3SbO4 | O1 | 4 | Cs3SbO4 | +0.08 ± <0.01 | -0.35 | yes |
| O 1s | Na3SbO4 | O2 | 4 | Cs3SbO4 | +0.85 ± 0.01 | +0.67 | yes |
| Na 1s | F1-1 | Na1 | 2 | Na3SbO4 | +0.29 ± 0.08 | +0.25 | yes |
| Na 1s | Na3SbO4 | Na1 | 2 | Na3SbO4 | -0.43 ± 0.03 | -0.38 | yes |
| Na 1s | Na3SbO4 | Na2 | 2 | Na3SbO4 | +0.52 ± 0.05 | +0.46 | yes |
| Na 1s | Na3SbO4 | Na3 | 2 | Na3SbO4 | -0.09 ± 0.02 | -0.08 | yes |
| Sb 3d | F1-1 | Sb1 | 2 | Cs3SbO4 | +0.07 ± <0.01 | +0.04 | yes |
| Sb 3d | F1-1 | Sb2 | 2 | Cs3SbO4 | +0.07 ± <0.01 | +0.05 | no |
| Sb 3d | Na3SbO4 | Sb1 | 2 | Cs3SbO4 | +0.60 ± 0.07 | +0.72 | yes |
| Cs 3d | F1-1 | Cs1 | 2 | Cs3SbO4 | +0.10 ± 0.01 | +0.12 | no |
| Cs 3d | F1-1 | Cs2 | 2 | Cs3SbO4 | +0.09 ± 0.01 | +0.11 | yes |
| Cs 3d | F1-1 | Cs3 | 2 | Cs3SbO4 | +0.27 ± 0.03 | +0.21 | yes |
| Cs 3d | F1-1 | Cs4 | 2 | Cs3SbO4 | -0.38 ± 0.01 | -0.35 | yes |
| Cs 3d | F1-1 | Cs5 | 2 | Cs3SbO4 | -0.37 ± 0.01 | -0.34 | yes |
| Cs 3d | Cs3SbO4 | Cs1 | 8 | Cs3SbO4 | +0.03 ± 0.01 | +0.02 | yes |
| Cs 3d | Cs3SbO4 | Cs2 | 4 | Cs3SbO4 | -0.07 ± 0.01 | -0.03 | yes |

The spacing of two elements' lines needs no valence top, and no correction for images while both holes stay compact, so its change from a competing phase is the surer mark. Its error bar is how much the same change, taken from the depths alone, differs in LAK.

| Lines | Phase | Competing phase | Difference of the mean sums (eV) | The same in the competing phase (eV) | Change (eV) |
| --- | --- | --- | --- | --- | --- |
| Na 1s − O 1s | F1-1 | Na3SbO4 | -54.878 | -55.566 | +0.69 ± 0.07 |
| Sb 3d − O 1s | F1-1 | Cs3SbO4 | -149.596 | -149.598 | +0.00 ± <0.01 |
| Sb 3d − O 1s | F1-1 | Na3SbO4 | -149.596 | -149.465 | -0.13 ± 0.07 |
| Cs 3d − O 1s | F1-1 | Cs3SbO4 | 116.871 | 116.996 | -0.12 ± <0.01 |
| Sb 3d − Na 1s | F1-1 | Na3SbO4 | -94.719 | -93.898 | -0.82 ± <0.01 |
| Cs 3d − Sb 3d | F1-1 | Cs3SbO4 | 266.467 | 266.594 | -0.13 ± 0.01 |

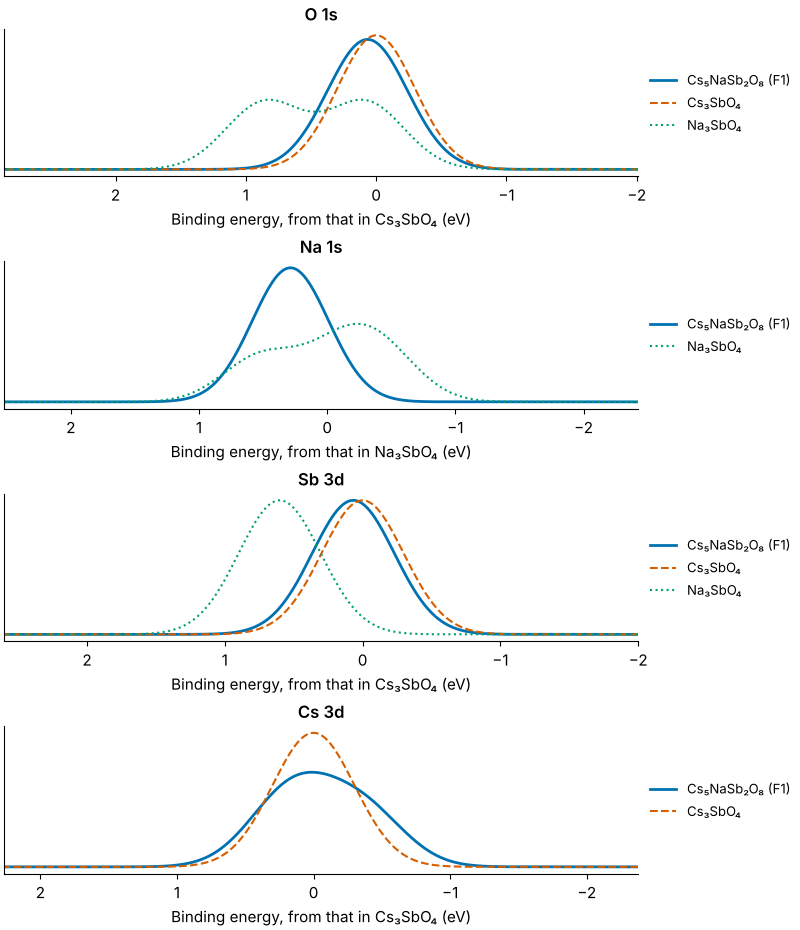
The core-level photoemission lines of Cs5NaSb2O8 (F1) and of its competing phases, with a core hole, in r²SCAN. Each crystal's energies are counted from its own valence top, or Fermi level if it has no gap, so unless both are metals, an offset between two crystals' lines includes the difference between those zeros. Each panel's zero is the mean line of the phase that its axis names. Lines are drawn 0.7 eV wide, without spin–orbit partners or satellites.


Each is the whole time from the start to the converged result. Like runs can differ several times over from one machine to another.

```
```

## Valence photoemission of Cs5NaSb2O8, polymorph F1

An X-ray ejects a valence electron from close to a nucleus, where its orbital is much as in the free atom. So the spectrum is the density of filled states, with each element's s, p, d and f parts weighted by that atomic shell's cross-section: I(E) = Σ (σ/s) × D(E), with s the share that is explained below. The weights fall at different rates as the photons harden, so two photon energies tell the orbitals apart.

The states are from r²SCAN, at a cutoff of 500 eV, on the structure that r²SCAN+rVV10 relaxed, and are repeated in LAK, a meta-GGA of another design, for an error bar. Their energies are Kohn–Sham levels, which put localised bands at too small a binding energy. Spin–orbit splitting, satellites, lifetimes and the angle of emission are left out. Spectra are broadened to 0.6 eV at half height.

A cross-section is for a whole electron, while D(E) counts only the part of each state that lies inside the atoms' spheres. So each cross-section is divided by the share of the free atom's orbital that lies inside the same sphere. That is rough where the share is small, as for a cation's empty outer shells.

Nothing bound by more than 34 eV is shown.

Ordering of polymorph F1: F1-1, P-1, 32 atoms, standing for orderings with 100% of the polymorph's weight at 300 K. Within 0.1 Å F1-1 has the symmetry P2/c, so small splittings between sites which that makes alike may be left over from the relaxation.

For reference, Cs3SbO4 and Na3SbO4 are relaxed in the same way and put through the same calculation. They made up the lowest mixture of competing phases at 0 K in the learned potential of the structure search. DFT may favour another mixture, so a sample that split could hold other phases, with other spectra.

The cross-sections are calculated for free atoms in their ground configurations, in the Hartree–Fock–Slater model, without relativity. For each electron of a shell l they are σ = (4π²αω/3)[l R(l − 1)² + (l + 1) R(l + 1)²]/(2l + 1), with R the radial dipole integral to the continuum. Each orbital is given the cross-section of the element's outermost shell of that kind. Where the filled s or p shell beneath is in the valence too, states within 6 eV of that deep band's peak are given the deep shell's cross-section instead. A d or f part with no such shell in the valence is mostly the neighbours' tails, and gets no weight.

| Shell | Level in the free atom (eV) | Barns per electron at 1.5 keV | Barns per electron at 6 keV | Radius set for the sphere (Å) | Share inside it |
| --- | --- | --- | --- | --- | --- |
| O 2s | -29.2 | 934 | 18.3 | 0.85 | 0.85 |
| O 2p | -14.2 | 63.5 | 0.31 | 0.85 | 0.778 |
| Na 3s | -5.1 | 85.5 | 2.13 | 1.45 | 0.228 |
| Na 3p | -3.0 | 5.25 | 0.0344 | 1.45 | 0.0663 |
| Na 2p | -36.3 | 423 | 2.74 | 1.45 | 0.999 |
| Sb 5s | -14.9 | 737 | 50.7 | 1.39 | 0.737 |
| Sb 5p | -7.3 | 516 | 23.3 | 1.39 | 0.503 |
| Sb 4d | -43.0 | 4230 | 58.2 | 1.39 | 0.998 |
| Cs 6s | -3.6 | 82.7 | 5.76 | 1.45 | 0.0378 |
| Cs 5s | -28.9 | 1290 | 89.7 | 1.45 | 0.938 |
| Cs 6p | -2.4 | 39.5 | 1.93 | 1.45 | 0.0165 |
| Cs 5p | -17.1 | 1140 | 55.5 | 1.45 | 0.856 |
| Cs 5d | -2.4 | 231 | 3.8 | 1.45 | 0.261 |

### Cs5NaSb2O8, polymorph F1, ordering F1-1

In r²SCAN, on a 3×3×3 mesh, the highest filled level is at 1.4694 eV. The settings and the last cycles are below, and then, as a sample of VASP's projections, those of the highest filled band at the first k-point. The atoms are 16 O, 2 Na, 4 Sb, 10 Cs, in that order.

```
ENCUT = 500
ISMEAR = 0
SIGMA = 0.03
METAGGA = R2SCAN
LORBIT = 1
RWIGS = 0.85 1.45 1.39 1.45

       N       E                     dE             d eps       ncg     rms          rms(c)
DAV:   6    -0.528279816477E+03   -0.20100E-04   -0.13448E-03  7300   0.202E-01    0.106E-01
DAV:   7    -0.528279795239E+03    0.21238E-04   -0.13225E-04  4360   0.171E-01
   1 F= -.52827980E+03 E0= -.52827980E+03  d E =-.137339E-20

band   130 # energy    1.46938486 # occ.  2.00000000
ion      s     py     pz     px    dxy    dyz    dz2    dxz  x2-y2  fy3x2   fxyz   fyz2    fz3   fxz2   fzx2    fx3    tot
    1  0.000  0.000  0.000  0.074  0.000  0.000  0.000  0.000  0.000  0.000  0.000  0.000  0.000  0.000  0.000  0.000  0.074
    2  0.000  0.000  0.000  0.074  0.000  0.000  0.000  0.000  0.000  0.000  0.000  0.000  0.000  0.000  0.000  0.000  0.074
    3  0.000  0.000  0.000  0.075  0.000  0.000  0.000  0.000  0.000  0.000  0.000  0.000  0.000  0.000  0.000  0.000  0.075
    4  0.000  0.000  0.000  0.075  0.000  0.000  0.000  0.000  0.000  0.000  0.000  0.000  0.000  0.000  0.000  0.000  0.075
    5  0.000  0.002  0.000  0.002  0.000  0.000  0.000  0.000  0.000  0.000  0.000  0.000  0.000  0.000  0.000  0.000  0.004
    6  0.000  0.002  0.000  0.003  0.000  0.000  0.000  0.000  0.000  0.000  0.000  0.000  0.000  0.000  0.000  0.000  0.005
    7  0.000  0.002  0.000  0.002  0.000  0.000  0.000  0.000  0.000  0.000  0.000  0.000  0.000  0.000  0.000  0.000  0.004
    8  0.000  0.002  0.000  0.003  0.000  0.000  0.000  0.000  0.000  0.000  0.000  0.000  0.000  0.000  0.000  0.000  0.005
    9  0.000  0.002  0.000  0.002  0.000  0.000  0.000  0.000  0.000  0.000  0.000  0.000  0.000  0.000  0.000  0.000  0.004
   10  0.000  0.002  0.000  0.003  0.000  0.000  0.000  0.000  0.000  0.000  0.000  0.000  0.000  0.000  0.000  0.000  0.005
   11  0.000  0.002  0.000  0.002  0.000  0.000  0.000  0.000  0.000  0.000  0.000  0.000  0.000  0.000  0.000  0.000  0.004
   12  0.000  0.002  0.000  0.003  0.000  0.000  0.000  0.000  0.000  0.000  0.000  0.000  0.000  0.000  0.000  0.000  0.005
   13  0.000  0.077  0.000  0.000  0.000  0.000  0.000  0.000  0.000  0.000  0.000  0.000  0.000  0.000  0.000  0.000  0.077
   14  0.000  0.077  0.000  0.000  0.000  0.000  0.000  0.000  0.000  0.000  0.000  0.000  0.000  0.000  0.000  0.000  0.077
   15  0.000  0.078  0.000  0.000  0.000  0.000  0.000  0.000  0.000  0.000  0.000  0.000  0.000  0.000  0.000  0.000  0.078
   16  0.000  0.078  0.000  0.000  0.000  0.000  0.000  0.000  0.000  0.000  0.000  0.000  0.000  0.000  0.000  0.000  0.078
   17  0.000  0.000  0.000  0.000  0.000  0.000  0.000  0.000  0.000  0.000  0.000  0.000  0.000  0.000  0.000  0.000  0.000
   18  0.000  0.000  0.000  0.000  0.000  0.000  0.000  0.000  0.000  0.000  0.000  0.000  0.000  0.000  0.000  0.000  0.000
   19  0.000  0.000  0.000  0.000  0.000  0.000  0.000  0.000  0.001  0.002  0.000  0.000  0.000  0.000  0.000  0.002  0.006
   20  0.000  0.000  0.000  0.000  0.000  0.000  0.000  0.000  0.001  0.002  0.000  0.000  0.000  0.000  0.000  0.002  0.006
   21  0.000  0.000  0.000  0.000  0.000  0.000  0.000  0.000  0.001  0.002  0.000  0.000  0.000  0.000  0.000  0.002  0.006
   22  0.000  0.000  0.000  0.000  0.000  0.000  0.000  0.000  0.001  0.002  0.000  0.000  0.000  0.000  0.000  0.002  0.006
   23  0.000  0.000  0.000  0.000  0.000  0.000  0.000  0.000  0.000  0.000  0.000  0.000  0.000  0.000  0.000  0.000  0.000
   24  0.000  0.000  0.000  0.000  0.000  0.000  0.000  0.000  0.000  0.000  0.000  0.000  0.000  0.000  0.000  0.000  0.000
   25  0.000  0.000  0.000  0.000  0.000  0.000  0.000  0.000  0.000  0.000  0.000  0.000  0.000  0.000  0.000  0.000  0.000
   26  0.000  0.000  0.000  0.000  0.000  0.000  0.000  0.000  0.000  0.000  0.000  0.000  0.000  0.000  0.000  0.000  0.000
   27  0.000  0.000  0.000  0.000  0.000  0.000  0.000  0.000  0.000  0.000  0.000  0.000  0.000  0.000  0.000  0.000  0.000
   28  0.000  0.000  0.009  0.000  0.000  0.000  0.000  0.000  0.000  0.000  0.000  0.000  0.000  0.000  0.000  0.000  0.009
   29  0.000  0.000  0.009  0.000  0.000  0.000  0.000  0.000  0.000  0.000  0.000  0.000  0.000  0.000  0.000  0.000  0.009
   30  0.000  0.000  0.009  0.000  0.000  0.000  0.000  0.000  0.000  0.000  0.000  0.000  0.000  0.000  0.000  0.000  0.009
   31  0.000  0.000  0.000  0.000  0.000  0.000  0.000  0.000  0.000  0.000  0.000  0.000  0.000  0.000  0.000  0.000  0.000
   32  0.000  0.000  0.009  0.000  0.000  0.000  0.000  0.000  0.000  0.000  0.000  0.000  0.000  0.000  0.000  0.000  0.009
tot    0.000  0.327  0.036  0.316  0.000  0.000  0.000  0.000  0.004  0.010  0.000  0.000  0.000  0.000  0.001  0.009  0.705
```

In LAK, on a 3×3×3 mesh, the highest filled level is at 1.5743 eV. The settings and the last cycles are below, and then, as a sample of VASP's projections, those of the highest filled band at the first k-point. The atoms are 16 O, 2 Na, 4 Sb, 10 Cs, in that order.

```
ENCUT = 500
ISMEAR = 0
SIGMA = 0.03
METAGGA = LAK
LORBIT = 1
RWIGS = 0.85 1.45 1.39 1.45

       N       E                     dE             d eps       ncg     rms          rms(c)
DAV:  10     0.331304518898E+03    0.99087E-04   -0.30191E-05  3680   0.867E-02    0.280E-02
DAV:  11     0.331304539226E+03    0.20329E-04   -0.27008E-05  3550   0.102E-01
   1 F= 0.33130454E+03 E0= 0.33130454E+03  d E =-.274633E-13

band   130 # energy    1.57434849 # occ.  2.00000000
ion      s     py     pz     px    dxy    dyz    dz2    dxz  x2-y2  fy3x2   fxyz   fyz2    fz3   fxz2   fzx2    fx3    tot
    1  0.000  0.000  0.000  0.074  0.000  0.000  0.000  0.000  0.000  0.000  0.000  0.000  0.000  0.000  0.000  0.000  0.074
    2  0.000  0.000  0.000  0.074  0.000  0.000  0.000  0.000  0.000  0.000  0.000  0.000  0.000  0.000  0.000  0.000  0.074
    3  0.000  0.000  0.000  0.074  0.000  0.000  0.000  0.000  0.000  0.000  0.000  0.000  0.000  0.000  0.000  0.000  0.075
    4  0.000  0.000  0.000  0.074  0.000  0.000  0.000  0.000  0.000  0.000  0.000  0.000  0.000  0.000  0.000  0.000  0.075
    5  0.000  0.002  0.000  0.002  0.000  0.000  0.000  0.000  0.000  0.000  0.000  0.000  0.000  0.000  0.000  0.000  0.004
    6  0.000  0.002  0.000  0.003  0.000  0.000  0.000  0.000  0.000  0.000  0.000  0.000  0.000  0.000  0.000  0.000  0.005
    7  0.000  0.002  0.000  0.002  0.000  0.000  0.000  0.000  0.000  0.000  0.000  0.000  0.000  0.000  0.000  0.000  0.003
    8  0.000  0.002  0.000  0.003  0.000  0.000  0.000  0.000  0.000  0.000  0.000  0.000  0.000  0.000  0.000  0.000  0.005
    9  0.000  0.002  0.000  0.002  0.000  0.000  0.000  0.000  0.000  0.000  0.000  0.000  0.000  0.000  0.000  0.000  0.004
   10  0.000  0.002  0.000  0.003  0.000  0.000  0.000  0.000  0.000  0.000  0.000  0.000  0.000  0.000  0.000  0.000  0.005
   11  0.000  0.002  0.000  0.002  0.000  0.000  0.000  0.000  0.000  0.000  0.000  0.000  0.000  0.000  0.000  0.000  0.003
   12  0.000  0.002  0.000  0.003  0.000  0.000  0.000  0.000  0.000  0.000  0.000  0.000  0.000  0.000  0.000  0.000  0.005
   13  0.000  0.077  0.000  0.000  0.000  0.000  0.000  0.000  0.000  0.000  0.000  0.000  0.000  0.000  0.000  0.000  0.077
   14  0.000  0.077  0.000  0.000  0.000  0.000  0.000  0.000  0.000  0.000  0.000  0.000  0.000  0.000  0.000  0.000  0.077
   15  0.000  0.078  0.000  0.000  0.000  0.000  0.000  0.000  0.000  0.000  0.000  0.000  0.000  0.000  0.000  0.000  0.078
   16  0.000  0.078  0.000  0.000  0.000  0.000  0.000  0.000  0.000  0.000  0.000  0.000  0.000  0.000  0.000  0.000  0.078
   17  0.000  0.000  0.000  0.000  0.000  0.000  0.000  0.000  0.000  0.000  0.000  0.000  0.000  0.000  0.000  0.000  0.000
   18  0.000  0.000  0.000  0.000  0.000  0.000  0.000  0.000  0.000  0.000  0.000  0.000  0.000  0.000  0.000  0.000  0.000
   19  0.000  0.000  0.000  0.000  0.000  0.000  0.000  0.000  0.001  0.002  0.000  0.000  0.000  0.000  0.000  0.002  0.006
   20  0.000  0.000  0.000  0.000  0.000  0.000  0.000  0.000  0.001  0.002  0.000  0.000  0.000  0.000  0.000  0.002  0.006
   21  0.000  0.000  0.000  0.000  0.000  0.000  0.000  0.000  0.001  0.002  0.000  0.000  0.000  0.000  0.000  0.002  0.006
   22  0.000  0.000  0.000  0.000  0.000  0.000  0.000  0.000  0.001  0.002  0.000  0.000  0.000  0.000  0.000  0.002  0.006
   23  0.000  0.000  0.000  0.000  0.000  0.000  0.000  0.000  0.000  0.000  0.000  0.000  0.000  0.000  0.000  0.000  0.000
   24  0.000  0.000  0.000  0.000  0.000  0.000  0.000  0.000  0.000  0.000  0.000  0.000  0.000  0.000  0.000  0.000  0.000
   25  0.000  0.000  0.000  0.000  0.000  0.000  0.000  0.000  0.000  0.000  0.000  0.000  0.000  0.000  0.000  0.000  0.000
   26  0.000  0.000  0.000  0.000  0.000  0.000  0.000  0.000  0.000  0.000  0.000  0.000  0.000  0.000  0.000  0.000  0.000
   27  0.000  0.000  0.000  0.000  0.000  0.000  0.000  0.000  0.000  0.000  0.000  0.000  0.000  0.000  0.000  0.000  0.000
   28  0.000  0.000  0.009  0.000  0.000  0.000  0.000  0.000  0.000  0.000  0.000  0.000  0.000  0.000  0.000  0.000  0.009
   29  0.000  0.000  0.009  0.000  0.000  0.000  0.000  0.000  0.000  0.000  0.000  0.000  0.000  0.000  0.000  0.000  0.009
   30  0.000  0.000  0.009  0.000  0.000  0.000  0.000  0.000  0.000  0.000  0.000  0.000  0.000  0.000  0.000  0.000  0.009
   31  0.000  0.000  0.000  0.000  0.000  0.000  0.000  0.000  0.000  0.000  0.000  0.000  0.000  0.000  0.000  0.000  0.000
   32  0.000  0.000  0.009  0.000  0.000  0.000  0.000  0.000  0.000  0.000  0.000  0.000  0.000  0.000  0.000  0.000  0.009
tot    0.000  0.327  0.036  0.315  0.000  0.000  0.000  0.000  0.004  0.010  0.000  0.000  0.000  0.000  0.001  0.009  0.703
```

The filled states of r²SCAN, per eV and atom, summed from VASP's projections with a Gaussian of standard deviation 0.15 eV, and the two spectra in barns per eV and atom, are below. Rows with next to no filled states are left out.

| Binding energy (eV) | O s | O p | Na s | Na p | Na d | Sb s | Sb p | Sb d | Sb f | Cs s | Cs p | Cs d | At 1.5 keV | At 6 keV |
| --- | --- | --- | --- | --- | --- | --- | --- | --- | --- | --- | --- | --- | --- | --- |
| -0.4 | 0.000 | 0.001 | 0.000 | 0.000 | 0.000 | 0.000 | 0.000 | 0.000 | 0.000 | 0.000 | 0.000 | 0.000 | 8.61 | 0.206 |
| -0.2 | 0.000 | 0.049 | 0.000 | 0.000 | 0.000 | 0.000 | 0.000 | 0.000 | 0.001 | 0.000 | 0.002 | 0.000 | 41.8 | 0.975 |
| 0.0 | 0.000 | 0.414 | 0.000 | 0.001 | 0.001 | 0.000 | 0.000 | 0.003 | 0.012 | 0.000 | 0.013 | 0.001 | 129 | 2.86 |
| 0.2 | 0.000 | 1.169 | 0.001 | 0.003 | 0.003 | 0.000 | 0.001 | 0.019 | 0.032 | 0.001 | 0.038 | 0.005 | 260 | 5.39 |
| 0.4 | 0.001 | 1.504 | 0.002 | 0.003 | 0.004 | 0.000 | 0.003 | 0.049 | 0.034 | 0.001 | 0.051 | 0.010 | 369 | 7.03 |
| 0.6 | 0.001 | 1.200 | 0.002 | 0.004 | 0.003 | 0.000 | 0.004 | 0.061 | 0.020 | 0.003 | 0.043 | 0.009 | 401 | 7.23 |
| 0.8 | 0.001 | 1.018 | 0.004 | 0.008 | 0.004 | 0.000 | 0.004 | 0.061 | 0.010 | 0.005 | 0.033 | 0.008 | 351 | 6.21 |
| 1.0 | 0.000 | 0.593 | 0.005 | 0.005 | 0.003 | 0.000 | 0.002 | 0.035 | 0.004 | 0.004 | 0.017 | 0.004 | 232 | 4.11 |
| 1.2 | 0.000 | 0.131 | 0.002 | 0.001 | 0.001 | 0.000 | 0.000 | 0.008 | 0.001 | 0.001 | 0.003 | 0.001 | 105 | 1.86 |
| 1.4 | 0.000 | 0.009 | 0.000 | 0.000 | 0.000 | 0.000 | 0.000 | 0.001 | 0.000 | 0.000 | 0.000 | 0.000 | 30.3 | 0.539 |
| 2.0 | 0.000 | 0.000 | 0.000 | 0.000 | 0.000 | 0.000 | 0.000 | 0.000 | 0.000 | 0.000 | 0.000 | 0.000 | 13.9 | 0.526 |
| 2.2 | 0.001 | 0.018 | 0.000 | 0.000 | 0.000 | 0.000 | 0.007 | 0.000 | 0.000 | 0.000 | 0.002 | 0.000 | 65 | 2.45 |
| 2.4 | 0.010 | 0.204 | 0.000 | 0.001 | 0.001 | 0.000 | 0.078 | 0.001 | 0.000 | 0.001 | 0.020 | 0.001 | 178 | 6.7 |
| 2.6 | 0.029 | 0.595 | 0.001 | 0.004 | 0.003 | 0.000 | 0.226 | 0.003 | 0.001 | 0.002 | 0.049 | 0.003 | 293 | 11 |
| 2.8 | 0.028 | 0.599 | 0.003 | 0.007 | 0.003 | 0.000 | 0.226 | 0.003 | 0.001 | 0.002 | 0.037 | 0.004 | 297 | 11.1 |
| 3.0 | 0.011 | 0.270 | 0.005 | 0.003 | 0.002 | 0.000 | 0.101 | 0.002 | 0.000 | 0.001 | 0.013 | 0.002 | 192 | 7.12 |
| 3.2 | 0.002 | 0.062 | 0.003 | 0.000 | 0.000 | 0.000 | 0.023 | 0.000 | 0.000 | 0.000 | 0.003 | 0.000 | 81.7 | 3 |
| 3.4 | 0.000 | 0.005 | 0.000 | 0.000 | 0.000 | 0.000 | 0.002 | 0.000 | 0.000 | 0.000 | 0.000 | 0.000 | 22.8 | 0.836 |
| 5.4 | 0.001 | 0.002 | 0.000 | 0.000 | 0.000 | 0.003 | 0.000 | 0.000 | 0.000 | 0.000 | 0.003 | 0.000 | 72.8 | 3.64 |
| 5.6 | 0.016 | 0.027 | 0.000 | 0.000 | 0.000 | 0.041 | 0.000 | 0.000 | 0.000 | 0.000 | 0.053 | 0.000 | 252 | 12.5 |
| 5.8 | 0.055 | 0.093 | 0.001 | 0.002 | 0.001 | 0.137 | 0.001 | 0.000 | 0.000 | 0.000 | 0.249 | 0.000 | 579 | 28.6 |
| 6.0 | 0.046 | 0.081 | 0.001 | 0.001 | 0.001 | 0.112 | 0.001 | 0.000 | 0.000 | 0.000 | 0.640 | 0.000 | 957 | 47 |
| 6.2 | 0.018 | 0.040 | 0.001 | 0.001 | 0.000 | 0.040 | 0.001 | 0.000 | 0.000 | 0.000 | 1.006 | 0.000 | 1210 | 58.9 |
| 6.4 | 0.009 | 0.026 | 0.000 | 0.000 | 0.000 | 0.018 | 0.001 | 0.001 | 0.000 | 0.001 | 0.950 | 0.000 | 1230 | 59.9 |
| 6.6 | 0.005 | 0.016 | 0.000 | 0.000 | 0.000 | 0.007 | 0.002 | 0.001 | 0.000 | 0.000 | 0.751 | 0.000 | 1170 | 57.1 |
| 6.8 | 0.007 | 0.023 | 0.000 | 0.001 | 0.000 | 0.013 | 0.003 | 0.001 | 0.000 | 0.000 | 0.865 | 0.000 | 1210 | 58.9 |
| 7.0 | 0.011 | 0.042 | 0.001 | 0.001 | 0.000 | 0.031 | 0.004 | 0.001 | 0.000 | 0.000 | 1.032 | 0.000 | 1240 | 60.6 |
| 7.2 | 0.012 | 0.049 | 0.001 | 0.001 | 0.000 | 0.041 | 0.004 | 0.001 | 0.000 | 0.000 | 0.896 | 0.000 | 1050 | 51.1 |
| 7.4 | 0.006 | 0.025 | 0.000 | 0.000 | 0.000 | 0.022 | 0.002 | 0.000 | 0.000 | 0.000 | 0.392 | 0.000 | 631 | 30.8 |
| 7.6 | 0.001 | 0.004 | 0.000 | 0.000 | 0.000 | 0.004 | 0.000 | 0.000 | 0.000 | 0.000 | 0.059 | 0.000 | 250 | 12.2 |
| 7.8 | 0.000 | 0.000 | 0.000 | 0.000 | 0.000 | 0.000 | 0.000 | 0.000 | 0.000 | 0.000 | 0.002 | 0.000 | 61.4 | 3 |
| 16.0 | 0.006 | 0.000 | 0.000 | 0.000 | 0.000 | 0.000 | 0.000 | 0.000 | 0.000 | 0.000 | 0.000 | 0.000 | 161 | 3.29 |
| 16.2 | 0.188 | 0.002 | 0.000 | 0.001 | 0.000 | 0.000 | 0.013 | 0.009 | 0.001 | 0.001 | 0.000 | 0.000 | 550 | 11.2 |
| 16.4 | 1.054 | 0.010 | 0.001 | 0.004 | 0.001 | 0.000 | 0.075 | 0.050 | 0.007 | 0.005 | 0.001 | 0.000 | 1030 | 20.9 |
| 16.6 | 1.138 | 0.011 | 0.001 | 0.005 | 0.001 | 0.000 | 0.081 | 0.053 | 0.008 | 0.005 | 0.001 | 0.000 | 1060 | 21.5 |
| 16.8 | 0.241 | 0.002 | 0.000 | 0.001 | 0.000 | 0.000 | 0.017 | 0.011 | 0.002 | 0.001 | 0.000 | 0.000 | 600 | 12.2 |
| 17.0 | 0.010 | 0.000 | 0.000 | 0.000 | 0.000 | 0.000 | 0.001 | 0.000 | 0.000 | 0.000 | 0.000 | 0.000 | 187 | 3.8 |
| 17.4 | 0.001 | 0.000 | 0.000 | 0.000 | 0.000 | 0.000 | 0.000 | 0.000 | 0.000 | 0.000 | 0.000 | 0.000 | 45 | 1.3 |
| 17.6 | 0.044 | 0.001 | 0.000 | 0.000 | 0.000 | 0.011 | 0.000 | 0.000 | 0.001 | 0.001 | 0.000 | 0.000 | 150 | 4.43 |
| 17.8 | 0.292 | 0.010 | 0.000 | 0.001 | 0.000 | 0.073 | 0.000 | 0.000 | 0.008 | 0.006 | 0.000 | 0.000 | 292 | 8.6 |
| 18.0 | 0.342 | 0.011 | 0.000 | 0.002 | 0.000 | 0.086 | 0.000 | 0.000 | 0.010 | 0.006 | 0.000 | 0.000 | 309 | 9.08 |
| 18.2 | 0.071 | 0.002 | 0.000 | 0.000 | 0.000 | 0.018 | 0.000 | 0.000 | 0.002 | 0.001 | 0.000 | 0.000 | 177 | 5.2 |
| 18.4 | 0.003 | 0.000 | 0.000 | 0.000 | 0.000 | 0.001 | 0.000 | 0.000 | 0.000 | 0.000 | 0.000 | 0.000 | 55.2 | 1.62 |
| 19.4 | 0.000 | 0.000 | 0.000 | 0.000 | 0.000 | 0.000 | 0.000 | 0.000 | 0.000 | 0.008 | 0.000 | 0.000 | 111 | 7.65 |
| 19.6 | 0.001 | 0.000 | 0.000 | 0.000 | 0.000 | 0.000 | 0.000 | 0.000 | 0.000 | 0.167 | 0.000 | 0.000 | 328 | 22.7 |
| 19.8 | 0.003 | 0.000 | 0.000 | 0.000 | 0.000 | 0.000 | 0.000 | 0.000 | 0.000 | 0.568 | 0.000 | 0.000 | 592 | 41 |
| 20.0 | 0.002 | 0.000 | 0.000 | 0.000 | 0.000 | 0.000 | 0.000 | 0.000 | 0.000 | 0.488 | 0.000 | 0.000 | 777 | 53.8 |
| 20.2 | 0.003 | 0.000 | 0.000 | 0.001 | 0.000 | 0.000 | 0.000 | 0.000 | 0.000 | 0.778 | 0.000 | 0.000 | 845 | 58.4 |
| 20.4 | 0.003 | 0.000 | 0.000 | 0.001 | 0.000 | 0.000 | 0.000 | 0.000 | 0.000 | 0.626 | 0.000 | 0.000 | 673 | 46.6 |
| 20.6 | 0.001 | 0.000 | 0.000 | 0.000 | 0.000 | 0.000 | 0.000 | 0.000 | 0.000 | 0.098 | 0.000 | 0.000 | 330 | 22.8 |
| 20.8 | 0.000 | 0.000 | 0.000 | 0.000 | 0.000 | 0.000 | 0.000 | 0.000 | 0.000 | 0.003 | 0.000 | 0.000 | 92.1 | 6.33 |
| 21.2 | 0.000 | 0.000 | 0.000 | 0.006 | 0.000 | 0.000 | 0.000 | 0.000 | 0.000 | 0.000 | 0.000 | 0.000 | 40.1 | 0.343 |
| 21.4 | 0.001 | 0.000 | 0.000 | 0.158 | 0.000 | 0.000 | 0.000 | 0.000 | 0.000 | 0.000 | 0.000 | 0.000 | 127 | 0.861 |
| 21.6 | 0.003 | 0.000 | 0.000 | 0.783 | 0.000 | 0.000 | 0.000 | 0.000 | 0.000 | 0.001 | 0.000 | 0.000 | 228 | 1.54 |
| 21.8 | 0.002 | 0.000 | 0.000 | 0.747 | 0.000 | 0.000 | 0.000 | 0.000 | 0.000 | 0.001 | 0.000 | 0.000 | 224 | 1.51 |
| 22.0 | 0.000 | 0.000 | 0.000 | 0.142 | 0.000 | 0.000 | 0.000 | 0.000 | 0.000 | 0.000 | 0.000 | 0.000 | 121 | 0.818 |
| 22.2 | 0.000 | 0.000 | 0.000 | 0.005 | 0.000 | 0.000 | 0.000 | 0.000 | 0.000 | 0.000 | 0.000 | 0.000 | 36.3 | 0.244 |
| 27.6 | 0.000 | 0.000 | 0.000 | 0.000 | 0.000 | 0.000 | 0.000 | 0.005 | 0.000 | 0.000 | 0.000 | 0.000 | 553 | 7.61 |
| 27.8 | 0.000 | 0.000 | 0.000 | 0.000 | 0.000 | 0.000 | 0.000 | 0.185 | 0.000 | 0.000 | 0.000 | 0.000 | 2150 | 29.6 |
| 28.0 | 0.002 | 0.001 | 0.000 | 0.000 | 0.000 | 0.000 | 0.000 | 1.197 | 0.000 | 0.000 | 0.000 | 0.000 | 4980 | 68.7 |
| 28.2 | 0.014 | 0.006 | 0.000 | 0.000 | 0.000 | 0.000 | 0.001 | 2.258 | 0.000 | 0.000 | 0.000 | 0.000 | 7160 | 98.7 |
| 28.4 | 0.021 | 0.009 | 0.000 | 0.000 | 0.000 | 0.000 | 0.001 | 1.991 | 0.000 | 0.000 | 0.000 | 0.000 | 6380 | 87.9 |
| 28.6 | 0.005 | 0.002 | 0.000 | 0.000 | 0.000 | 0.000 | 0.000 | 0.464 | 0.000 | 0.000 | 0.000 | 0.000 | 3420 | 47.2 |
| 28.8 | 0.000 | 0.000 | 0.000 | 0.000 | 0.000 | 0.000 | 0.000 | 0.020 | 0.000 | 0.000 | 0.000 | 0.000 | 1060 | 14.7 |

The peaks at 1.5 keV are below. A peak's place in LAK is the energy that has the same share of the electrons above it.

| Phase | Binding energy (eV) | In LAK (eV) | Height (b/eV per atom) | Made of |
| --- | --- | --- | --- | --- |
| F1-1 | 0.6 ± <0.1 | 0.6 | 401 | Sb d 57%, O p 24%, Cs p 15% |
| F1-1 | 2.7 ± <0.1 | 2.7 | 313 | Sb p 59%, Cs p 15%, O p 12% |
| F1-1 | 6.3 ± <0.1 | 6.3 | 1240 | Cs p 95% |
| F1-1 | 7.0 ± <0.1 | 7.0 | 1240 | Cs p 96% |
| F1-1 | 16.5 ± 0.5 | 17.0 | 1130 | O s 79%, Sb d 14% |
| F1-1 | 17.9 ± 0.4 | 18.3 | 324 | O s 79%, Sb s 18% |
| F1-1 | 20.2 ± <0.1 | 20.2 | 845 | Cs s 100% |
| F1-1 | 21.7 ± 0.1 | 21.8 | 243 | Na p 99% |
| F1-1 | 28.3 ± 0.3 | 28.6 | 7180 | Sb d 100% |

### Cs3SbO4, a competing phase

In r²SCAN, on a 4×3×2 mesh, the highest filled level is at 1.3667 eV. The settings and the last cycles are below, and then, as a sample of VASP's projections, those of the highest filled band at the first k-point. The atoms are 16 O, 4 Sb, 12 Cs, in that order.

```
ENCUT = 500
ISMEAR = 0
SIGMA = 0.03
METAGGA = R2SCAN
LORBIT = 1
RWIGS = 0.85 1.39 1.45

       N       E                     dE             d eps       ncg     rms          rms(c)
DAV:   6    -0.574266194774E+03   -0.54016E-03   -0.44231E-03  7390   0.310E-01    0.149E-01
DAV:   7    -0.574266207960E+03   -0.13186E-04   -0.28264E-04  4650   0.134E-01
   1 F= -.57426621E+03 E0= -.57426621E+03  d E =-.514509E-19

band   132 # energy    1.36667571 # occ.  2.00000000
ion      s     py     pz     px    dxy    dyz    dz2    dxz  x2-y2  fy3x2   fxyz   fyz2    fz3   fxz2   fzx2    fx3    tot
    1  0.000  0.002  0.000  0.000  0.000  0.000  0.000  0.000  0.000  0.000  0.000  0.000  0.000  0.000  0.000  0.000  0.002
    2  0.000  0.002  0.000  0.000  0.000  0.000  0.000  0.000  0.000  0.000  0.000  0.000  0.000  0.000  0.000  0.000  0.002
    3  0.000  0.002  0.000  0.000  0.000  0.000  0.000  0.000  0.000  0.000  0.000  0.000  0.000  0.000  0.000  0.000  0.002
    4  0.000  0.002  0.000  0.000  0.000  0.000  0.000  0.000  0.000  0.000  0.000  0.000  0.000  0.000  0.000  0.000  0.002
    5  0.000  0.028  0.000  0.000  0.000  0.000  0.000  0.000  0.000  0.000  0.000  0.000  0.000  0.000  0.000  0.000  0.028
    6  0.000  0.028  0.000  0.000  0.000  0.000  0.000  0.000  0.000  0.000  0.000  0.000  0.000  0.000  0.000  0.000  0.028
    7  0.000  0.028  0.000  0.000  0.000  0.000  0.000  0.000  0.000  0.000  0.000  0.000  0.000  0.000  0.000  0.000  0.028
    8  0.000  0.028  0.000  0.000  0.000  0.000  0.000  0.000  0.000  0.000  0.000  0.000  0.000  0.000  0.000  0.000  0.028
    9  0.000  0.024  0.035  0.006  0.000  0.000  0.000  0.000  0.000  0.000  0.000  0.000  0.000  0.000  0.000  0.000  0.065
   10  0.000  0.024  0.035  0.006  0.000  0.000  0.000  0.000  0.000  0.000  0.000  0.000  0.000  0.000  0.000  0.000  0.065
   11  0.000  0.024  0.035  0.006  0.000  0.000  0.000  0.000  0.000  0.000  0.000  0.000  0.000  0.000  0.000  0.000  0.065
   12  0.000  0.024  0.035  0.006  0.000  0.000  0.000  0.000  0.000  0.000  0.000  0.000  0.000  0.000  0.000  0.000  0.065
   13  0.000  0.024  0.035  0.006  0.000  0.000  0.000  0.000  0.000  0.000  0.000  0.000  0.000  0.000  0.000  0.000  0.065
   14  0.000  0.024  0.035  0.006  0.000  0.000  0.000  0.000  0.000  0.000  0.000  0.000  0.000  0.000  0.000  0.000  0.065
   15  0.000  0.024  0.035  0.006  0.000  0.000  0.000  0.000  0.000  0.000  0.000  0.000  0.000  0.000  0.000  0.000  0.065
   16  0.000  0.024  0.035  0.006  0.000  0.000  0.000  0.000  0.000  0.000  0.000  0.000  0.000  0.000  0.000  0.000  0.065
   17  0.000  0.000  0.000  0.000  0.000  0.000  0.000  0.000  0.000  0.001  0.001  0.003  0.000  0.000  0.000  0.000  0.005
   18  0.000  0.000  0.000  0.000  0.000  0.000  0.000  0.000  0.000  0.001  0.001  0.003  0.000  0.000  0.000  0.000  0.005
   19  0.000  0.000  0.000  0.000  0.000  0.000  0.000  0.000  0.000  0.001  0.001  0.003  0.000  0.000  0.000  0.000  0.005
   20  0.000  0.000  0.000  0.000  0.000  0.000  0.000  0.000  0.000  0.001  0.001  0.003  0.000  0.000  0.000  0.000  0.005
   21  0.000  0.001  0.001  0.000  0.000  0.000  0.000  0.000  0.000  0.000  0.000  0.000  0.000  0.000  0.000  0.000  0.002
   22  0.000  0.001  0.001  0.000  0.000  0.000  0.000  0.000  0.000  0.000  0.000  0.000  0.000  0.000  0.000  0.000  0.002
   23  0.000  0.001  0.001  0.000  0.000  0.000  0.000  0.000  0.000  0.000  0.000  0.000  0.000  0.000  0.000  0.000  0.002
   24  0.000  0.001  0.001  0.000  0.000  0.000  0.000  0.000  0.000  0.000  0.000  0.000  0.000  0.000  0.000  0.000  0.002
   25  0.000  0.001  0.001  0.000  0.000  0.000  0.000  0.000  0.000  0.000  0.000  0.000  0.000  0.000  0.000  0.000  0.002
   26  0.000  0.001  0.001  0.000  0.000  0.000  0.000  0.000  0.000  0.000  0.000  0.000  0.000  0.000  0.000  0.000  0.002
   27  0.000  0.001  0.001  0.000  0.000  0.000  0.000  0.000  0.000  0.000  0.000  0.000  0.000  0.000  0.000  0.000  0.002
   28  0.000  0.001  0.001  0.000  0.000  0.000  0.000  0.000  0.000  0.000  0.000  0.000  0.000  0.000  0.000  0.000  0.002
   29  0.000  0.004  0.000  0.000  0.000  0.000  0.000  0.000  0.000  0.000  0.000  0.000  0.000  0.000  0.000  0.000  0.005
   30  0.000  0.004  0.000  0.000  0.000  0.000  0.000  0.000  0.000  0.000  0.000  0.000  0.000  0.000  0.000  0.000  0.005
   31  0.000  0.004  0.000  0.000  0.000  0.000  0.000  0.000  0.000  0.000  0.000  0.000  0.000  0.000  0.000  0.000  0.005
   32  0.000  0.004  0.000  0.000  0.000  0.000  0.000  0.000  0.000  0.000  0.000  0.000  0.000  0.000  0.000  0.000  0.005
tot    0.000  0.341  0.286  0.051  0.000  0.001  0.001  0.000  0.000  0.004  0.002  0.014  0.000  0.000  0.000  0.000  0.702
```

In LAK, on a 4×3×2 mesh, the highest filled level is at 1.4623 eV. The settings and the last cycles are below, and then, as a sample of VASP's projections, those of the highest filled band at the first k-point. The atoms are 16 O, 4 Sb, 12 Cs, in that order.

```
ENCUT = 500
ISMEAR = 0
SIGMA = 0.03
METAGGA = LAK
LORBIT = 1
RWIGS = 0.85 1.39 1.45

       N       E                     dE             d eps       ncg     rms          rms(c)
DAV:  10     0.403335235875E+03    0.91660E-04   -0.24959E-04  4100   0.121E-01    0.480E-02
DAV:  11     0.403335223181E+03   -0.12694E-04   -0.25676E-05  3240   0.106E-01
   1 F= 0.40333522E+03 E0= 0.40333522E+03  d E =-.595242E-14

band   132 # energy    1.46229026 # occ.  2.00000000
ion      s     py     pz     px    dxy    dyz    dz2    dxz  x2-y2  fy3x2   fxyz   fyz2    fz3   fxz2   fzx2    fx3    tot
    1  0.000  0.002  0.000  0.000  0.000  0.000  0.000  0.000  0.000  0.000  0.000  0.000  0.000  0.000  0.000  0.000  0.002
    2  0.000  0.002  0.000  0.000  0.000  0.000  0.000  0.000  0.000  0.000  0.000  0.000  0.000  0.000  0.000  0.000  0.002
    3  0.000  0.002  0.000  0.000  0.000  0.000  0.000  0.000  0.000  0.000  0.000  0.000  0.000  0.000  0.000  0.000  0.002
    4  0.000  0.002  0.000  0.000  0.000  0.000  0.000  0.000  0.000  0.000  0.000  0.000  0.000  0.000  0.000  0.000  0.002
    5  0.000  0.028  0.000  0.000  0.000  0.000  0.000  0.000  0.000  0.000  0.000  0.000  0.000  0.000  0.000  0.000  0.028
    6  0.000  0.028  0.000  0.000  0.000  0.000  0.000  0.000  0.000  0.000  0.000  0.000  0.000  0.000  0.000  0.000  0.028
    7  0.000  0.028  0.000  0.000  0.000  0.000  0.000  0.000  0.000  0.000  0.000  0.000  0.000  0.000  0.000  0.000  0.028
    8  0.000  0.028  0.000  0.000  0.000  0.000  0.000  0.000  0.000  0.000  0.000  0.000  0.000  0.000  0.000  0.000  0.028
    9  0.000  0.024  0.035  0.006  0.000  0.000  0.000  0.000  0.000  0.000  0.000  0.000  0.000  0.000  0.000  0.000  0.065
   10  0.000  0.024  0.035  0.006  0.000  0.000  0.000  0.000  0.000  0.000  0.000  0.000  0.000  0.000  0.000  0.000  0.065
   11  0.000  0.024  0.035  0.006  0.000  0.000  0.000  0.000  0.000  0.000  0.000  0.000  0.000  0.000  0.000  0.000  0.065
   12  0.000  0.024  0.035  0.006  0.000  0.000  0.000  0.000  0.000  0.000  0.000  0.000  0.000  0.000  0.000  0.000  0.065
   13  0.000  0.024  0.035  0.006  0.000  0.000  0.000  0.000  0.000  0.000  0.000  0.000  0.000  0.000  0.000  0.000  0.065
   14  0.000  0.024  0.035  0.006  0.000  0.000  0.000  0.000  0.000  0.000  0.000  0.000  0.000  0.000  0.000  0.000  0.065
   15  0.000  0.024  0.035  0.006  0.000  0.000  0.000  0.000  0.000  0.000  0.000  0.000  0.000  0.000  0.000  0.000  0.065
   16  0.000  0.024  0.035  0.006  0.000  0.000  0.000  0.000  0.000  0.000  0.000  0.000  0.000  0.000  0.000  0.000  0.065
   17  0.000  0.000  0.000  0.000  0.000  0.000  0.000  0.000  0.000  0.001  0.001  0.003  0.000  0.000  0.000  0.000  0.005
   18  0.000  0.000  0.000  0.000  0.000  0.000  0.000  0.000  0.000  0.001  0.001  0.003  0.000  0.000  0.000  0.000  0.005
   19  0.000  0.000  0.000  0.000  0.000  0.000  0.000  0.000  0.000  0.001  0.001  0.003  0.000  0.000  0.000  0.000  0.005
   20  0.000  0.000  0.000  0.000  0.000  0.000  0.000  0.000  0.000  0.001  0.001  0.003  0.000  0.000  0.000  0.000  0.005
   21  0.000  0.001  0.001  0.000  0.000  0.000  0.000  0.000  0.000  0.000  0.000  0.000  0.000  0.000  0.000  0.000  0.002
   22  0.000  0.001  0.001  0.000  0.000  0.000  0.000  0.000  0.000  0.000  0.000  0.000  0.000  0.000  0.000  0.000  0.002
   23  0.000  0.001  0.001  0.000  0.000  0.000  0.000  0.000  0.000  0.000  0.000  0.000  0.000  0.000  0.000  0.000  0.002
   24  0.000  0.001  0.001  0.000  0.000  0.000  0.000  0.000  0.000  0.000  0.000  0.000  0.000  0.000  0.000  0.000  0.002
   25  0.000  0.001  0.001  0.000  0.000  0.000  0.000  0.000  0.000  0.000  0.000  0.000  0.000  0.000  0.000  0.000  0.002
   26  0.000  0.001  0.001  0.000  0.000  0.000  0.000  0.000  0.000  0.000  0.000  0.000  0.000  0.000  0.000  0.000  0.002
   27  0.000  0.001  0.001  0.000  0.000  0.000  0.000  0.000  0.000  0.000  0.000  0.000  0.000  0.000  0.000  0.000  0.002
   28  0.000  0.001  0.001  0.000  0.000  0.000  0.000  0.000  0.000  0.000  0.000  0.000  0.000  0.000  0.000  0.000  0.002
   29  0.000  0.005  0.000  0.000  0.000  0.000  0.000  0.000  0.000  0.000  0.000  0.000  0.000  0.000  0.000  0.000  0.005
   30  0.000  0.005  0.000  0.000  0.000  0.000  0.000  0.000  0.000  0.000  0.000  0.000  0.000  0.000  0.000  0.000  0.005
   31  0.000  0.005  0.000  0.000  0.000  0.000  0.000  0.000  0.000  0.000  0.000  0.000  0.000  0.000  0.000  0.000  0.005
   32  0.000  0.005  0.000  0.000  0.000  0.000  0.000  0.000  0.000  0.000  0.000  0.000  0.000  0.000  0.000  0.000  0.005
tot    0.000  0.341  0.284  0.051  0.000  0.001  0.001  0.000  0.000  0.004  0.002  0.014  0.000  0.000  0.000  0.000  0.701
```

The filled states of r²SCAN, per eV and atom, summed from VASP's projections with a Gaussian of standard deviation 0.15 eV, and the two spectra in barns per eV and atom, are below. Rows with next to no filled states are left out.

| Binding energy (eV) | O s | O p | Sb s | Sb p | Sb d | Sb f | Cs s | Cs p | Cs d | At 1.5 keV | At 6 keV |
| --- | --- | --- | --- | --- | --- | --- | --- | --- | --- | --- | --- |
| -0.4 | 0.000 | 0.002 | 0.000 | 0.000 | 0.000 | 0.000 | 0.000 | 0.000 | 0.000 | 10.6 | 0.256 |
| -0.2 | 0.000 | 0.062 | 0.000 | 0.000 | 0.000 | 0.002 | 0.000 | 0.002 | 0.000 | 50.1 | 1.18 |
| 0.0 | 0.000 | 0.547 | 0.000 | 0.000 | 0.003 | 0.016 | 0.000 | 0.016 | 0.003 | 152 | 3.46 |
| 0.2 | 0.000 | 1.337 | 0.000 | 0.002 | 0.020 | 0.037 | 0.001 | 0.041 | 0.009 | 312 | 6.88 |
| 0.4 | 0.001 | 1.521 | 0.000 | 0.005 | 0.062 | 0.032 | 0.002 | 0.060 | 0.013 | 450 | 9.49 |
| 0.6 | 0.001 | 1.333 | 0.000 | 0.005 | 0.077 | 0.018 | 0.005 | 0.057 | 0.013 | 461 | 9.18 |
| 0.8 | 0.000 | 0.890 | 0.000 | 0.003 | 0.052 | 0.006 | 0.005 | 0.033 | 0.009 | 339 | 6.43 |
| 1.0 | 0.000 | 0.337 | 0.000 | 0.001 | 0.019 | 0.001 | 0.003 | 0.010 | 0.003 | 177 | 3.29 |
| 1.2 | 0.000 | 0.043 | 0.000 | 0.000 | 0.002 | 0.000 | 0.000 | 0.001 | 0.000 | 62.8 | 1.15 |
| 1.4 | 0.000 | 0.001 | 0.000 | 0.000 | 0.000 | 0.000 | 0.000 | 0.000 | 0.000 | 14.1 | 0.259 |
| 2.0 | 0.000 | 0.002 | 0.000 | 0.001 | 0.000 | 0.000 | 0.000 | 0.000 | 0.000 | 30.9 | 1.19 |
| 2.2 | 0.003 | 0.061 | 0.000 | 0.023 | 0.000 | 0.000 | 0.000 | 0.008 | 0.000 | 117 | 4.45 |
| 2.4 | 0.020 | 0.389 | 0.000 | 0.148 | 0.002 | 0.000 | 0.001 | 0.045 | 0.003 | 258 | 9.82 |
| 2.6 | 0.037 | 0.735 | 0.000 | 0.279 | 0.004 | 0.001 | 0.003 | 0.067 | 0.006 | 340 | 12.9 |
| 2.8 | 0.022 | 0.458 | 0.000 | 0.174 | 0.002 | 0.000 | 0.002 | 0.030 | 0.004 | 267 | 10.1 |
| 3.0 | 0.004 | 0.083 | 0.000 | 0.031 | 0.000 | 0.000 | 0.001 | 0.004 | 0.001 | 124 | 4.67 |
| 3.2 | 0.000 | 0.004 | 0.000 | 0.001 | 0.000 | 0.000 | 0.000 | 0.000 | 0.000 | 34 | 1.27 |
| 5.0 | 0.000 | 0.000 | 0.000 | 0.000 | 0.000 | 0.000 | 0.000 | 0.000 | 0.000 | 17.3 | 0.866 |
| 5.2 | 0.003 | 0.004 | 0.006 | 0.000 | 0.000 | 0.000 | 0.000 | 0.008 | 0.000 | 73.3 | 3.67 |
| 5.4 | 0.021 | 0.032 | 0.050 | 0.000 | 0.000 | 0.000 | 0.000 | 0.069 | 0.000 | 185 | 9.23 |
| 5.6 | 0.048 | 0.076 | 0.116 | 0.001 | 0.000 | 0.000 | 0.000 | 0.157 | 0.000 | 299 | 14.9 |
| 5.8 | 0.037 | 0.060 | 0.090 | 0.000 | 0.000 | 0.000 | 0.000 | 0.132 | 0.000 | 411 | 20.3 |
| 6.0 | 0.013 | 0.024 | 0.031 | 0.001 | 0.000 | 0.000 | 0.000 | 0.284 | 0.000 | 679 | 33.2 |
| 6.2 | 0.008 | 0.022 | 0.014 | 0.002 | 0.000 | 0.000 | 0.000 | 0.913 | 0.000 | 1150 | 56.2 |
| 6.4 | 0.011 | 0.029 | 0.019 | 0.003 | 0.001 | 0.000 | 0.000 | 1.279 | 0.000 | 1590 | 77.4 |
| 6.6 | 0.013 | 0.035 | 0.026 | 0.003 | 0.001 | 0.000 | 0.000 | 1.451 | 0.000 | 1770 | 86.3 |
| 6.8 | 0.012 | 0.037 | 0.026 | 0.003 | 0.001 | 0.000 | 0.001 | 1.251 | 0.000 | 1700 | 82.6 |
| 7.0 | 0.010 | 0.035 | 0.021 | 0.004 | 0.001 | 0.000 | 0.001 | 1.079 | 0.000 | 1500 | 73.2 |
| 7.2 | 0.010 | 0.046 | 0.029 | 0.005 | 0.001 | 0.000 | 0.000 | 1.032 | 0.000 | 1210 | 59 |
| 7.4 | 0.007 | 0.036 | 0.031 | 0.003 | 0.001 | 0.000 | 0.000 | 0.523 | 0.000 | 768 | 37.5 |
| 7.6 | 0.002 | 0.010 | 0.010 | 0.000 | 0.000 | 0.000 | 0.000 | 0.104 | 0.000 | 334 | 16.3 |
| 7.8 | 0.000 | 0.001 | 0.001 | 0.000 | 0.000 | 0.000 | 0.000 | 0.006 | 0.000 | 92.7 | 4.55 |
| 16.0 | 0.013 | 0.000 | 0.000 | 0.001 | 0.001 | 0.000 | 0.000 | 0.000 | 0.000 | 218 | 4.46 |
| 16.2 | 0.304 | 0.003 | 0.000 | 0.022 | 0.014 | 0.002 | 0.002 | 0.000 | 0.000 | 663 | 13.6 |
| 16.4 | 1.253 | 0.012 | 0.000 | 0.089 | 0.059 | 0.009 | 0.007 | 0.002 | 0.000 | 1100 | 22.4 |
| 16.6 | 0.936 | 0.009 | 0.000 | 0.066 | 0.044 | 0.006 | 0.005 | 0.002 | 0.000 | 989 | 20.2 |
| 16.8 | 0.127 | 0.001 | 0.000 | 0.009 | 0.006 | 0.001 | 0.001 | 0.000 | 0.000 | 486 | 9.92 |
| 17.0 | 0.003 | 0.000 | 0.000 | 0.000 | 0.000 | 0.000 | 0.000 | 0.000 | 0.000 | 131 | 2.68 |
| 17.4 | 0.003 | 0.000 | 0.001 | 0.000 | 0.000 | 0.000 | 0.000 | 0.000 | 0.000 | 61.3 | 1.8 |
| 17.6 | 0.081 | 0.003 | 0.020 | 0.000 | 0.000 | 0.002 | 0.002 | 0.000 | 0.000 | 185 | 5.47 |
| 17.8 | 0.354 | 0.012 | 0.088 | 0.000 | 0.000 | 0.010 | 0.007 | 0.001 | 0.000 | 312 | 9.2 |
| 18.0 | 0.277 | 0.009 | 0.069 | 0.000 | 0.000 | 0.008 | 0.005 | 0.000 | 0.000 | 286 | 8.41 |
| 18.2 | 0.038 | 0.001 | 0.010 | 0.000 | 0.000 | 0.001 | 0.001 | 0.000 | 0.000 | 142 | 4.18 |
| 18.4 | 0.001 | 0.000 | 0.000 | 0.000 | 0.000 | 0.000 | 0.000 | 0.000 | 0.000 | 38.5 | 1.13 |
| 19.6 | 0.000 | 0.000 | 0.000 | 0.000 | 0.000 | 0.000 | 0.006 | 0.000 | 0.000 | 156 | 10.8 |
| 19.8 | 0.000 | 0.000 | 0.000 | 0.000 | 0.000 | 0.000 | 0.169 | 0.000 | 0.000 | 564 | 39 |
| 20.0 | 0.003 | 0.000 | 0.000 | 0.000 | 0.000 | 0.000 | 1.039 | 0.000 | 0.000 | 1150 | 79.8 |
| 20.2 | 0.007 | 0.000 | 0.001 | 0.000 | 0.000 | 0.000 | 1.481 | 0.000 | 0.000 | 1340 | 92.7 |
| 20.4 | 0.004 | 0.000 | 0.001 | 0.000 | 0.000 | 0.000 | 0.539 | 0.000 | 0.000 | 888 | 61.4 |
| 20.6 | 0.001 | 0.000 | 0.000 | 0.000 | 0.000 | 0.000 | 0.051 | 0.000 | 0.000 | 337 | 23.3 |
| 20.8 | 0.000 | 0.000 | 0.000 | 0.000 | 0.000 | 0.000 | 0.001 | 0.000 | 0.000 | 73.5 | 5.08 |
| 27.6 | 0.000 | 0.000 | 0.000 | 0.000 | 0.014 | 0.000 | 0.000 | 0.000 | 0.000 | 801 | 11 |
| 27.8 | 0.000 | 0.000 | 0.000 | 0.000 | 0.332 | 0.000 | 0.000 | 0.000 | 0.000 | 2750 | 37.9 |
| 28.0 | 0.003 | 0.002 | 0.000 | 0.000 | 1.517 | 0.000 | 0.000 | 0.000 | 0.000 | 5680 | 78.4 |
| 28.2 | 0.018 | 0.008 | 0.000 | 0.001 | 2.381 | 0.000 | 0.000 | 0.000 | 0.000 | 7290 | 100 |
| 28.4 | 0.017 | 0.007 | 0.000 | 0.001 | 1.616 | 0.000 | 0.000 | 0.000 | 0.000 | 5760 | 79.4 |
| 28.6 | 0.003 | 0.001 | 0.000 | 0.000 | 0.253 | 0.000 | 0.000 | 0.000 | 0.000 | 2710 | 37.4 |
| 28.8 | 0.000 | 0.000 | 0.000 | 0.000 | 0.007 | 0.000 | 0.000 | 0.000 | 0.000 | 734 | 10.1 |

The peaks at 1.5 keV are below. A peak's place in LAK is the energy that has the same share of the electrons above it.

| Phase | Binding energy (eV) | In LAK (eV) | Height (b/eV per atom) | Made of |
| --- | --- | --- | --- | --- |
| Cs3SbO4 | 0.5 ± <0.1 | 0.5 | 475 | Sb d 52%, O p 22%, Cs p 21% |
| Cs3SbO4 | 2.6 ± <0.1 | 2.6 | 340 | Sb p 57%, Cs p 18%, O p 12% |
| Cs3SbO4 | 6.6 ± <0.1 | 6.6 | 1770 | Cs p 97% |
| Cs3SbO4 | 16.5 ± 0.5 | 17.0 | 1120 | O s 79%, Sb d 14% |
| Cs3SbO4 | 17.9 ± 0.4 | 18.3 | 323 | O s 80%, Sb s 18% |
| Cs3SbO4 | 20.2 ± <0.1 | 20.2 | 1340 | Cs s 100% |
| Cs3SbO4 | 28.2 ± 0.3 | 28.5 | 7290 | Sb d 100% |

### Na3SbO4, a competing phase

In r²SCAN, on a 5×5×4 mesh, the highest filled level is at 2.1914 eV. The settings and the last cycles are below, and then, as a sample of VASP's projections, those of the highest filled band at the first k-point. The atoms are 8 O, 6 Na, 2 Sb, in that order.

```
ENCUT = 500
ISMEAR = 0
SIGMA = 0.03
METAGGA = R2SCAN
LORBIT = 1
RWIGS = 0.85 1.45 1.39

       N       E                     dE             d eps       ncg     rms          rms(c)
DAV:   9    -0.150377328902E+03    0.13374E-04   -0.35017E-04  8788   0.227E-01    0.645E-02
DAV:  10    -0.150377316424E+03    0.12478E-04   -0.28774E-05  4812   0.612E-02
   1 F= -.15037732E+03 E0= -.15037732E+03  d E =-.617260E-22

band    60 # energy    2.19142148 # occ.  2.00000000
ion      s     py     pz     px    dxy    dyz    dz2    dxz  x2-y2  fy3x2   fxyz   fyz2    fz3   fxz2   fzx2    fx3    tot
    1  0.000  0.052  0.087  0.017  0.000  0.000  0.000  0.000  0.000  0.000  0.000  0.000  0.000  0.000  0.000  0.000  0.156
    2  0.000  0.052  0.087  0.017  0.000  0.000  0.000  0.000  0.000  0.000  0.000  0.000  0.000  0.000  0.000  0.000  0.156
    3  0.000  0.052  0.087  0.017  0.000  0.000  0.000  0.000  0.000  0.000  0.000  0.000  0.000  0.000  0.000  0.000  0.156
    4  0.000  0.052  0.087  0.017  0.000  0.000  0.000  0.000  0.000  0.000  0.000  0.000  0.000  0.000  0.000  0.000  0.156
    5  0.000  0.012  0.000  0.001  0.000  0.000  0.000  0.000  0.000  0.000  0.000  0.000  0.000  0.000  0.000  0.000  0.013
    6  0.000  0.012  0.000  0.001  0.000  0.000  0.000  0.000  0.000  0.000  0.000  0.000  0.000  0.000  0.000  0.000  0.013
    7  0.000  0.012  0.000  0.001  0.000  0.000  0.000  0.000  0.000  0.000  0.000  0.000  0.000  0.000  0.000  0.000  0.013
    8  0.000  0.012  0.000  0.001  0.000  0.000  0.000  0.000  0.000  0.000  0.000  0.000  0.000  0.000  0.000  0.000  0.013
    9  0.000  0.000  0.001  0.000  0.007  0.003  0.000  0.000  0.000  0.000  0.000  0.000  0.001  0.000  0.000  0.001  0.012
   10  0.000  0.000  0.000  0.001  0.000  0.000  0.000  0.000  0.000  0.000  0.000  0.000  0.000  0.000  0.000  0.001  0.003
   11  0.000  0.000  0.005  0.002  0.004  0.006  0.000  0.000  0.000  0.000  0.000  0.000  0.000  0.000  0.000  0.000  0.018
   12  0.000  0.000  0.005  0.002  0.004  0.006  0.000  0.000  0.000  0.000  0.000  0.000  0.000  0.000  0.000  0.000  0.018
   13  0.000  0.000  0.001  0.000  0.007  0.003  0.000  0.000  0.000  0.000  0.000  0.000  0.001  0.000  0.000  0.001  0.012
   14  0.000  0.000  0.000  0.001  0.000  0.000  0.000  0.000  0.000  0.000  0.000  0.000  0.000  0.000  0.000  0.001  0.003
   15  0.000  0.000  0.000  0.000  0.000  0.000  0.000  0.000  0.000  0.000  0.000  0.000  0.001  0.001  0.001  0.002  0.006
   16  0.000  0.000  0.000  0.000  0.000  0.000  0.000  0.000  0.000  0.000  0.000  0.000  0.001  0.001  0.001  0.002  0.006
tot    0.000  0.256  0.362  0.081  0.022  0.019  0.000  0.000  0.000  0.000  0.000  0.000  0.003  0.004  0.002  0.009  0.758
```

In LAK, on a 5×5×4 mesh, the highest filled level is at 2.3007 eV. The settings and the last cycles are below, and then, as a sample of VASP's projections, those of the highest filled band at the first k-point. The atoms are 8 O, 6 Na, 2 Sb, in that order.

```
ENCUT = 500
ISMEAR = 0
SIGMA = 0.03
METAGGA = LAK
LORBIT = 1
RWIGS = 0.85 1.45 1.39

       N       E                     dE             d eps       ncg     rms          rms(c)
DAV:   8    -0.151934393996E+02    0.50032E-04   -0.63451E-05  5564   0.109E-01    0.674E-02
DAV:   9    -0.151934344022E+02    0.49974E-05   -0.37267E-05  5460   0.967E-02
   1 F= -.15193434E+02 E0= -.15193434E+02  d E =-.337301E-32

band    60 # energy    2.30070658 # occ.  2.00000000
ion      s     py     pz     px    dxy    dyz    dz2    dxz  x2-y2  fy3x2   fxyz   fyz2    fz3   fxz2   fzx2    fx3    tot
    1  0.000  0.051  0.089  0.018  0.000  0.000  0.000  0.000  0.000  0.000  0.000  0.000  0.000  0.000  0.000  0.000  0.157
    2  0.000  0.051  0.089  0.018  0.000  0.000  0.000  0.000  0.000  0.000  0.000  0.000  0.000  0.000  0.000  0.000  0.157
    3  0.000  0.051  0.089  0.018  0.000  0.000  0.000  0.000  0.000  0.000  0.000  0.000  0.000  0.000  0.000  0.000  0.157
    4  0.000  0.051  0.089  0.018  0.000  0.000  0.000  0.000  0.000  0.000  0.000  0.000  0.000  0.000  0.000  0.000  0.157
    5  0.000  0.011  0.000  0.001  0.000  0.000  0.000  0.000  0.000  0.000  0.000  0.000  0.000  0.000  0.000  0.000  0.012
    6  0.000  0.011  0.000  0.001  0.000  0.000  0.000  0.000  0.000  0.000  0.000  0.000  0.000  0.000  0.000  0.000  0.012
    7  0.000  0.011  0.000  0.001  0.000  0.000  0.000  0.000  0.000  0.000  0.000  0.000  0.000  0.000  0.000  0.000  0.012
    8  0.000  0.011  0.000  0.001  0.000  0.000  0.000  0.000  0.000  0.000  0.000  0.000  0.000  0.000  0.000  0.000  0.012
    9  0.000  0.000  0.001  0.000  0.006  0.003  0.000  0.000  0.000  0.000  0.000  0.000  0.001  0.000  0.000  0.001  0.012
   10  0.000  0.000  0.000  0.001  0.000  0.000  0.000  0.000  0.000  0.000  0.000  0.000  0.000  0.000  0.000  0.001  0.003
   11  0.000  0.000  0.005  0.003  0.004  0.006  0.000  0.000  0.000  0.000  0.000  0.000  0.000  0.000  0.000  0.000  0.019
   12  0.000  0.000  0.005  0.003  0.004  0.006  0.000  0.000  0.000  0.000  0.000  0.000  0.000  0.000  0.000  0.000  0.019
   13  0.000  0.000  0.001  0.000  0.006  0.003  0.000  0.000  0.000  0.000  0.000  0.000  0.001  0.000  0.000  0.001  0.012
   14  0.000  0.000  0.000  0.001  0.000  0.000  0.000  0.000  0.000  0.000  0.000  0.000  0.000  0.000  0.000  0.001  0.003
   15  0.000  0.000  0.000  0.000  0.000  0.000  0.000  0.000  0.000  0.000  0.000  0.000  0.001  0.001  0.001  0.002  0.006
   16  0.000  0.000  0.000  0.000  0.000  0.000  0.000  0.000  0.000  0.000  0.000  0.000  0.001  0.001  0.001  0.002  0.006
tot    0.000  0.247  0.367  0.082  0.022  0.019  0.000  0.000  0.000  0.000  0.000  0.000  0.004  0.003  0.002  0.009  0.757
```

The filled states of r²SCAN, per eV and atom, summed from VASP's projections with a Gaussian of standard deviation 0.15 eV, and the two spectra in barns per eV and atom, are below. Rows with next to no filled states are left out.

| Binding energy (eV) | O s | O p | Na s | Na p | Na d | Na f | Sb s | Sb p | Sb d | Sb f | At 1.5 keV | At 6 keV |
| --- | --- | --- | --- | --- | --- | --- | --- | --- | --- | --- | --- | --- |
| -0.4 | 0.000 | 0.002 | 0.000 | 0.000 | 0.000 | 0.000 | 0.000 | 0.000 | 0.000 | 0.000 | 4.46 | 0.0332 |
| -0.2 | 0.000 | 0.063 | 0.000 | 0.002 | 0.003 | 0.001 | 0.000 | 0.000 | 0.000 | 0.001 | 17.9 | 0.142 |
| 0.0 | 0.000 | 0.361 | 0.002 | 0.014 | 0.016 | 0.005 | 0.000 | 0.000 | 0.002 | 0.005 | 46.4 | 0.401 |
| 0.2 | 0.001 | 0.675 | 0.006 | 0.026 | 0.026 | 0.010 | 0.000 | 0.001 | 0.006 | 0.011 | 84.3 | 0.805 |
| 0.4 | 0.001 | 0.784 | 0.009 | 0.031 | 0.028 | 0.010 | 0.001 | 0.002 | 0.013 | 0.014 | 117 | 1.23 |
| 0.6 | 0.001 | 0.647 | 0.009 | 0.028 | 0.020 | 0.007 | 0.001 | 0.003 | 0.017 | 0.012 | 142 | 1.62 |
| 0.8 | 0.001 | 0.603 | 0.009 | 0.027 | 0.014 | 0.006 | 0.000 | 0.004 | 0.023 | 0.011 | 171 | 2.07 |
| 1.0 | 0.001 | 0.734 | 0.012 | 0.029 | 0.015 | 0.005 | 0.001 | 0.006 | 0.035 | 0.013 | 200 | 2.52 |
| 1.2 | 0.001 | 0.696 | 0.015 | 0.028 | 0.013 | 0.004 | 0.001 | 0.007 | 0.036 | 0.012 | 202 | 2.61 |
| 1.4 | 0.001 | 0.513 | 0.017 | 0.021 | 0.008 | 0.003 | 0.001 | 0.006 | 0.028 | 0.009 | 169 | 2.25 |
| 1.6 | 0.002 | 0.345 | 0.019 | 0.014 | 0.005 | 0.002 | 0.001 | 0.005 | 0.016 | 0.008 | 121 | 1.68 |
| 1.8 | 0.001 | 0.218 | 0.016 | 0.009 | 0.003 | 0.001 | 0.000 | 0.005 | 0.008 | 0.005 | 86.1 | 1.3 |
| 2.0 | 0.001 | 0.213 | 0.017 | 0.009 | 0.003 | 0.001 | 0.000 | 0.009 | 0.007 | 0.004 | 77 | 1.31 |
| 2.2 | 0.002 | 0.248 | 0.019 | 0.010 | 0.004 | 0.001 | 0.000 | 0.015 | 0.010 | 0.004 | 84.6 | 1.59 |
| 2.4 | 0.003 | 0.234 | 0.017 | 0.009 | 0.004 | 0.001 | 0.001 | 0.021 | 0.011 | 0.003 | 90.3 | 1.88 |
| 2.6 | 0.005 | 0.179 | 0.010 | 0.006 | 0.004 | 0.001 | 0.001 | 0.027 | 0.008 | 0.002 | 86.9 | 2.02 |
| 2.8 | 0.005 | 0.158 | 0.006 | 0.005 | 0.003 | 0.001 | 0.001 | 0.035 | 0.006 | 0.002 | 74.9 | 1.92 |
| 3.0 | 0.003 | 0.092 | 0.004 | 0.003 | 0.002 | 0.001 | 0.001 | 0.022 | 0.003 | 0.001 | 57.6 | 1.58 |
| 3.2 | 0.003 | 0.074 | 0.002 | 0.003 | 0.002 | 0.001 | 0.001 | 0.018 | 0.003 | 0.001 | 44.8 | 1.28 |
| 3.4 | 0.002 | 0.061 | 0.002 | 0.002 | 0.002 | 0.000 | 0.001 | 0.016 | 0.002 | 0.000 | 45.4 | 1.37 |
| 3.6 | 0.003 | 0.085 | 0.002 | 0.003 | 0.002 | 0.001 | 0.001 | 0.025 | 0.002 | 0.001 | 67.6 | 2.14 |
| 3.8 | 0.008 | 0.211 | 0.004 | 0.006 | 0.004 | 0.001 | 0.001 | 0.068 | 0.004 | 0.003 | 107 | 3.43 |
| 4.0 | 0.016 | 0.297 | 0.004 | 0.009 | 0.006 | 0.002 | 0.001 | 0.096 | 0.006 | 0.003 | 132 | 4.24 |
| 4.2 | 0.013 | 0.221 | 0.003 | 0.007 | 0.005 | 0.001 | 0.001 | 0.074 | 0.004 | 0.001 | 120 | 3.88 |
| 4.4 | 0.007 | 0.129 | 0.001 | 0.005 | 0.003 | 0.001 | 0.000 | 0.047 | 0.002 | 0.001 | 91 | 2.99 |
| 4.6 | 0.004 | 0.104 | 0.001 | 0.004 | 0.002 | 0.000 | 0.000 | 0.041 | 0.002 | 0.001 | 69.1 | 2.32 |
| 4.8 | 0.004 | 0.099 | 0.001 | 0.003 | 0.002 | 0.000 | 0.000 | 0.041 | 0.002 | 0.001 | 53.3 | 1.83 |
| 5.0 | 0.002 | 0.055 | 0.000 | 0.002 | 0.001 | 0.000 | 0.000 | 0.023 | 0.001 | 0.000 | 33.8 | 1.17 |
| 5.2 | 0.000 | 0.008 | 0.000 | 0.000 | 0.000 | 0.000 | 0.000 | 0.004 | 0.000 | 0.000 | 14.5 | 0.501 |
| 5.8 | 0.000 | 0.000 | 0.000 | 0.000 | 0.000 | 0.000 | 0.001 | 0.000 | 0.000 | 0.000 | 6.72 | 0.333 |
| 6.0 | 0.003 | 0.006 | 0.000 | 0.000 | 0.000 | 0.000 | 0.008 | 0.000 | 0.000 | 0.000 | 22.1 | 1.1 |
| 6.2 | 0.013 | 0.026 | 0.001 | 0.000 | 0.000 | 0.000 | 0.031 | 0.000 | 0.000 | 0.000 | 45.5 | 2.27 |
| 6.4 | 0.021 | 0.044 | 0.001 | 0.001 | 0.001 | 0.000 | 0.052 | 0.000 | 0.001 | 0.001 | 60.8 | 3.04 |
| 6.6 | 0.013 | 0.027 | 0.001 | 0.000 | 0.000 | 0.000 | 0.033 | 0.000 | 0.000 | 0.000 | 60.1 | 3.04 |
| 6.8 | 0.013 | 0.028 | 0.001 | 0.000 | 0.000 | 0.000 | 0.037 | 0.001 | 0.000 | 0.000 | 55.6 | 2.85 |
| 7.0 | 0.014 | 0.031 | 0.001 | 0.000 | 0.001 | 0.000 | 0.041 | 0.001 | 0.000 | 0.000 | 49.3 | 2.57 |
| 7.2 | 0.005 | 0.011 | 0.000 | 0.000 | 0.000 | 0.000 | 0.015 | 0.000 | 0.000 | 0.000 | 43.4 | 2.31 |
| 7.4 | 0.010 | 0.026 | 0.000 | 0.000 | 0.000 | 0.000 | 0.038 | 0.001 | 0.000 | 0.000 | 47.3 | 2.57 |
| 7.6 | 0.011 | 0.030 | 0.000 | 0.000 | 0.001 | 0.000 | 0.044 | 0.001 | 0.000 | 0.000 | 52.6 | 2.9 |
| 7.8 | 0.006 | 0.018 | 0.000 | 0.000 | 0.000 | 0.000 | 0.028 | 0.001 | 0.000 | 0.000 | 56.7 | 3.2 |
| 8.0 | 0.011 | 0.040 | 0.000 | 0.001 | 0.001 | 0.000 | 0.064 | 0.002 | 0.000 | 0.000 | 62.9 | 3.6 |
| 8.2 | 0.009 | 0.033 | 0.000 | 0.000 | 0.001 | 0.000 | 0.054 | 0.001 | 0.000 | 0.000 | 54.4 | 3.13 |
| 8.4 | 0.002 | 0.010 | 0.000 | 0.000 | 0.000 | 0.000 | 0.016 | 0.000 | 0.000 | 0.000 | 30.1 | 1.74 |
| 8.6 | 0.000 | 0.001 | 0.000 | 0.000 | 0.000 | 0.000 | 0.001 | 0.000 | 0.000 | 0.000 | 10 | 0.58 |
| 15.8 | 0.017 | 0.000 | 0.000 | 0.001 | 0.000 | 0.000 | 0.000 | 0.000 | 0.001 | 0.000 | 117 | 2.23 |
| 16.0 | 0.209 | 0.001 | 0.001 | 0.007 | 0.002 | 0.001 | 0.000 | 0.006 | 0.011 | 0.001 | 288 | 5.49 |
| 16.2 | 0.465 | 0.002 | 0.002 | 0.014 | 0.005 | 0.002 | 0.000 | 0.013 | 0.024 | 0.002 | 405 | 7.74 |
| 16.4 | 0.208 | 0.001 | 0.001 | 0.006 | 0.002 | 0.001 | 0.001 | 0.006 | 0.011 | 0.001 | 388 | 7.56 |
| 16.6 | 0.220 | 0.002 | 0.001 | 0.008 | 0.002 | 0.001 | 0.006 | 0.009 | 0.008 | 0.002 | 383 | 7.71 |
| 16.8 | 0.453 | 0.005 | 0.003 | 0.016 | 0.004 | 0.002 | 0.012 | 0.018 | 0.016 | 0.004 | 394 | 8.06 |
| 17.0 | 0.182 | 0.002 | 0.001 | 0.006 | 0.002 | 0.001 | 0.005 | 0.007 | 0.006 | 0.001 | 315 | 6.52 |
| 17.2 | 0.093 | 0.001 | 0.001 | 0.003 | 0.001 | 0.000 | 0.003 | 0.005 | 0.001 | 0.001 | 268 | 5.65 |
| 17.4 | 0.333 | 0.003 | 0.002 | 0.011 | 0.002 | 0.001 | 0.009 | 0.018 | 0.003 | 0.005 | 322 | 6.85 |
| 17.6 | 0.347 | 0.003 | 0.002 | 0.011 | 0.002 | 0.001 | 0.006 | 0.020 | 0.003 | 0.006 | 329 | 7 |
| 17.8 | 0.152 | 0.001 | 0.001 | 0.004 | 0.001 | 0.000 | 0.002 | 0.010 | 0.002 | 0.002 | 245 | 5.21 |
| 18.0 | 0.118 | 0.002 | 0.000 | 0.004 | 0.001 | 0.000 | 0.003 | 0.009 | 0.002 | 0.001 | 164 | 3.56 |
| 18.2 | 0.083 | 0.001 | 0.000 | 0.003 | 0.001 | 0.000 | 0.004 | 0.006 | 0.001 | 0.001 | 124 | 2.79 |
| 18.4 | 0.079 | 0.002 | 0.000 | 0.004 | 0.000 | 0.000 | 0.008 | 0.004 | 0.001 | 0.001 | 108 | 2.57 |
| 18.6 | 0.076 | 0.002 | 0.000 | 0.004 | 0.000 | 0.000 | 0.009 | 0.004 | 0.001 | 0.000 | 108 | 2.68 |
| 18.8 | 0.079 | 0.002 | 0.001 | 0.006 | 0.000 | 0.000 | 0.014 | 0.003 | 0.001 | 0.000 | 119 | 3.08 |
| 19.0 | 0.108 | 0.002 | 0.001 | 0.010 | 0.000 | 0.000 | 0.022 | 0.003 | 0.001 | 0.000 | 133 | 3.53 |
| 19.2 | 0.111 | 0.003 | 0.001 | 0.011 | 0.000 | 0.000 | 0.025 | 0.002 | 0.001 | 0.000 | 121 | 3.27 |
| 19.4 | 0.050 | 0.001 | 0.001 | 0.004 | 0.000 | 0.000 | 0.012 | 0.001 | 0.000 | 0.000 | 76.4 | 2.08 |
| 19.6 | 0.006 | 0.000 | 0.000 | 0.000 | 0.000 | 0.000 | 0.001 | 0.000 | 0.000 | 0.000 | 30.4 | 0.832 |
| 20.6 | 0.000 | 0.000 | 0.000 | 0.003 | 0.000 | 0.000 | 0.000 | 0.000 | 0.000 | 0.000 | 51.1 | 0.342 |
| 20.8 | 0.001 | 0.000 | 0.000 | 0.142 | 0.000 | 0.000 | 0.000 | 0.000 | 0.000 | 0.000 | 212 | 1.42 |
| 21.0 | 0.006 | 0.000 | 0.000 | 1.190 | 0.000 | 0.000 | 0.000 | 0.000 | 0.000 | 0.000 | 520 | 3.5 |
| 21.2 | 0.013 | 0.000 | 0.000 | 2.325 | 0.000 | 0.000 | 0.001 | 0.000 | 0.000 | 0.000 | 805 | 5.44 |
| 21.4 | 0.016 | 0.000 | 0.000 | 2.362 | 0.000 | 0.000 | 0.001 | 0.001 | 0.000 | 0.000 | 876 | 5.93 |
| 21.6 | 0.010 | 0.000 | 0.000 | 1.541 | 0.000 | 0.000 | 0.001 | 0.000 | 0.000 | 0.000 | 784 | 5.29 |
| 21.8 | 0.006 | 0.000 | 0.000 | 1.739 | 0.000 | 0.000 | 0.000 | 0.000 | 0.000 | 0.000 | 671 | 4.49 |
| 22.0 | 0.005 | 0.000 | 0.000 | 1.447 | 0.000 | 0.000 | 0.000 | 0.000 | 0.000 | 0.000 | 492 | 3.26 |
| 22.2 | 0.001 | 0.000 | 0.000 | 0.260 | 0.000 | 0.000 | 0.000 | 0.000 | 0.000 | 0.000 | 241 | 1.59 |
| 22.4 | 0.000 | 0.000 | 0.000 | 0.009 | 0.000 | 0.000 | 0.000 | 0.000 | 0.000 | 0.000 | 69.1 | 0.456 |
| 28.2 | 0.000 | 0.000 | 0.000 | 0.000 | 0.000 | 0.000 | 0.000 | 0.000 | 0.022 | 0.000 | 1070 | 14.8 |
| 28.4 | 0.000 | 0.000 | 0.000 | 0.000 | 0.000 | 0.000 | 0.000 | 0.000 | 0.464 | 0.000 | 3480 | 48 |
| 28.6 | 0.003 | 0.002 | 0.000 | 0.000 | 0.000 | 0.000 | 0.000 | 0.000 | 2.021 | 0.000 | 6530 | 90.1 |
| 28.8 | 0.012 | 0.005 | 0.000 | 0.000 | 0.000 | 0.000 | 0.000 | 0.000 | 2.402 | 0.000 | 7280 | 100 |
| 29.0 | 0.011 | 0.004 | 0.000 | 0.000 | 0.000 | 0.000 | 0.000 | 0.000 | 1.075 | 0.000 | 4900 | 67.6 |
| 29.2 | 0.002 | 0.001 | 0.000 | 0.000 | 0.000 | 0.000 | 0.000 | 0.000 | 0.149 | 0.000 | 2000 | 27.6 |
| 29.4 | 0.000 | 0.000 | 0.000 | 0.000 | 0.000 | 0.000 | 0.000 | 0.000 | 0.005 | 0.000 | 488 | 6.73 |

The peaks at 1.5 keV are below. A peak's place in LAK is the energy that has the same share of the electrons above it.

| Phase | Binding energy (eV) | In LAK (eV) | Height (b/eV per atom) | Made of |
| --- | --- | --- | --- | --- |
| Na3SbO4 | 1.1 ± <0.1 | 1.1 | 206 | Sb d 66%, O p 26% |
| Na3SbO4 | 2.4 ± <0.1 | 2.4 | 90.3 | Sb d 45%, Sb p 24%, O p 20% |
| Na3SbO4 | 4.0 ± <0.1 | 4.0 | 132 | Sb p 59%, O p 14%, Sb d 14% |
| Na3SbO4 | 6.5 ± <0.1 | 6.5 | 61.8 | Sb s 64%, O s 28% |
| Na3SbO4 | 8.0 ± 0.1 | 7.9 | 62.9 | Sb s 77%, O s 15% |
| Na3SbO4 | 16.3 ± 0.5 | 16.8 | 407 | O s 81%, Sb d 16% |
| Na3SbO4 | 16.7 ± 0.5 | 17.2 | 397 | O s 82%, Sb d 12% |
| Na3SbO4 | 17.5 ± 0.5 | 18.0 | 340 | O s 89% |
| Na3SbO4 | 19.0 ± 0.4 | 19.4 | 133 | O s 79%, Sb s 14% |
| Na3SbO4 | 21.4 ± 0.2 | 21.6 | 876 | Na p 98% |
| Na3SbO4 | 28.7 ± 0.3 | 29.0 | 7350 | Sb d 100% |

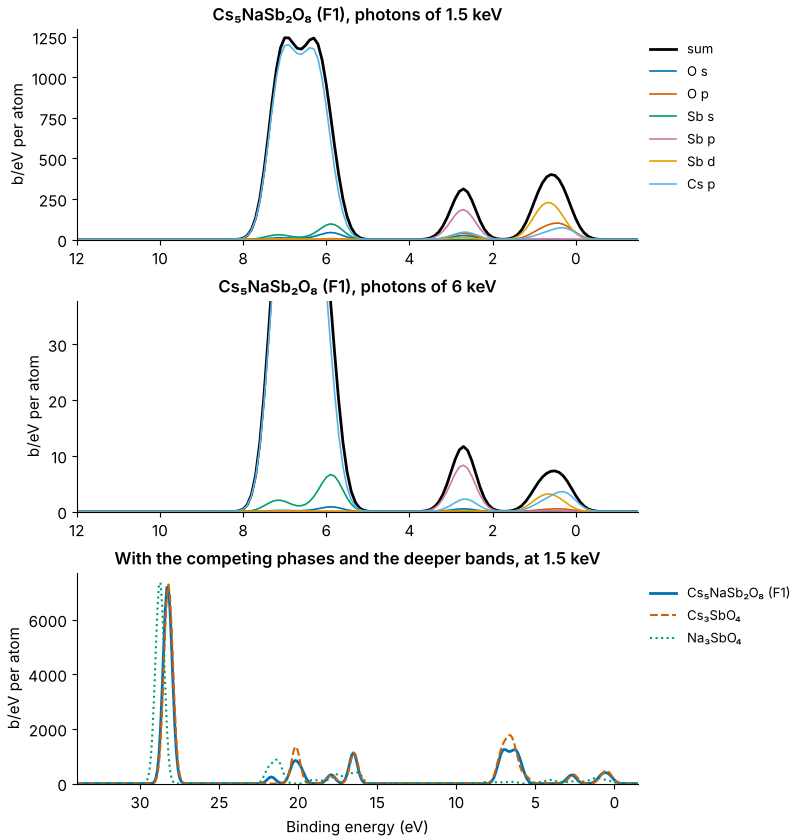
The valence photoemission of Cs5NaSb2O8 (F1) in r²SCAN without spin–orbit coupling, by orbital at two photon energies, and beside its competing phases. Each crystal's energies are counted from its own valence top, or Fermi level if it has no gap, and lines are drawn 0.6 eV wide. The first two panels are scaled to the upper band, so a deeper peak may run off them.


Each is the whole time from the start to the converged result. Like runs can differ several times over from one machine to another.

```
```

## X-ray absorption at the K edges of Cs5NaSb2O8, polymorph F1

At a K edge an X-ray lifts a 1s electron into the empty states that have p character at the same atom. The edge's place follows the atom's charge, and its shape the neighbours' arrangement, so it is a fingerprint of the site that needs no long-range order. An electron-loss spectrum at small angles has the same shape.

The hole pulls those states down, so it is put in. For each absorbing site a supercell is converged in r²SCAN at a cutoff of 450 eV, with the atoms held and one electron taken from that atom's 1s shell. With that density held, many more bands are found on a mesh at least as fine, and VASP sums the dipole transitions into the imaginary permittivity ε₂. It prints that multiplied by the factor CH_AMPLIFICATION, and the cross-section is σ = ωε₂V/c, with V the supercell's volume.

A transition's energy is the cost of making the hole, plus the empty level's own energy, which in a metal is counted from the Fermi level. That holds a constant of the absorber's PAW file, so only differences between crystals have meaning. The absorbing atom can have a fuller PAW file than the others, with its hole or without, so one supercell's energy and count of electrons can differ from one absorbing element to the next. The holes are made on sites that are picked to differ in the ground state's core levels and in neighbours, and each stands for the sites that are most like it in both. Quadrupole transitions, spin–orbit coupling, vibrations, multiplets and the hole's lifetime are left out.

Ordering of polymorph F1: F1-1, P-1, 32 atoms, standing for orderings with 100% of the polymorph's weight at 300 K. Within 0.1 Å F1-1 has the symmetry P2/c, so small splittings between sites which that makes alike may be left over from the relaxation.

For reference, Cs3SbO4 and Na3SbO4 are relaxed in the same way and put through the same calculation. They made up the lowest mixture of competing phases at 0 K in the learned potential of the structure search. DFT may favour another mixture, so a sample that split could hold other phases, with other spectra.

### Cs5NaSb2O8, polymorph F1, ordering F1-1

Within 0.02 Å its space group is P-1, and its cell of 32 atoms has these vectors in Å, which fix x, y and z: a₁ = (8.7519, -0.0006, -0.0005); a₂ = (-0.0111, 8.7690, 0.0073); a₃ = (-0.0202, -0.1954, 9.3180). Each atom's number in VASP's tables for this cell (a supercell has its own), its site and its fractional coordinates are:

(This output is printed above, under “Core-level photoemission of Cs5NaSb2O8, polymorph F1”.)

(This table is printed above, under “NMR shieldings of Cs5NaSb2O8, polymorph F1”.)

Its holes are made in a supercell of 64 atoms, in which a hole's images lie at least 12.4 Å away. The electron leaves the cell, whose charge a uniform background cancels.

With this electronic permittivity, from r²SCAN for independent particles, the images' energy is 0.586 eV.

(This output is printed above, under “Core-level photoemission of Cs5NaSb2O8, polymorph F1”.)

A hole in O1's 1s shell, on a 2×2×2 mesh. The settings with the hole are below, and then the last cycles without it and with it.

(This output is printed above, under “Core-level photoemission of Cs5NaSb2O8, polymorph F1”.)

The transitions use 1020 bands on a 3×3×3 mesh, and are amplified 10000 times. These are VASP's rows round the strongest, with the energy in eV on its own scale and ε₂ along xx, yy and zz, cut of the off-diagonal columns, which aren't used:

```
    517.795409805293      0.000939218779      0.079379473528      0.000206250381
    517.816061525231      0.004068998699      0.345264386081      0.000898679263
    517.836713245169      0.014049774057      1.196397441724      0.003118562946
    517.857364965108      0.037819098562      3.229262256241      0.008425491667
    517.878016685046      0.077257923867      6.609707024743      0.017254314916
    517.898668404984      0.117233831317     10.043845116022      0.026224634633
    517.919320124922      0.130330147120     11.177738625161      0.029186354549
    517.939971844861      0.105303565057      9.039175539737      0.023600865914
    517.960623564799      0.061556788810      5.287928715085      0.013804943068
    517.981275284737      0.025962999908      2.231777452141      0.005825560815
    518.001927004675      0.007886080778      0.678285364202      0.001770237022
    518.022578724614      0.001722423158      0.148223676428      0.000386782403
    518.043230444552      0.000270152460      0.023258712357      0.000060682749
```

In the strongest row the mean of xx, yy and zz is 3.78, so before any further broadening σ = 517.9 eV × (3.78/10000) × 1430 Å³/(ħc = 1973.3 eV Å) = 14.2 Mb, as 1 Å² is 100 Mb. The table's scale differs from the bands' by a constant, and on theirs that row is at 3.22 eV.

With the PAW file's arbitrary constant, the hole changes the energy by (-1152.561) − (-1022.774) = -129.787 eV, and the lowest empty level is at 3.167 eV. So on the scale with that constant, which isn't the photon's energy, the transitions begin at -126.620 eV. This site stands for O1.

A hole in O4's 1s shell, on a 2×2×2 mesh. The settings with the hole are below, and then the last cycles without it and with it.

(This output is printed above, under “Core-level photoemission of Cs5NaSb2O8, polymorph F1”.)

The transitions use 1020 bands on a 3×3×3 mesh, and are amplified 10000 times. These are VASP's rows round the strongest, with the energy in eV on its own scale and ε₂ along xx, yy and zz, cut of the off-diagonal columns, which aren't used:

```
    517.702881301196      0.006973966532      0.007951733452      0.020465954370
    517.723552768206      0.033844972596      0.038582515327      0.099233973441
    517.744224235217      0.131432837011      0.149800420409      0.385034919232
    517.764895702227      0.402245593649      0.458379947116      1.177589668582
    517.785567169238      0.944658739661      1.076345063769      2.764222878459
    517.806238636249      1.660721242542      1.892038844412      4.858022590772
    517.826910103259      2.148110427751      2.447127131783      6.282438008544
    517.847581570270      2.023275182965      2.304770703557      5.916448837243
    517.868253037280      1.379606152327      1.571464877687      4.033766688264
    517.888924504291      0.678742575556      0.773097267023      1.984356027249
    517.909595971301      0.240431313718      0.273842992427      0.702863597369
    517.930267438312      0.061227253816      0.069733052940      0.178976381895
    517.950938905322      0.011194493990      0.012749208121      0.032721339652
```

In the strongest row the mean of xx, yy and zz is 3.63, so before any further broadening σ = 517.8 eV × (3.63/10000) × 1430 Å³/(ħc = 1973.3 eV Å) = 13.6 Mb, as 1 Å² is 100 Mb. The table's scale differs from the bands' by a constant, and on theirs that row is at 3.12 eV.

With the PAW file's arbitrary constant, the hole changes the energy by (-1152.417) − (-1022.774) = -129.643 eV, and the lowest empty level is at 3.085 eV. So on the scale with that constant, which isn't the photon's energy, the transitions begin at -126.559 eV. This site stands for O4, O6.

A hole in O5's 1s shell, on a 2×2×2 mesh. The settings with the hole are below, and then the last cycles without it and with it.

(This output is printed above, under “Core-level photoemission of Cs5NaSb2O8, polymorph F1”.)

The transitions use 1020 bands on a 3×3×3 mesh, and are amplified 10000 times. These are VASP's rows round the strongest, with the energy in eV on its own scale and ε₂ along xx, yy and zz, cut of the off-diagonal columns, which aren't used:

```
    517.762276888942      0.006988881329      0.005703230003      0.059664631472
    517.782947363226      0.030450630613      0.024863241160      0.259781979841
    517.803617837509      0.106141552481      0.086710592460      0.905025272629
    517.824288311793      0.289255761628      0.236397346113      2.465511178514
    517.844958786077      0.598989840240      0.489669962870      5.104678696212
    517.865629260361      0.921409884878      0.753397669582      7.851877428063
    517.886299734644      1.037793095045      0.848686738244      8.843595972932
    517.906970208928      0.848817967560      0.694230028901      7.233400585013
    517.927640683212      0.501850496207      0.410494515205      4.276785249462
    517.948311157496      0.213903065121      0.174980092047      1.822960102467
    517.968981631779      0.065606888651      0.053672933080      0.559148511815
    517.989652106063      0.014459122973      0.011829823659      0.123235903566
    518.010322580347      0.002286830977      0.001871101421      0.019491570453
```

In the strongest row the mean of xx, yy and zz is 3.58, so before any further broadening σ = 517.9 eV × (3.58/10000) × 1430 Å³/(ħc = 1973.3 eV Å) = 13.4 Mb, as 1 Å² is 100 Mb. The table's scale differs from the bands' by a constant, and on theirs that row is at 3.18 eV.

With the PAW file's arbitrary constant, the hole changes the energy by (-1152.416) − (-1022.772) = -129.644 eV, and the lowest empty level is at 3.134 eV. So on the scale with that constant, which isn't the photon's energy, the transitions begin at -126.510 eV. This site stands for O3, O5.

A hole in O8's 1s shell, on a 2×2×2 mesh. The settings with the hole are below, and then the last cycles without it and with it.

(This output is printed above, under “Core-level photoemission of Cs5NaSb2O8, polymorph F1”.)

The transitions use 1020 bands on a 3×3×3 mesh, and are amplified 10000 times. These are VASP's rows round the strongest, with the energy in eV on its own scale and ε₂ along xx, yy and zz, cut of the off-diagonal columns, which aren't used:

```
    517.798836878292      0.118107929517      0.001446124930      0.000097956026
    517.819489895382      0.485011545035      0.005918319736      0.000402850852
    517.840142912471      1.580294138380      0.019227163712      0.001313907577
    517.860795929560      3.984458553739      0.048372130803      0.003314321775
    517.881448946649      7.573641550611      0.091802425998      0.006300021803
    517.902101963739     10.645096827671      0.128886446995      0.008852741419
    517.922754980828     10.932175605369      0.132246050527      0.009087704667
    517.943407997917      8.147133525153      0.098483622926      0.006769112258
    517.964061015007      4.388761539525      0.053018222732      0.003644405934
    517.984714032096      1.704732063491      0.020582279906      0.001414780405
    518.005367049185      0.476630401204      0.005751738180      0.000395330939
    518.026020066275      0.095782016654      0.001155328672      0.000079398558
    518.046673083364      0.013816244434      0.000166586210      0.000011446571
```

In the strongest row the mean of xx, yy and zz is 3.69, so before any further broadening σ = 517.9 eV × (3.69/10000) × 1430 Å³/(ħc = 1973.3 eV Å) = 13.9 Mb, as 1 Å² is 100 Mb. The table's scale differs from the bands' by a constant, and on theirs that row is at 3.22 eV.

With the PAW file's arbitrary constant, the hole changes the energy by (-1152.566) − (-1022.774) = -129.791 eV, and the lowest empty level is at 3.165 eV. So on the scale with that constant, which isn't the photon's energy, the transitions begin at -126.626 eV. This site stands for O2, O7, O8.

A hole in Na1's 1s shell, on a 2×2×2 mesh. The settings with the hole are below, and then the last cycles without it and with it.

(This output is printed above, under “Core-level photoemission of Cs5NaSb2O8, polymorph F1”.)

The transitions use 1020 bands on a 3×3×3 mesh, and are amplified 40000 times. These are VASP's rows round the strongest, with the energy in eV on its own scale and ε₂ along xx, yy and zz, cut of the off-diagonal columns, which aren't used:

```
   1039.838765520773      0.000021450511      0.001024721622      0.168846467173
   1039.863941657421      0.000074497430      0.001788073476      0.329854287745
   1039.889117794069      0.000218176553      0.002580586177      0.580702006261
   1039.914293930717      0.000457054420      0.003714758879      0.986610825107
   1039.939470067365      0.000657676093      0.004947107433      1.437390783845
   1039.964646204013      0.000715222220      0.005397934386      1.722351211178
   1039.989822340661      0.000684261455      0.004917554305      1.746546182530
   1040.014998477309      0.000570459208      0.003767125355      1.422067036119
   1040.040174613956      0.000353368164      0.002195878667      0.831203712614
   1040.065350750604      0.000147168755      0.000874006620      0.322134121201
   1040.090526887252      0.000044170526      0.000224577010      0.079828698922
   1040.115703023900      0.000016107806      0.000039001923      0.012522722623
   1040.140879160548      0.000024800503      0.000034330022      0.001817154370
```

In the strongest row the mean of xx, yy and zz is 0.584, so before any further broadening σ = 1040.0 eV × (0.584/40000) × 1430 Å³/(ħc = 1973.3 eV Å) = 1.1 Mb, as 1 Å² is 100 Mb. The table's scale differs from the bands' by a constant, and on theirs that row is at 6.24 eV.

With the PAW file's arbitrary constant, the hole changes the energy by (-1207.389) − (-1022.683) = -184.706 eV, and the lowest empty level is at 3.898 eV. So on the scale with that constant, which isn't the photon's energy, the transitions begin at -180.807 eV. This site stands for Na1.

The K edge of Sb1 gave nothing, since it stopped with an error.

A hole in Cs2's 1s shell, on a 2×2×2 mesh. The settings with the hole are below, and then the last cycles without it and with it.

```
ENCUT = 450
LREAL = Auto
NBANDS = 218
ISMEAR = 0
SIGMA = 0.03
METAGGA = R2SCAN
ICORELEVEL = 2
CLNT = 4
CLN = 1
CLL = 0
CLZ = 1
NELECT = 416.0

       N       E                     dE             d eps       ncg     rms          rms(c)
DAV:   8    -0.102446088966E+04    0.21211E-03   -0.13612E-03  4425   0.105E-01    0.241E-02
DAV:   9    -0.102446093359E+04   -0.43934E-04   -0.13964E-04  2610   0.254E-02
   1 F= -.10244609E+04 E0= -.10244609E+04  d E =-.912904E-17
the core state eigenenergies are
  45-  1s -35916.1120  2s  -5656.1954  2p  -5079.8317  3s  -1182.0712  3p   -995.4222
       3d   -721.7884  4s   -222.4418  4p   -162.1707  4d    -73.8741

       N       E                     dE             d eps       ncg     rms          rms(c)
DAV:  24    -0.445191700388E+03   -0.14161E-03   -0.15934E-03  4440   0.967E-02    0.356E-01
DAV:  25    -0.445191746241E+03   -0.45854E-04   -0.25511E-04  3270   0.376E-02
   1 F= -.44519175E+03 E0= -.44519175E+03  d E =-.128673E-13
```

The transitions use 1020 bands on a 3×3×3 mesh, and are amplified 5e+07 times. These are VASP's rows round the strongest, with the energy in eV on its own scale and ε₂ along xx, yy and zz, cut of the off-diagonal columns, which aren't used:

```
  35796.911953313371      0.064452497031      0.049299641845      0.003882386417
  35796.936728978741      0.148668003848      0.111950085545      0.009324614836
  35796.961504644110      0.251091284807      0.190215440040      0.016261702544
  35796.986280309480      0.313871059032      0.242871740181      0.023233735131
  35797.011055974857      0.321046283880      0.262571470176      0.035275252680
  35797.035831640227      0.326507329145      0.297988520231      0.059356872944
  35797.060607305597      0.344539416920      0.351144672397      0.088189031084
  35797.085382970967      0.319432929444      0.353729439019      0.103859614147
  35797.110158636337      0.236065033623      0.287957826957      0.098723721307
  35797.134934301706      0.142511022870      0.205432963335      0.078702766589
  35797.159709967083      0.076764262335      0.138595759982      0.053084029128
  35797.184485632453      0.039818781090      0.085450331978      0.029708305686
  35797.209261297823      0.020325725277      0.046316804813      0.013949108316
```

In the strongest row the mean of xx, yy and zz is 0.261, so before any further broadening σ = 35797.1 eV × (0.261/5e+07) × 1430 Å³/(ħc = 1973.3 eV Å) = 0.0136 Mb, as 1 Å² is 100 Mb. The table's scale differs from the bands' by a constant, and on theirs that row is at 6.45 eV.

With the PAW file's arbitrary constant, the hole changes the energy by (-445.192) − (-1024.461) = 579.269 eV, and the lowest empty level is at 4.218 eV. So on the scale with that constant, which isn't the photon's energy, the transitions begin at 583.487 eV. This site stands for Cs1, Cs2.

A hole in Cs3's 1s shell, on a 2×2×2 mesh. The settings with the hole are below, and then the last cycles without it and with it.

```
ENCUT = 450
LREAL = Auto
NBANDS = 218
ISMEAR = 0
SIGMA = 0.03
METAGGA = R2SCAN
ICORELEVEL = 2
CLNT = 4
CLN = 1
CLL = 0
CLZ = 1
NELECT = 416.0

       N       E                     dE             d eps       ncg     rms          rms(c)
DAV:   8    -0.102445626382E+04    0.13953E-03   -0.10506E-03  4215   0.894E-02    0.295E-02
DAV:   9    -0.102445628267E+04   -0.18850E-04   -0.13518E-04  2595   0.254E-02
   1 F= -.10244563E+04 E0= -.10244563E+04  d E =-.157346E-13
the core state eigenenergies are
  45-  1s -35916.2250  2s  -5656.3062  2p  -5079.9430  3s  -1182.1771  3p   -995.5280
       3d   -721.8948  4s   -222.5387  4p   -162.2666  4d    -73.9679

       N       E                     dE             d eps       ncg     rms          rms(c)
DAV:  28    -0.444999294732E+03   -0.69248E-04   -0.10095E-04  2325   0.242E-02    0.237E-01
DAV:  29    -0.444999279359E+03    0.15373E-04   -0.16073E-05  2160   0.915E-03
   1 F= -.44499928E+03 E0= -.44499928E+03  d E =-.322980E-14
```

The transitions use 1020 bands on a 3×3×3 mesh, and are amplified 5e+07 times. These are VASP's rows round the strongest, with the energy in eV on its own scale and ε₂ along xx, yy and zz, cut of the off-diagonal columns, which aren't used:

```
  35797.562170173456      0.442149297897      0.384975826631      0.014136948558
  35797.586947592492      0.480997844631      0.364129335176      0.014594144263
  35797.611725011528      0.483055066012      0.411875927751      0.014754454011
  35797.636502430563      0.471464212506      0.536239051169      0.013648101189
  35797.661279849599      0.504309425811      0.686672838730      0.012022870743
  35797.686057268635      0.608957177208      0.783617041651      0.011958954231
  35797.710834687670      0.737597075956      0.794813477932      0.014756000084
  35797.735612106706      0.785624284134      0.739221813250      0.020633860667
  35797.760389525742      0.701987461060      0.639590737189      0.026973291012
  35797.785166944777      0.558708636930      0.529856173457      0.028501547189
  35797.809944363813      0.463073228641      0.442416115881      0.023598206929
  35797.834721782856      0.422117049685      0.366429195199      0.016766023694
  35797.859499201892      0.377982712571      0.287054513689      0.013240778514
```

In the strongest row the mean of xx, yy and zz is 0.516, so before any further broadening σ = 35797.7 eV × (0.516/5e+07) × 1430 Å³/(ħc = 1973.3 eV Å) = 0.0268 Mb, as 1 Å² is 100 Mb. The table's scale differs from the bands' by a constant, and on theirs that row is at 7.10 eV.

With the PAW file's arbitrary constant, the hole changes the energy by (-444.999) − (-1024.456) = 579.457 eV, and the lowest empty level is at 4.177 eV. So on the scale with that constant, which isn't the photon's energy, the transitions begin at 583.634 eV. This site stands for Cs3.

A hole in Cs4's 1s shell, on a 2×2×2 mesh. The settings with the hole are below, and then the last cycles without it and with it.

```
ENCUT = 450
LREAL = Auto
NBANDS = 218
ISMEAR = 0
SIGMA = 0.03
METAGGA = R2SCAN
ICORELEVEL = 2
CLNT = 4
CLN = 1
CLL = 0
CLZ = 1
NELECT = 416.0

       N       E                     dE             d eps       ncg     rms          rms(c)
DAV:   7    -0.102446232394E+04   -0.12318E-03   -0.14530E-03  4200   0.901E-02    0.607E-02
DAV:   8    -0.102446229290E+04    0.31038E-04   -0.53357E-04  3780   0.647E-02
   1 F= -.10244623E+04 E0= -.10244623E+04  d E =-.341277E-13
the core state eigenenergies are
  45-  1s -35915.6460  2s  -5655.7327  2p  -5079.3686  3s  -1181.6146  3p   -994.9654
       3d   -721.3310  4s   -221.9954  4p   -161.7253  4d    -73.4312

       N       E                     dE             d eps       ncg     rms          rms(c)
DAV:  17    -0.445660515988E+03    0.43992E-03   -0.20830E-03  4815   0.109E-01    0.453E-01
DAV:  18    -0.445660478163E+03    0.37825E-04   -0.37327E-04  3825   0.399E-02
   1 F= -.44566048E+03 E0= -.44566048E+03  d E =-.805174E-22
```

The transitions use 1020 bands on a 3×3×3 mesh, and are amplified 5e+07 times. These are VASP's rows round the strongest, with the energy in eV on its own scale and ε₂ along xx, yy and zz, cut of the off-diagonal columns, which aren't used:

```
  35804.833292470859      0.232805221379      0.114376055234      0.341994471174
  35804.858065355897      0.249393053389      0.120248157348      0.326615624216
  35804.882838240934      0.220659755400      0.125625213490      0.244283164238
  35804.907611125971      0.186025520958      0.159386332797      0.183171007225
  35804.932384011016      0.187234814015      0.244619895686      0.184371758479
  35804.957156896053      0.220528738682      0.360690017379      0.226900727809
  35804.981929781090      0.225619329905      0.413259341441      0.255417406742
  35805.006702666127      0.175661296294      0.347710284845      0.254862079457
  35805.031475551172      0.118824582174      0.242781574397      0.264778137484
  35805.056248436209      0.094851861167      0.195268366375      0.292083254167
  35805.081021321246      0.097078917884      0.222511259409      0.313727776474
  35805.105794206283      0.112703611058      0.289086400003      0.329405841616
  35805.130567091321      0.133234809952      0.334289301041      0.331477165821
```

In the strongest row the mean of xx, yy and zz is 0.298, so before any further broadening σ = 35805.0 eV × (0.298/5e+07) × 1430 Å³/(ħc = 1973.3 eV Å) = 0.0155 Mb, as 1 Å² is 100 Mb. The table's scale differs from the bands' by a constant, and on theirs that row is at 14.37 eV.

With the PAW file's arbitrary constant, the hole changes the energy by (-445.660) − (-1024.462) = 578.802 eV, and the lowest empty level is at 4.245 eV. So on the scale with that constant, which isn't the photon's energy, the transitions begin at 583.047 eV. This site stands for Cs4.

A hole in Cs5's 1s shell, on a 2×2×2 mesh. The settings with the hole are below, and then the last cycles without it and with it.

```
ENCUT = 450
LREAL = Auto
NBANDS = 218
ISMEAR = 0
SIGMA = 0.03
METAGGA = R2SCAN
ICORELEVEL = 2
CLNT = 4
CLN = 1
CLL = 0
CLZ = 1
NELECT = 416.0

       N       E                     dE             d eps       ncg     rms          rms(c)
DAV:   7    -0.102446238123E+04   -0.14565E-03   -0.15678E-03  4215   0.943E-02    0.653E-02
DAV:   8    -0.102446233157E+04    0.49668E-04   -0.56533E-04  3870   0.664E-02
   1 F= -.10244623E+04 E0= -.10244623E+04  d E =-.302832E-14
the core state eigenenergies are
  45-  1s -35915.6548  2s  -5655.7414  2p  -5079.3773  3s  -1181.6233  3p   -994.9742
       3d   -721.3397  4s   -222.0040  4p   -161.7340  4d    -73.4399

       N       E                     dE             d eps       ncg     rms          rms(c)
DAV:  25    -0.445653827630E+03   -0.22386E-03   -0.50136E-04  3885   0.509E-02    0.213E-01
DAV:  26    -0.445653803097E+03    0.24534E-04   -0.37954E-05  2160   0.144E-02
   1 F= -.44565380E+03 E0= -.44565380E+03  d E =-.107618E-18
```

The transitions use 1020 bands on a 3×3×3 mesh, and are amplified 5e+07 times. These are VASP's rows round the strongest, with the energy in eV on its own scale and ε₂ along xx, yy and zz, cut of the off-diagonal columns, which aren't used:

```
  35804.909738753755      0.103352844901      0.230501847164      0.174463478887
  35804.934511482679      0.136552021193      0.214697300611      0.145892270288
  35804.959284211604      0.208938089298      0.196476638077      0.182755210509
  35804.984056940521      0.296258203195      0.184344682326      0.258355065465
  35805.008829669445      0.347296808595      0.172903284187      0.326748612096
  35805.033602398362      0.359955709549      0.174085617471      0.364449535529
  35805.058375127286      0.357456047454      0.190481588870      0.392307365953
  35805.083147856210      0.328924555817      0.193337832348      0.411896059259
  35805.107920585127      0.285937964709      0.163718178346      0.375923631439
  35805.132693314052      0.269360625427      0.120197471107      0.284443036336
  35805.157466042976      0.279155305901      0.089655542868      0.200283892586
  35805.182238771893      0.289146420707      0.075310467331      0.158880769865
  35805.207011500817      0.290866547388      0.072103417709      0.159466835437
```

In the strongest row the mean of xx, yy and zz is 0.313, so before any further broadening σ = 35805.1 eV × (0.313/5e+07) × 1430 Å³/(ħc = 1973.3 eV Å) = 0.0163 Mb, as 1 Å² is 100 Mb. The table's scale differs from the bands' by a constant, and on theirs that row is at 14.45 eV.

With the PAW file's arbitrary constant, the hole changes the energy by (-445.654) − (-1024.462) = 578.809 eV, and the lowest empty level is at 4.246 eV. So on the scale with that constant, which isn't the photon's energy, the transitions begin at 583.054 eV. This site stands for Cs5.

### Cs3SbO4, a competing phase

Within 0.02 Å its space group is Pnma, and its cell of 32 atoms has these vectors in Å, which fix x, y and z: a₁ = (0.0000, 0.0000, -6.8019); a₂ = (0.0000, -9.1547, 0.0000); a₃ = (-12.7874, 0.0000, 0.0000). Each atom's number in VASP's tables for this cell (a supercell has its own), its site and its fractional coordinates are:

(This output is printed above, under “NMR shieldings of Cs5NaSb2O8, polymorph F1”.)

(This table is printed above, under “NMR shieldings of Cs5NaSb2O8, polymorph F1”.)

Its holes are made in a supercell of 64 atoms, in which a hole's images lie at least 11.4 Å away. The electron leaves the cell, whose charge a uniform background cancels.

With this electronic permittivity, from r²SCAN for independent particles, the images' energy is 0.562 eV.

(This output is printed above, under “Core-level photoemission of Cs5NaSb2O8, polymorph F1”.)

A hole in O1's 1s shell, on a 2×2×2 mesh. The settings with the hole are below, and then the last cycles without it and with it.

(This output is printed above, under “Core-level photoemission of Cs5NaSb2O8, polymorph F1”.)

The transitions use 1140 bands on a 3×3×2 mesh, and are amplified 10000 times. These are VASP's rows round the strongest, with the energy in eV on its own scale and ε₂ along xx, yy and zz, cut of the off-diagonal columns, which aren't used:

```
    517.653447260628      0.068265331841      0.000000429615      0.035090464208
    517.674242018569      0.286124881104      0.000002447644      0.147016280736
    517.695036776510      0.931696781105      0.000009920917      0.478571068456
    517.715831534452      2.329016200307      0.000028612745      1.196069689013
    517.736626292393      4.388752207726      0.000058726487      2.253607635355
    517.757421050334      6.126589515779      0.000085788549      3.145829590672
    517.778215808275      6.252556515113      0.000089205106      3.210453972364
    517.799010566217      4.623783501375      0.000066031101      2.374129086749
    517.819805324158      2.463699289203      0.000034795826      1.265011610046
    517.840600082099      0.942495503086      0.000013053709      0.483934689306
    517.861394840040      0.258258607022      0.000003486290      0.132606085814
    517.882189597981      0.050605450575      0.000000662821      0.025984114539
    517.902984355923      0.007082033753      0.000000089701      0.003636400349
```

In the strongest row the mean of xx, yy and zz is 3.15, so before any further broadening σ = 517.8 eV × (3.15/10000) × 1593 Å³/(ħc = 1973.3 eV Å) = 13.2 Mb, as 1 Å² is 100 Mb. The table's scale differs from the bands' by a constant, and on theirs that row is at 3.07 eV.

With the PAW file's arbitrary constant, the hole changes the energy by (-1237.177) − (-1107.637) = -129.540 eV, and the lowest empty level is at 3.026 eV. So on the scale with that constant, which isn't the photon's energy, the transitions begin at -126.514 eV. This site stands for O1.

A hole in O2's 1s shell, on a 2×2×2 mesh. The settings with the hole are below, and then the last cycles without it and with it.

(This output is printed above, under “Core-level photoemission of Cs5NaSb2O8, polymorph F1”.)

The transitions use 1140 bands on a 3×3×2 mesh, and are amplified 10000 times. These are VASP's rows round the strongest, with the energy in eV on its own scale and ε₂ along xx, yy and zz, cut of the off-diagonal columns, which aren't used:

```
    517.592336200627      0.011419133631      0.000000069079      0.008596165302
    517.613131445643      0.062611316236      0.000000529872      0.047138008267
    517.633926690659      0.264714064081      0.000002887410      0.199329095091
    517.654721935675      0.861375297422      0.000011178924      0.648760636624
    517.675517180691      2.131610195778      0.000030753695      1.605872475736
    517.696312425707      3.947261069998      0.000060125261      2.974497706254
    517.717107670724      5.388242539138      0.000083548041      4.061412600379
    517.737902915740      5.360663841149      0.000082525853      4.041625346625
    517.758698160756      3.856995581326      0.000057952023      2.908632439494
    517.779493405772      1.996963175549      0.000028934521      1.506283432612
    517.800288650788      0.741638941557      0.000010272355      0.559526747083
    517.821083895804      0.197151434773      0.000002593333      0.148769733882
    517.841879140820      0.037458440179      0.000000465586      0.028271253026
```

In the strongest row the mean of xx, yy and zz is 3.15, so before any further broadening σ = 517.7 eV × (3.15/10000) × 1593 Å³/(ħc = 1973.3 eV Å) = 13.2 Mb, as 1 Å² is 100 Mb. The table's scale differs from the bands' by a constant, and on theirs that row is at 3.01 eV.

With the PAW file's arbitrary constant, the hole changes the energy by (-1237.172) − (-1107.638) = -129.534 eV, and the lowest empty level is at 2.986 eV. So on the scale with that constant, which isn't the photon's energy, the transitions begin at -126.548 eV. This site stands for O2.

A hole in O3's 1s shell, on a 2×2×2 mesh. The settings with the hole are below, and then the last cycles without it and with it.

(This output is printed above, under “Core-level photoemission of Cs5NaSb2O8, polymorph F1”.)

The transitions use 1140 bands on a 3×3×2 mesh, and are amplified 10000 times. These are VASP's rows round the strongest, with the energy in eV on its own scale and ε₂ along xx, yy and zz, cut of the off-diagonal columns, which aren't used:

```
    517.519292395049      0.000010162537      0.061839420951      0.025809956164
    517.540067644443      0.000046038165      0.276175482341      0.115117900676
    517.560842893837      0.000159980311      0.946695510259      0.394121014411
    517.581618143231      0.000421011308      2.462783591134      1.024211438319
    517.602393392625      0.000825802370      4.787718339483      1.989470029152
    517.623168642020      0.001190239986      6.855545040463      2.847000846388
    517.643943891414      0.001247303863      7.150739640712      2.968273212809
    517.664719140808      0.000943636360      5.392050092647      2.237507300710
    517.685494390202      0.000513054557      2.924903967745      1.213429907168
    517.706269639596      0.000199896302      1.137776144478      0.471929042484
    517.727044888990      0.000055708325      0.316734403386      0.131355766453
    517.747820138384      0.000011090532      0.063009931205      0.026128203651
    517.768595387778      0.000001575743      0.008948251518      0.003710179556
```

In the strongest row the mean of xx, yy and zz is 3.37, so before any further broadening σ = 517.6 eV × (3.37/10000) × 1593 Å³/(ħc = 1973.3 eV Å) = 14.1 Mb, as 1 Å² is 100 Mb. The table's scale differs from the bands' by a constant, and on theirs that row is at 2.94 eV.

With the PAW file's arbitrary constant, the hole changes the energy by (-1237.196) − (-1107.640) = -129.557 eV, and the lowest empty level is at 2.896 eV. So on the scale with that constant, which isn't the photon's energy, the transitions begin at -126.661 eV. This site stands for O3.

The K edge of Sb1 gave nothing, since it stopped with an error.

A hole in Cs1's 1s shell, on a 2×2×2 mesh. The settings with the hole are below, and then the last cycles without it and with it.

```
ENCUT = 450
LREAL = Auto
NBANDS = 234
ISMEAR = 0
SIGMA = 0.03
METAGGA = R2SCAN
ICORELEVEL = 2
CLNT = 3
CLN = 1
CLL = 0
CLZ = 1
NELECT = 448.0

       N       E                     dE             d eps       ncg     rms          rms(c)
DAV:   8    -0.110932496908E+04    0.52110E-04   -0.68180E-04  3840   0.714E-02    0.229E-02
DAV:   9    -0.110932498704E+04   -0.17956E-04   -0.10618E-04  2625   0.242E-02
   1 F= -.11093250E+04 E0= -.11093250E+04  d E =-.131562E-16
the core state eigenenergies are
  41-  1s -35916.2310  2s  -5656.3144  2p  -5079.9507  3s  -1182.1908  3p   -995.5417
       3d   -721.9078  4s   -222.5623  4p   -162.2912  4d    -73.9948

       N       E                     dE             d eps       ncg     rms          rms(c)
DAV:  20    -0.529874051707E+03   -0.10623E-03   -0.26161E-03  4440   0.109E-01    0.509E-02
DAV:  21    -0.529874045793E+03    0.59138E-05   -0.15822E-04  2925   0.276E-02
   1 F= -.52987405E+03 E0= -.52987405E+03  d E =-.122592E-29
```

The transitions use 1140 bands on a 3×3×2 mesh, and are amplified 5e+07 times. These are VASP's rows round the strongest, with the energy in eV on its own scale and ε₂ along xx, yy and zz, cut of the off-diagonal columns, which aren't used:

```
  35795.488163506903      0.032323494599      0.065136333414      0.147037038240
  35795.512945602306      0.036390289811      0.068015542397      0.146499747854
  35795.537727697709      0.053300499115      0.088544040245      0.160111502617
  35795.562509793112      0.081987775502      0.153813127098      0.179400894043
  35795.587291888514      0.113705851719      0.295827161549      0.203363626794
  35795.612073983924      0.130277019167      0.472634485375      0.218677203762
  35795.636856079327      0.114553916662      0.541093739872      0.192045162542
  35795.661638174730      0.075588474817      0.432377191696      0.126370479942
  35795.686420270133      0.043803804925      0.254547576180      0.071095132752
  35795.711202365535      0.035940898747      0.130768291043      0.059212105544
  35795.735984460938      0.042287597135      0.083794361066      0.078448937392
  35795.760766556341      0.045668881481      0.079455290693      0.098788531165
  35795.785548651744      0.042739630086      0.081370059443      0.113581258507
```

In the strongest row the mean of xx, yy and zz is 0.283, so before any further broadening σ = 35795.6 eV × (0.283/5e+07) × 1593 Å³/(ħc = 1973.3 eV Å) = 0.0163 Mb, as 1 Å² is 100 Mb. The table's scale differs from the bands' by a constant, and on theirs that row is at 5.02 eV.

With the PAW file's arbitrary constant, the hole changes the energy by (-529.874) − (-1109.325) = 579.451 eV, and the lowest empty level is at 3.990 eV. So on the scale with that constant, which isn't the photon's energy, the transitions begin at 583.441 eV. This site stands for Cs1.

A hole in Cs2's 1s shell, on a 2×2×2 mesh. The settings with the hole are below, and then the last cycles without it and with it.

```
ENCUT = 450
LREAL = Auto
NBANDS = 234
ISMEAR = 0
SIGMA = 0.03
METAGGA = R2SCAN
ICORELEVEL = 2
CLNT = 3
CLN = 1
CLL = 0
CLZ = 1
NELECT = 448.0

       N       E                     dE             d eps       ncg     rms          rms(c)
DAV:   7    -0.110932836525E+04   -0.16055E-03   -0.85487E-04  2955   0.631E-02    0.560E-02
DAV:   8    -0.110932833270E+04    0.32547E-04   -0.27345E-04  2565   0.488E-02
   1 F= -.11093283E+04 E0= -.11093283E+04  d E =-.178562E-16
the core state eigenenergies are
  41-  1s -35916.1779  2s  -5656.2619  2p  -5079.8981  3s  -1182.1398  3p   -995.4907
       3d   -721.8567  4s   -222.5139  4p   -162.2432  4d    -73.9474

       N       E                     dE             d eps       ncg     rms          rms(c)
DAV:  20    -0.529976617033E+03   -0.83899E-04   -0.24062E-03  3330   0.116E-01    0.172E-01
DAV:  21    -0.529976581893E+03    0.35139E-04   -0.44822E-04  2700   0.498E-02
   1 F= -.52997658E+03 E0= -.52997658E+03  d E =-.305572E-15
```

The transitions use 1140 bands on a 3×3×2 mesh, and are amplified 5e+07 times. These are VASP's rows round the strongest, with the energy in eV on its own scale and ε₂ along xx, yy and zz, cut of the off-diagonal columns, which aren't used:

```
  35805.581185529809      0.058421894296      0.237309330799      0.072243063684
  35805.605965962772      0.056815831307      0.219026577947      0.088143914693
  35805.630746395735      0.071558504835      0.219478656228      0.122455395930
  35805.655526828705      0.105094946640      0.232982883837      0.162626484283
  35805.680307261668      0.156858539981      0.234683874684      0.218821086566
  35805.705087694630      0.215131515858      0.223348600408      0.288519317797
  35805.729868127601      0.256242031619      0.217045086512      0.321932382747
  35805.754648560564      0.259341496873      0.228203516739      0.298663427845
  35805.779428993526      0.220586833903      0.252559767276      0.256424570997
  35805.804209426489      0.153798980989      0.261083090995      0.215534435417
  35805.828989859459      0.091508875951      0.232746600749      0.174271109495
  35805.853770292422      0.064087453869      0.180876919095      0.150636366905
  35805.878550725385      0.069453968648      0.131111162485      0.157361414603
```

In the strongest row the mean of xx, yy and zz is 0.265, so before any further broadening σ = 35805.7 eV × (0.265/5e+07) × 1593 Å³/(ħc = 1973.3 eV Å) = 0.0153 Mb, as 1 Å² is 100 Mb. The table's scale differs from the bands' by a constant, and on theirs that row is at 15.12 eV.

With the PAW file's arbitrary constant, the hole changes the energy by (-529.977) − (-1109.328) = 579.352 eV, and the lowest empty level is at 3.985 eV. So on the scale with that constant, which isn't the photon's energy, the transitions begin at 583.337 eV. This site stands for Cs2.

### Na3SbO4, a competing phase

Within 0.02 Å its space group is P2/c, and its cell of 16 atoms has these vectors in Å, which fix x, y and z: a₁ = (-1.7925, 0.0000, 5.1034); a₂ = (5.7335, 0.0000, -0.0108); a₃ = (0.0000, 6.5286, 0.0000). Each atom's number in VASP's tables for this cell (a supercell has its own), its site and its fractional coordinates are:

(This output is printed above, under “NMR shieldings of Cs5NaSb2O8, polymorph F1”.)

(This table is printed above, under “NMR shieldings of Cs5NaSb2O8, polymorph F1”.)

Its holes are made in a supercell of 48 atoms, in which a hole's images lie at least 8.5 Å away. The electron leaves the cell, whose charge a uniform background cancels.

With this electronic permittivity, from r²SCAN for independent particles, the images' energy is 0.802 eV.

(This output is printed above, under “Core-level photoemission of Cs5NaSb2O8, polymorph F1”.)

A hole in O1's 1s shell, on a 3×2×2 mesh. The settings with the hole are below, and then the last cycles without it and with it.

(This output is printed above, under “Core-level photoemission of Cs5NaSb2O8, polymorph F1”.)

The transitions use 432 bands on a 4×4×3 mesh, and are amplified 10000 times. These are VASP's rows round the strongest, with the energy in eV on its own scale and ε₂ along xx, yy and zz, cut of the off-diagonal columns, which aren't used:

```
    520.632341428296      0.282235946744      0.774295398252      0.526751114242
    520.652659578986      0.385392261265      1.076405515830      0.704587207125
    520.672977729676      0.606643215525      1.707217898948      1.086009218108
    520.693295880366      0.878396618768      2.472951133202      1.541889898711
    520.713614031056      1.093715271714      3.078603931210      1.878813652516
    520.733932181747      1.216515237768      3.429576469156      2.035650326668
    520.754250332437      1.286133307913      3.634655108345      2.093732391372
    520.774568483127      1.287582811074      3.642600635902      2.051754752983
    520.794886633817      1.128936010827      3.191251801203      1.774401887387
    520.815204784508      0.801422641594      2.261815799855      1.247540883883
    520.835522935198      0.440829821861      1.242249727935      0.680469075611
    520.855841085888      0.184426274376      0.519174257447      0.282344754345
    520.876159236578      0.058248938370      0.163898178661      0.088457412088
```

In the strongest row the mean of xx, yy and zz is 2.34, so before any further broadening σ = 520.8 eV × (2.34/10000) × 573 Å³/(ħc = 1973.3 eV Å) = 3.53 Mb, as 1 Å² is 100 Mb. The table's scale differs from the bands' by a constant, and on theirs that row is at 6.05 eV.

With the PAW file's arbitrary constant, the hole changes the energy by (-585.154) − (-453.301) = -131.853 eV, and the lowest empty level is at 5.422 eV. So on the scale with that constant, which isn't the photon's energy, the transitions begin at -126.431 eV. This site stands for O1.

A hole in O2's 1s shell, on a 3×2×2 mesh. The settings with the hole are below, and then the last cycles without it and with it.

(This output is printed above, under “Core-level photoemission of Cs5NaSb2O8, polymorph F1”.)

The transitions use 432 bands on a 4×4×3 mesh, and are amplified 10000 times. These are VASP's rows round the strongest, with the energy in eV on its own scale and ε₂ along xx, yy and zz, cut of the off-diagonal columns, which aren't used:

```
    521.171304116942      0.109689367690      0.251948641611      0.707747162837
    521.191704729050      0.196974242110      0.456517276441      1.316994982574
    521.212105341159      0.329982201555      0.772981729603      2.301811139580
    521.232505953268      0.518745642895      1.232081186239      3.768020903809
    521.252906565376      0.736530252403      1.773556554471      5.508509753546
    521.273307177485      0.907520671934      2.208827949051      6.905606516058
    521.293707789594      0.963748676571      2.364153402497      7.420063126156
    521.314108401702      0.924336703100      2.277946711526      7.197827054211
    521.334509013811      0.882180391076      2.169530778983      6.920616528966
    521.354909625920      0.888918746993      2.172333604720      6.967536742422
    521.375310238028      0.885276807172      2.169354840943      6.945068417557
    521.395710850137      0.781554081550      1.959293492699      6.235140102987
    521.416111462245      0.577829996955      1.520469989522      4.805515772831
```

In the strongest row the mean of xx, yy and zz is 3.58, so before any further broadening σ = 521.3 eV × (3.58/10000) × 573 Å³/(ħc = 1973.3 eV Å) = 5.42 Mb, as 1 Å² is 100 Mb. The table's scale differs from the bands' by a constant, and on theirs that row is at 6.59 eV.

With the PAW file's arbitrary constant, the hole changes the energy by (-584.365) − (-453.301) = -131.064 eV, and the lowest empty level is at 5.400 eV. So on the scale with that constant, which isn't the photon's energy, the transitions begin at -125.664 eV. This site stands for O2.

A hole in Na1's 1s shell, on a 3×2×2 mesh. The settings with the hole are below, and then the last cycles without it and with it.

(This output is printed above, under “Core-level photoemission of Cs5NaSb2O8, polymorph F1”.)

The transitions use 432 bands on a 4×4×3 mesh, and are amplified 40000 times. These are VASP's rows round the strongest, with the energy in eV on its own scale and ε₂ along xx, yy and zz, cut of the off-diagonal columns, which aren't used:

```
   1051.760799703246      0.898914578845      0.825598382754      0.163556540810
   1051.785547486392      0.953320641275      0.718584248667      0.196830317941
   1051.810295269537      0.977410108938      0.529113459695      0.226238865170
   1051.835043052682      1.029904626255      0.381118039983      0.241081700629
   1051.859790835827      1.254117736304      0.333653741989      0.275366391888
   1051.884538618973      1.632148713496      0.376143875226      0.360506930527
   1051.909286402118      1.839100383596      0.449155989905      0.449810942720
   1051.934034185263      1.634148294292      0.487194760434      0.475301404672
   1051.958781968409      1.241649862399      0.483257195788      0.459608613658
   1051.983529751554      1.012991188983      0.451694477952      0.465870351435
   1052.008277534699      0.998188620949      0.395273577874      0.498049861576
   1052.033025317844      1.089759628867      0.357091793425      0.528320535345
   1052.057773100990      1.168535377381      0.381941046793      0.532727681891
```

In the strongest row the mean of xx, yy and zz is 0.913, so before any further broadening σ = 1051.9 eV × (0.913/40000) × 573 Å³/(ħc = 1973.3 eV Å) = 0.697 Mb, as 1 Å² is 100 Mb. The table's scale differs from the bands' by a constant, and on theirs that row is at 18.16 eV.

With the PAW file's arbitrary constant, the hole changes the energy by (-640.761) − (-453.194) = -187.567 eV, and the lowest empty level is at 5.627 eV. So on the scale with that constant, which isn't the photon's energy, the transitions begin at -181.940 eV. This site stands for Na1.

A hole in Na2's 1s shell, on a 3×2×2 mesh. The settings with the hole are below, and then the last cycles without it and with it.

(This output is printed above, under “Core-level photoemission of Cs5NaSb2O8, polymorph F1”.)

The transitions use 432 bands on a 4×4×3 mesh, and are amplified 40000 times. These are VASP's rows round the strongest, with the energy in eV on its own scale and ε₂ along xx, yy and zz, cut of the off-diagonal columns, which aren't used:

```
   1043.554688681769      0.044209152256      0.236921413907      1.993934648004
   1043.579541945999      0.057218460472      0.260105407975      1.745107844187
   1043.604395210230      0.088171799289      0.376263115533      1.437094048951
   1043.629248474460      0.129382029517      0.644746212605      1.164140793743
   1043.654101738691      0.174381351920      1.121459310728      1.029666760742
   1043.678955002922      0.214607322645      1.631416934576      1.084196080974
   1043.703808267152      0.218056667918      1.751234571195      1.160386978273
   1043.728661531383      0.170406397630      1.340913348850      1.084206890934
   1043.753514795613      0.110520471289      0.787640475312      0.869165473937
   1043.778368059844      0.082954316323      0.514966067137      0.643541925547
   1043.803221324075      0.100751355456      0.563114620355      0.526655775309
   1043.828074588305      0.144156139050      0.683108272444      0.531492475168
   1043.852927852536      0.180281192215      0.688558065334      0.593947469666
```

In the strongest row the mean of xx, yy and zz is 1.04, so before any further broadening σ = 1043.7 eV × (1.04/40000) × 573 Å³/(ħc = 1973.3 eV Å) = 0.79 Mb, as 1 Å² is 100 Mb. The table's scale differs from the bands' by a constant, and on theirs that row is at 9.96 eV.

With the PAW file's arbitrary constant, the hole changes the energy by (-639.864) − (-453.234) = -186.629 eV, and the lowest empty level is at 5.420 eV. So on the scale with that constant, which isn't the photon's energy, the transitions begin at -181.209 eV. This site stands for Na2.

A hole in Na3's 1s shell, on a 3×2×2 mesh. The settings with the hole are below, and then the last cycles without it and with it.

(This output is printed above, under “Core-level photoemission of Cs5NaSb2O8, polymorph F1”.)

The transitions use 432 bands on a 4×4×3 mesh, and are amplified 40000 times. These are VASP's rows round the strongest, with the energy in eV on its own scale and ε₂ along xx, yy and zz, cut of the off-diagonal columns, which aren't used:

```
   1052.112508863430      0.513328150146      1.258560700611      0.392556216594
   1052.137298027651      0.390681391513      1.050163357529      0.367277012713
   1052.162087191871      0.304413406610      0.768918461876      0.382805030026
   1052.186876356092      0.278751709646      0.662646295724      0.505544614787
   1052.211665520313      0.302239493343      0.819101524192      0.692447437461
   1052.236454684534      0.333828815530      1.176072648553      0.824642973481
   1052.261243848754      0.339199007472      1.488530708089      0.842185969757
   1052.286033012975      0.318911950036      1.517679015868      0.757258581097
   1052.310822177196      0.294290309837      1.326914439117      0.642762207082
   1052.335611341416      0.278696940851      1.121322147214      0.578454288067
   1052.360400505637      0.264307706013      0.960301274669      0.531071132951
   1052.385189669858      0.261367932890      0.835299479088      0.450012685634
   1052.409978834078      0.293113247371      0.781606776983      0.405470867371
```

In the strongest row the mean of xx, yy and zz is 0.89, so before any further broadening σ = 1052.3 eV × (0.89/40000) × 573 Å³/(ħc = 1973.3 eV Å) = 0.679 Mb, as 1 Å² is 100 Mb. The table's scale differs from the bands' by a constant, and on theirs that row is at 18.51 eV.

With the PAW file's arbitrary constant, the hole changes the energy by (-640.428) − (-453.199) = -187.229 eV, and the lowest empty level is at 5.585 eV. So on the scale with that constant, which isn't the photon's energy, the transitions begin at -181.643 eV. This site stands for Na3.

A hole in Sb1's 1s shell, on a 3×2×2 mesh. The settings with the hole are below, and then the last cycles without it and with it.

```
ENCUT = 450
LREAL = Auto
NBANDS = 109
ISMEAR = 0
SIGMA = 0.03
NELECT = 202.0
METAGGA = R2SCAN
ICORELEVEL = 2
CLNT = 3
CLN = 1
CLL = 0
CLZ = 1

       N       E                     dE             d eps       ncg     rms          rms(c)
DAV:   8    -0.453203895469E+03    0.64774E-04   -0.22418E-04  1752   0.916E-02    0.227E-02
DAV:   9    -0.453203907952E+03   -0.12483E-04   -0.16991E-04  1480   0.849E-02
   1 F= -.45320391E+03 E0= -.45320391E+03  d E =-.239029E-15
the core state eigenenergies are
  43-  1s -30411.4231  2s  -4646.7298  2p  -4177.0507  3s   -915.7251  3p   -761.4136
       3d   -526.0497  4s   -148.9140  4p   -101.1669

       N       E                     dE             d eps       ncg     rms          rms(c)
DAV:  15    -0.219885355562E+03    0.53591E-04   -0.12453E-04  1336   0.849E-02    0.435E-02
DAV:  16    -0.219885331753E+03    0.23809E-04   -0.77072E-05  1168   0.941E-02
   1 F= -.21988533E+03 E0= -.21988533E+03  d E =-.223755E-12
```

The transitions use 432 bands on a 4×4×3 mesh, and are amplified 4e+07 times. These are VASP's rows round the strongest, with the energy in eV on its own scale and ε₂ along xx, yy and zz, cut of the off-diagonal columns, which aren't used:

```
  30307.637456685032      0.037285667028      7.322229931190      0.473414829443
  30307.662306464197      0.021115289283      4.157486495064      0.689864914584
  30307.687156243359      0.045623167827      1.883711075250      2.545747907579
  30307.712006022524      0.150979417477      0.737510606448      9.276117462907
  30307.736855801690      0.346525489556      0.459275579488     23.306025913431
  30307.761705580855      0.518398448968      0.579177599996     39.421884998334
  30307.786555360020      0.522867074370      0.732815266489     46.266714633641
  30307.811405139182      0.393563328849      0.807634749291     40.536896386083
  30307.836254918348      0.273937027553      0.812113019513     30.406788653557
  30307.861104697513      0.209061751582      0.714972785543     22.192154796162
  30307.885954476678      0.155888039593      0.505580154211     15.280571657167
  30307.910804255840      0.095632801977      0.269887198693      8.757317950614
  30307.935654035005      0.044874000871      0.104642800799      3.828416927216
```

In the strongest row the mean of xx, yy and zz is 15.8, so before any further broadening σ = 30307.8 eV × (15.8/4e+07) × 573 Å³/(ħc = 1973.3 eV Å) = 0.348 Mb, as 1 Å² is 100 Mb. The table's scale differs from the bands' by a constant, and on theirs that row is at 9.36 eV.

With the PAW file's arbitrary constant, the hole changes the energy by (-219.885) − (-453.204) = 233.319 eV, and the lowest empty level is at 4.666 eV. So on the scale with that constant, which isn't the photon's energy, the transitions begin at 237.985 eV. This site stands for Sb1.

### The spectra

Each is the mean over directions and sites, broadened by a Gaussian of 0.7 eV and a Lorentzian of 0.4 eV. Energies are counted from where the reference's curve first reaches half its greatest height. Two crystals' maxima need not be the same features. So the reference's whole curve is moved, in steps of 0.01 eV up to 4 either way, and scaled, until it fits the other best by least squares, leaving out the last 4 eV. The misfit is the root mean square of what is left, as a share of the curve's own, and the shift is given only where that is under 15%. Transitions are kept up to 20 eV above the lowest empty level, or until bands run out, so an edge with weak low states ends soon after its main peak. A charged cell's images would raise a tightly bound final state by their energy and lower a free one by as much, so they aren't corrected for. The error bar is the largest of the difference between two crystals' image energies, the fit's own uncertainty, taken as half the range of shifts whose misfit is within a tenth of the best, and the spectra's step of 0.05 eV. Sb's edge in Cs5NaSb2O8 has no result. In F1-1 these sites' edges stand in for their element's other sites: O1, O4, O5 and O8 (of 8 sites); Cs2, Cs3, Cs4 and Cs5 (of 5 sites).

#### O

The curves' zero, the half height of Cs3SbO4's, lies at -127.03 eV on the scale with the file's constant. The cross-sections are in Mb per atom.

| Energy (eV) | Cs5NaSb2O8 (F1) | Cs3SbO4 | Na3SbO4 |
| --- | --- | --- | --- |
| -2.65 | 0.00927 | 0.00996 | 0.00426 |
| -2.40 | 0.0121 | 0.0125 | 0.0049 |
| -2.15 | 0.0149 | 0.0155 | 0.00563 |
| -1.90 | 0.0185 | 0.0191 | 0.00648 |
| -1.65 | 0.0232 | 0.0241 | 0.00752 |
| -1.40 | 0.0297 | 0.0311 | 0.00887 |
| -1.15 | 0.0397 | 0.0418 | 0.0106 |
| -0.90 | 0.0564 | 0.0598 | 0.0131 |
| -0.65 | 0.0889 | 0.0955 | 0.0166 |
| -0.40 | 0.164 | 0.18 | 0.0218 |
| -0.15 | 0.346 | 0.379 | 0.0306 |
| +0.10 | 0.685 | 0.73 | 0.0474 |
| +0.35 | 1.03 | 1.06 | 0.0838 |
| +0.60 | 1.07 | 1.05 | 0.157 |
| +0.85 | 0.757 | 0.726 | 0.267 |
| +1.10 | 0.408 | 0.389 | 0.362 |
| +1.35 | 0.214 | 0.211 | 0.39 |
| +1.60 | 0.147 | 0.154 | 0.39 |
| +1.85 | 0.139 | 0.157 | 0.441 |
| +2.10 | 0.16 | 0.196 | 0.55 |
| +2.35 | 0.203 | 0.272 | 0.667 |
| +2.60 | 0.293 | 0.4 | 0.704 |
| +2.85 | 0.481 | 0.587 | 0.612 |
| +3.10 | 0.782 | 0.806 | 0.464 |
| +3.35 | 1.06 | 0.98 | 0.343 |
| +3.60 | 1.11 | 1.02 | 0.263 |
| +3.85 | 0.978 | 0.956 | 0.221 |
| +4.10 | 0.832 | 0.887 | 0.218 |
| +4.35 | 0.762 | 0.857 | 0.258 |
| +4.60 | 0.764 | 0.844 | 0.338 |
| +4.85 | 0.798 | 0.834 | 0.45 |
| +5.10 | 0.818 | 0.824 | 0.583 |
| +5.35 | 0.809 | 0.804 | 0.717 |
| +5.60 | 0.779 | 0.77 | 0.828 |
| +5.85 | 0.738 | 0.733 | 0.909 |
| +6.10 | 0.702 | 0.701 | 0.958 |
| +6.35 | 0.68 | 0.668 | 0.976 |
| +6.60 | 0.666 | 0.631 | 0.992 |
| +6.85 | 0.65 | 0.59 | 1.04 |
| +7.10 | 0.628 | 0.547 | 1.12 |
| +7.35 | 0.601 | 0.507 | 1.17 |
| +7.60 | 0.568 | 0.481 | 1.16 |
| +7.85 | 0.53 | 0.472 | 1.13 |
| +8.10 | 0.488 | 0.466 | 1.1 |
| +8.35 | 0.443 | 0.449 | 1.08 |
| +8.60 | 0.4 | 0.42 | 1.04 |
| +8.85 | 0.365 | 0.385 | 0.975 |
| +9.10 | 0.334 | 0.352 | 0.881 |
| +9.35 | 0.302 | 0.327 | 0.774 |
| +9.60 | 0.279 | 0.32 | 0.666 |
| +9.85 | 0.272 | 0.332 | 0.571 |
| +10.10 | 0.281 | 0.357 | 0.502 |
| +10.35 | 0.298 | 0.379 | 0.457 |
| +10.60 | 0.32 | 0.387 | 0.427 |
| +10.85 | 0.344 | 0.386 | 0.41 |
| +11.10 | 0.368 | 0.385 | 0.405 |
| +11.35 | 0.393 | 0.388 | 0.402 |
| +11.60 | 0.415 | 0.387 | 0.393 |
| +11.85 | 0.428 | 0.381 | 0.373 |
| +12.10 | 0.425 | 0.374 | 0.345 |
| +12.35 | 0.413 | 0.371 | 0.322 |
| +12.60 | 0.404 | 0.378 | 0.307 |
| +12.85 | 0.404 | 0.393 | 0.294 |
| +13.10 | 0.409 | 0.411 | 0.284 |
| +13.35 | 0.417 | 0.427 | 0.284 |
| +13.60 | 0.43 | 0.433 | 0.301 |
| +13.85 | 0.45 | 0.431 | 0.338 |
| +14.10 | 0.468 | 0.429 | 0.391 |
| +14.35 | 0.477 | 0.428 | 0.454 |
| +14.60 | 0.476 | 0.428 | 0.514 |
| +14.85 | 0.473 | 0.424 | 0.554 |
| +15.10 | 0.473 | 0.416 | 0.565 |
| +15.35 | 0.479 | 0.405 | 0.553 |
| +15.60 | 0.487 | 0.398 | 0.53 |
| +15.85 | 0.488 | 0.4 | 0.504 |
| +16.10 | 0.48 | 0.417 | 0.479 |
| +16.35 | 0.469 | 0.439 | 0.454 |
| +16.60 | 0.464 | 0.457 | 0.427 |
| +16.85 | 0.468 | 0.471 | 0.402 |
| +17.10 | 0.481 | 0.485 | 0.386 |
| +17.35 | 0.5 | 0.504 | 0.38 |
| +17.60 | 0.525 | 0.531 | 0.382 |
| +17.85 | 0.547 | 0.559 | 0.393 |
| +18.10 | 0.558 | 0.58 | 0.411 |
| +18.35 | 0.559 | 0.59 | 0.431 |
| +18.60 | 0.554 | 0.593 | 0.454 |
| +18.85 | 0.548 | 0.592 | 0.481 |
| +19.10 | 0.537 | 0.591 | 0.504 |
| +19.35 |  |  | 0.514 |

#### Na

The curves' zero, the half height of Na3SbO4's, lies at -177.44 eV on the scale with the file's constant. The cross-sections are in Mb per atom.

| Energy (eV) | Cs5NaSb2O8 (F1) | Na3SbO4 |
| --- | --- | --- |
| -7.50 | 0 | 0 |
| -7.25 | 0 | 0 |
| -7.00 | 0.000333 | 0 |
| -6.75 | 0.000493 | 0 |
| -6.50 | 0.000619 | 0 |
| -6.25 | 0.000757 | 0 |
| -6.00 | 0.000907 | 0 |
| -5.75 | 0.00107 | 0.000423 |
| -5.50 | 0.00125 | 0.000588 |
| -5.25 | 0.00147 | 0.0008 |
| -5.00 | 0.00175 | 0.00104 |
| -4.75 | 0.00209 | 0.00131 |
| -4.50 | 0.00254 | 0.00164 |
| -4.25 | 0.00311 | 0.00209 |
| -4.00 | 0.00389 | 0.00273 |
| -3.75 | 0.00501 | 0.00365 |
| -3.50 | 0.00684 | 0.00497 |
| -3.25 | 0.0103 | 0.00671 |
| -3.00 | 0.0178 | 0.00886 |
| -2.75 | 0.0326 | 0.0115 |
| -2.50 | 0.0529 | 0.0146 |
| -2.25 | 0.0662 | 0.0182 |
| -2.00 | 0.0665 | 0.0222 |
| -1.75 | 0.0697 | 0.0264 |
| -1.50 | 0.0972 | 0.0313 |
| -1.25 | 0.144 | 0.0388 |
| -1.00 | 0.174 | 0.0512 |
| -0.75 | 0.166 | 0.0692 |
| -0.50 | 0.143 | 0.0937 |
| -0.25 | 0.126 | 0.126 |
| +0.00 | 0.115 | 0.162 |
| +0.25 | 0.11 | 0.196 |
| +0.50 | 0.114 | 0.22 |
| +0.75 | 0.124 | 0.227 |
| +1.00 | 0.136 | 0.219 |
| +1.25 | 0.144 | 0.208 |
| +1.50 | 0.145 | 0.198 |
| +1.75 | 0.142 | 0.191 |
| +2.00 | 0.136 | 0.182 |
| +2.25 | 0.131 | 0.172 |
| +2.50 | 0.13 | 0.163 |
| +2.75 | 0.132 | 0.16 |
| +3.00 | 0.137 | 0.162 |
| +3.25 | 0.142 | 0.164 |
| +3.50 | 0.146 | 0.164 |
| +3.75 | 0.149 | 0.161 |
| +4.00 | 0.15 | 0.158 |
| +4.25 | 0.149 | 0.156 |
| +4.50 | 0.148 | 0.157 |
| +4.75 | 0.147 | 0.158 |
| +5.00 | 0.149 | 0.162 |
| +5.25 | 0.153 | 0.169 |
| +5.50 | 0.158 | 0.179 |
| +5.75 | 0.173 | 0.189 |
| +6.00 | 0.204 | 0.197 |
| +6.25 | 0.242 | 0.201 |
| +6.50 | 0.27 | 0.207 |
| +6.75 | 0.279 | 0.218 |
| +7.00 | 0.275 | 0.237 |
| +7.25 | 0.268 | 0.259 |
| +7.50 | 0.257 | 0.281 |
| +7.75 | 0.243 | 0.299 |
| +8.00 | 0.234 | 0.309 |
| +8.25 | 0.239 | 0.31 |
| +8.50 | 0.255 | 0.307 |
| +8.75 | 0.271 | 0.304 |
| +9.00 | 0.274 | 0.296 |
| +9.25 | 0.262 | 0.279 |
| +9.50 | 0.24 | 0.255 |
| +9.75 | 0.222 | 0.231 |
| +10.00 | 0.212 | 0.21 |
| +10.25 | 0.207 | 0.189 |
| +10.50 | 0.2 | 0.168 |
| +10.75 | 0.189 | 0.15 |
| +11.00 | 0.175 | 0.138 |
| +11.25 | 0.162 | 0.128 |
| +11.50 | 0.151 | 0.12 |
| +11.75 | 0.145 | 0.113 |
| +12.00 | 0.14 | 0.107 |
| +12.25 | 0.134 | 0.104 |
| +12.50 | 0.131 | 0.102 |
| +12.75 | 0.132 | 0.101 |
| +13.00 | 0.136 | 0.0994 |
| +13.25 | 0.137 | 0.0981 |
| +13.50 | 0.135 | 0.0976 |
| +13.75 | 0.131 | 0.0982 |
| +14.00 | 0.126 | 0.0989 |
| +14.25 | 0.121 | 0.0993 |
| +14.50 | 0.118 |  |
| +14.75 | 0.119 |  |
| +15.00 | 0.124 |  |
| +15.25 | 0.13 |  |
| +15.50 | 0.136 |  |

#### Cs

The curves' zero, the half height of Cs3SbO4's, lies at 586.38 eV on the scale with the file's constant. The cross-sections are in Mb per atom.

| Energy (eV) | Cs5NaSb2O8 (F1) | Cs3SbO4 |
| --- | --- | --- |
| -6.35 | 0.0000155 | 0.0000229 |
| -6.10 | 0.0000192 | 0.0000268 |
| -5.85 | 0.0000246 | 0.0000325 |
| -5.60 | 0.0000317 | 0.0000398 |
| -5.35 | 0.0000392 | 0.0000486 |
| -5.10 | 0.0000483 | 0.0000593 |
| -4.85 | 0.0000588 | 0.0000716 |
| -4.60 | 0.0000709 | 0.0000866 |
| -4.35 | 0.0000858 | 0.000106 |
| -4.10 | 0.000105 | 0.000131 |
| -3.85 | 0.000133 | 0.000166 |
| -3.60 | 0.000176 | 0.000219 |
| -3.35 | 0.000251 | 0.00031 |
| -3.10 | 0.000395 | 0.000483 |
| -2.85 | 0.000654 | 0.000824 |
| -2.60 | 0.00105 | 0.00147 |
| -2.35 | 0.00155 | 0.00253 |
| -2.10 | 0.00206 | 0.00375 |
| -1.85 | 0.00233 | 0.00447 |
| -1.60 | 0.00229 | 0.0043 |
| -1.35 | 0.00229 | 0.00361 |
| -1.10 | 0.00276 | 0.00303 |
| -0.85 | 0.00357 | 0.0029 |
| -0.60 | 0.00428 | 0.00312 |
| -0.35 | 0.00488 | 0.00362 |
| -0.10 | 0.00564 | 0.00439 |
| +0.15 | 0.00637 | 0.00529 |
| +0.40 | 0.00674 | 0.00596 |
| +0.65 | 0.00679 | 0.00625 |
| +0.90 | 0.00662 | 0.00625 |
| +1.15 | 0.00629 | 0.00612 |
| +1.40 | 0.00599 | 0.00599 |
| +1.65 | 0.00587 | 0.00589 |
| +1.90 | 0.00592 | 0.00578 |
| +2.15 | 0.00612 | 0.00564 |
| +2.40 | 0.00643 | 0.00551 |
| +2.65 | 0.0067 | 0.00543 |
| +2.90 | 0.0068 | 0.00541 |
| +3.15 | 0.00672 | 0.00545 |
| +3.40 | 0.00655 | 0.00552 |
| +3.65 | 0.00635 | 0.00555 |
| +3.90 | 0.00614 | 0.00552 |
| +4.15 | 0.00596 | 0.00551 |
| +4.40 | 0.00591 | 0.00558 |
| +4.65 | 0.00609 | 0.00573 |
| +4.90 | 0.00646 | 0.00601 |
| +5.15 | 0.00695 | 0.0065 |
| +5.40 | 0.00752 | 0.0072 |
| +5.65 | 0.00814 | 0.00793 |
| +5.90 | 0.00867 | 0.00848 |
| +6.15 | 0.00902 | 0.00882 |
| +6.40 | 0.00918 | 0.00903 |
| +6.65 | 0.00921 | 0.00921 |
| +6.90 | 0.0091 | 0.00932 |
| +7.15 | 0.00883 | 0.00933 |
| +7.40 | 0.0084 | 0.00919 |
| +7.65 | 0.00788 | 0.00894 |
| +7.90 | 0.00745 | 0.00868 |
| +8.15 | 0.00721 | 0.00848 |
| +8.40 | 0.00707 | 0.00828 |
| +8.65 | 0.00692 | 0.00808 |
| +8.90 | 0.00676 | 0.00783 |
| +9.15 | 0.00666 | 0.00751 |
| +9.40 | 0.00658 | 0.0072 |
| +9.65 | 0.00648 | 0.00695 |
| +9.90 | 0.00635 | 0.00679 |
| +10.15 | 0.00626 | 0.00666 |
| +10.40 | 0.00623 | 0.00653 |
| +10.65 | 0.00628 | 0.00637 |
| +10.90 | 0.00637 | 0.0062 |
| +11.15 | 0.00646 | 0.00608 |
| +11.40 | 0.00649 | 0.00611 |
| +11.65 | 0.00643 | 0.00626 |
| +11.90 | 0.00628 | 0.00639 |
| +12.15 | 0.00608 | 0.00639 |
| +12.40 | 0.00587 | 0.0063 |
| +12.65 | 0.00574 | 0.00623 |
| +12.90 | 0.00572 | 0.00623 |
| +13.15 | 0.00575 | 0.0063 |
| +13.40 | 0.00579 | 0.00643 |
| +13.65 | 0.00581 | 0.00648 |
| +13.90 | 0.00579 | 0.00638 |
| +14.15 | 0.00575 | 0.00625 |
| +14.40 | 0.00571 | 0.0062 |
| +14.65 | 0.00568 | 0.00625 |
| +14.90 | 0.00569 | 0.0063 |
| +15.15 | 0.00575 | 0.00632 |
| +15.40 | 0.00582 | 0.00633 |
| +15.65 |  | 0.00636 |

| Element | Phase | Fitted shift (eV) | The fit's uncertainty (eV) | Difference of image energies (eV) |
| --- | --- | --- | --- | --- |
| O | Cs5NaSb2O8 (F1) | +0.04 | 0.04 | 0.02 |
| Cs | Cs5NaSb2O8 (F1) | -0.23 | 0.29 | 0.02 |

| Element | Phase | Reference | Up to five most prominent maxima, in eV (height in Mb) | Misfit to the reference (%) | Shift that aligns them (eV) |
| --- | --- | --- | --- | --- | --- |
| O | Cs5NaSb2O8 (F1) | Cs3SbO4 | +0.5 (1.11), +3.5 (1.12), +5.1 (0.819), +18.2 (0.559) | 8.0 | +0.04 ± 0.05 |
| O | Cs3SbO4 | Cs3SbO4 | +0.5 (1.11), +3.5 (1.03), +13.6 (0.433) | the reference |  |
| O | Na3SbO4 | Cs3SbO4 | +2.5 (0.707), +7.4 (1.17), +15.1 (0.565) | 29.2 | shapes differ |
| Na | Cs5NaSb2O8 (F1) | Na3SbO4 | -0.9 (0.175), +1.4 (0.145), +6.7 (0.279), +8.9 (0.275) | 22.8 | shapes differ |
| Na | Na3SbO4 | Na3SbO4 | +0.8 (0.227), +8.1 (0.311) | the reference |  |
| Cs | Cs5NaSb2O8 (F1) | Cs3SbO4 | +0.5 (0.0068), +2.9 (0.0068), +6.6 (0.00921) | 12.3 | -0.23 ± 0.29 |
| Cs | Cs3SbO4 | Cs3SbO4 | -1.8 (0.0045), +0.8 (0.00628), +7.0 (0.00934) | the reference |  |

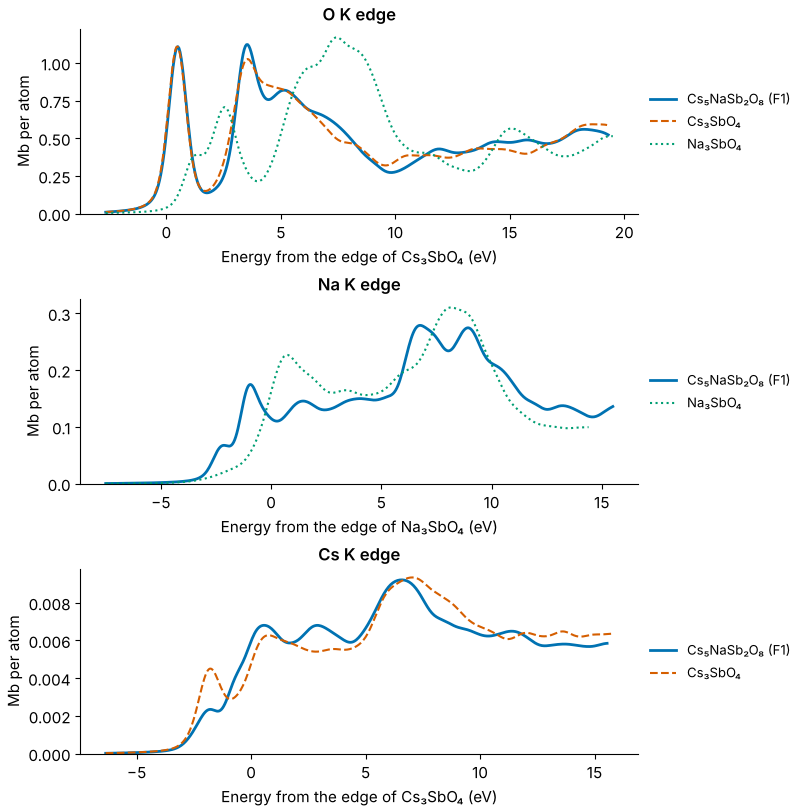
The K edges of a powder of Cs5NaSb2O8 (F1) and of its competing phases, with a whole core hole, in r²SCAN. Lines are broadened by a Gaussian of 0.7 eV and a Lorentzian of 0.4 eV. The hole's lifetime isn't included, and would blur a heavy element's edge much more.

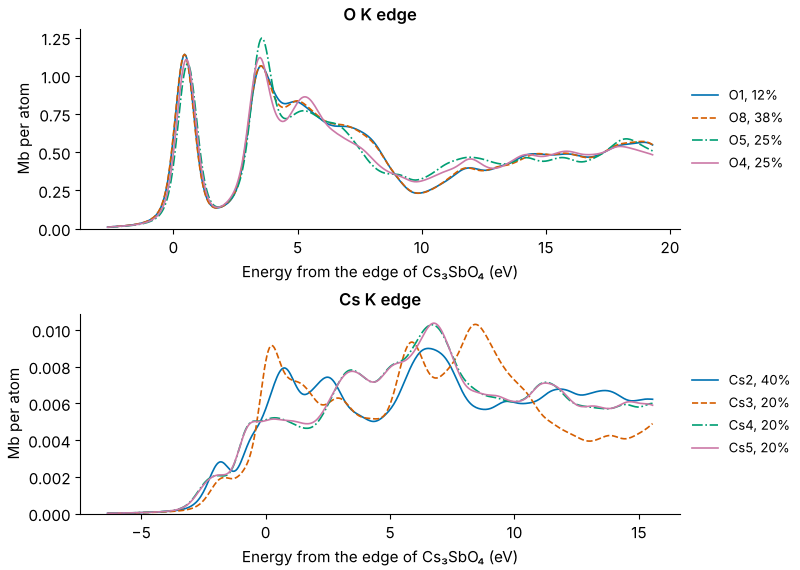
The K edges of single sites of Cs5NaSb2O8 (F1-1), each with the share of the element's atoms that it stands for.


Each is the whole time from the start to the converged result. Like runs can differ several times over from one machine to another.

```
```

## Band edges against the vacuum of Cs₅NaSb₂O₈, polymorph F1

### Set-up

The slabs are cut from polymorph F1, in its state F1-1, as DFT relaxed it. The slabs are those of the surface energies, with the same indices.

A crystal's levels have no zero of their own, so a slab ties them to the vacuum. A thin slab's own levels are moved by its faces and by confinement, so the crystal's edges are carried into it instead, by the potential at the cores of the atoms in its middle. The ionisation energy runs from the valence top to the vacuum, and the electron affinity from the conduction bottom. Both depend on the face, through its dipole.

### The crystal

In r²SCAN+rVV10 on a 3×3×3 mesh, VASP printed the potential at each atom's core, and the levels at the k-points of the two edges:

```
 average (electrostatic) potential at core
       1-120.0036       2-120.0036       3-120.0024       4-120.0024       5-120.1013
       6-120.1094       7-120.0983       8-120.1093       9-120.1013      10-120.1094
      11-120.0983      12-120.1093      13-120.0011      14-120.0011      15-119.9997
      16-119.9997      17 -49.6155      18 -49.6155      19 -89.1929      20 -89.1929
      21 -89.1945      22 -89.1945      23 -74.9940      24 -74.9940      25 -74.9820
      26 -74.9820      27 -75.0630      28 -74.5427      29 -74.5515      30 -74.5515
      31 -75.0630      32 -74.5427

 k-point     1 :       0.0000    0.0000    0.0000
  band No.  band energies     occupation 
    128       1.3022      2.00000
    129       1.3058      2.00000
    130       1.4471      2.00000
    131       4.9856      0.00000
    132       5.9667      0.00000
    133       5.9845      0.00000
```

The highest filled level is 1.447 eV and the lowest empty one 4.986, on the crystal's own zero. The band structure of this state, which has more k-points and is given with its DFT results, found its top 0.000 eV above the mesh's, so at 1.447 eV, and a gap of 3.538.

### The (1 1 −1) face

The slab has 64 atoms in 2 repeats of the crystal, and as cut is 11.3 Å thick. No thicker one was run in DFT.

This is VASP's electrostatic energy of an electron, averaged over planes, on the slab's own zero. Each pair is a height above the slab's middle in Å and the energy in eV.

```
−13.34 2.072; −12.84 2.072; −12.34 2.073; −11.84 2.073; −11.34 2.073; −10.84 2.073; −10.34 2.074; −9.84 2.075; −9.34 2.075; −8.84 2.077; −8.34 2.078; −7.84 2.078; −7.34 2.071; −6.84 2.020; −6.34 1.723; −5.84 0.909; −5.34 0.160; −4.84 −0.011; −4.34 −1.563; −3.84 −4.049; −3.34 −4.814; −2.84 −4.532; −2.34 −2.840; −1.84 −4.096; −1.34 −4.715; −0.84 −3.260; −0.34 −2.437; 0.16 −2.449; 0.66 −2.912; 1.16 −4.129; 1.66 −4.855; 2.16 −2.674; 2.66 −4.126; 3.16 −4.705; 3.66 −4.671; 4.16 −2.420; 4.66 −0.318; 5.16 0.079; 5.66 0.584; 6.16 1.482; 6.66 1.966; 7.16 2.062; 7.66 2.077; 8.16 2.078; 8.66 2.077; 9.16 2.076; 9.66 2.075; 10.16 2.074; 10.66 2.073; 11.16 2.073; 11.66 2.073; 12.16 2.073; 12.66 2.072; 13.16 2.072
```

The vacuum level, read 1.5 Å from the cell's edge, is 2.073 eV. It changes by 0.000 eV over the next 0.7 Å inward.

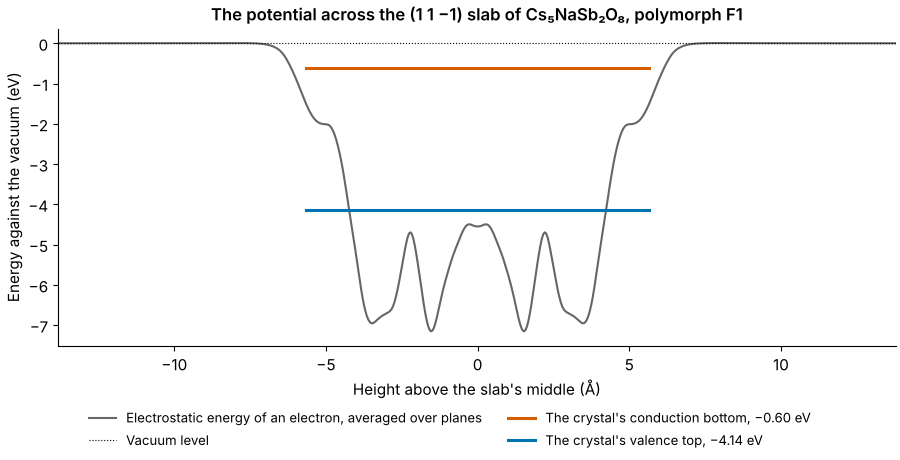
The potential across the (1 1 −1) slab in r²SCAN+rVV10, with the crystal's band edges placed on it.

VASP printed the potential at each atom's core, and the levels at the k-points of the slab's highest filled one and its lowest empty one:

```
 average (electrostatic) potential at core
       1-123.6419       2-123.6176       3-123.6548       4-123.6018       5-123.2765
       6-123.7991       7-123.4644       8-123.4854       9-123.6464      10-123.6461
      11-123.5726      12-123.6651      13-123.4297      14-123.4763      15-123.5843
      16-123.4723      17-123.4723      18-123.5843      19-123.4763      20-123.4297
      21-123.6651      22-123.5726      23-123.6461      24-123.6463      25-123.4855
      26-123.4643      27-123.7992      28-123.2765      29-123.6018      30-123.6548
      31-123.6177      32-123.6418      33 -53.6987      34 -52.9342      35 -52.9341
      36 -53.6988      37 -92.5930      38 -92.8430      39 -92.6827      40 -92.7396
      41 -92.7396      42 -92.6828      43 -92.8430      44 -92.5931      45 -79.0921
      46 -79.4785      47 -78.6581      48 -78.8880      49 -78.6210      50 -78.1183
      51 -78.7410      52 -77.9262      53 -78.6800      54 -78.5240      55 -78.5240
      56 -78.6800      57 -77.9262      58 -78.7410      59 -78.1183      60 -78.6210
      61 -78.8880      62 -78.6581      63 -79.4785      64 -79.0921

 k-point     1 :       0.0000    0.0000    0.0000
  band No.  band energies     occupation 
    258      -2.1431      2.00000
    259      -2.0507      2.00000
    260      -2.0414      2.00000
    261       1.3900      0.00000
    262       1.7161      0.00000
    263       2.1376      0.00000
```

The potential at each atom's core, in eV, is compared with that at the same site of the crystal. The atoms marked as inner give the shift between the two zeros, and the others show how far the face's influence reaches.

| Atom | Height (Å) | In the slab | In the crystal | Shift | Inner |
| --- | --- | --- | --- | --- | --- |
| Cs 45 | −5.45 | −79.092 | −74.994 | −4.098 |  |
| Cs 46 | −4.93 | −79.478 | −74.982 | −4.496 |  |
| O 1 | −4.33 | −123.642 | −120.109 | −3.533 |  |
| O 2 | −3.95 | −123.618 | −120.001 | −3.617 |  |
| Cs 47 | −3.91 | −78.658 | −74.552 | −4.107 |  |
| O 3 | −3.80 | −123.655 | −120.004 | −3.651 |  |
| Cs 49 | −3.78 | −78.621 | −74.543 | −4.078 |  |
| Na 33 | −3.67 | −53.699 | −49.615 | −4.083 |  |
| Cs 48 | −3.66 | −78.888 | −75.063 | −3.825 |  |
| O 4 | −3.54 | −123.602 | −120.000 | −3.602 |  |
| O 5 | −3.50 | −123.276 | −120.002 | −3.274 |  |
| O 6 | −3.49 | −123.799 | −120.101 | −3.698 |  |
| O 7 | −3.10 | −123.464 | −120.109 | −3.355 |  |
| O 8 | −2.79 | −123.485 | −120.098 | −3.387 |  |
| O 9 | −2.75 | −123.646 | −120.098 | −3.548 |  |
| Sb 37 | −2.69 | −92.593 | −89.193 | −3.400 |  |
| Sb 40 | −2.62 | −92.740 | −89.193 | −3.547 |  |
| Sb 38 | −2.61 | −92.843 | −89.195 | −3.648 |  |
| Sb 39 | −2.58 | −92.683 | −89.195 | −3.488 |  |
| O 10 | −1.80 | −123.646 | −120.109 | −3.537 | yes |
| O 11 | −1.67 | −123.573 | −120.101 | −3.471 | yes |
| O 12 | −1.66 | −123.665 | −120.002 | −3.663 | yes |
| O 13 | −1.63 | −123.430 | −120.000 | −3.430 | yes |
| O 14 | −1.39 | −123.476 | −120.004 | −3.473 | yes |
| Na 34 | −1.38 | −52.934 | −49.615 | −3.319 | yes |
| Cs 50 | −1.31 | −78.118 | −74.543 | −3.576 | yes |
| O 15 | −1.29 | −123.584 | −120.001 | −3.583 | yes |
| Cs 51 | −1.26 | −78.741 | −75.063 | −3.678 | yes |
| Cs 52 | −1.25 | −77.926 | −74.552 | −3.375 | yes |
| O 16 | −0.85 | −123.472 | −120.109 | −3.363 | yes |
| Cs 53 | −0.45 | −78.680 | −74.994 | −3.686 | yes |
| Cs 54 | −0.05 | −78.524 | −74.982 | −3.542 | yes |
| Cs 55 | 0.05 | −78.524 | −74.982 | −3.542 | yes |
| Cs 56 | 0.45 | −78.680 | −74.994 | −3.686 | yes |
| O 17 | 0.85 | −123.472 | −120.109 | −3.363 | yes |
| Cs 57 | 1.25 | −77.926 | −74.552 | −3.375 | yes |
| Cs 58 | 1.26 | −78.741 | −75.063 | −3.678 | yes |
| O 18 | 1.29 | −123.584 | −120.001 | −3.583 | yes |
| Cs 59 | 1.31 | −78.118 | −74.543 | −3.576 | yes |
| Na 35 | 1.38 | −52.934 | −49.615 | −3.319 | yes |
| O 19 | 1.39 | −123.476 | −120.004 | −3.473 | yes |
| O 20 | 1.63 | −123.430 | −120.000 | −3.430 | yes |
| O 21 | 1.66 | −123.665 | −120.002 | −3.663 | yes |
| O 22 | 1.67 | −123.573 | −120.101 | −3.471 | yes |
| O 23 | 1.80 | −123.646 | −120.109 | −3.537 | yes |
| Sb 42 | 2.58 | −92.683 | −89.195 | −3.488 |  |
| Sb 43 | 2.61 | −92.843 | −89.195 | −3.648 |  |
| Sb 41 | 2.62 | −92.740 | −89.193 | −3.547 |  |
| Sb 44 | 2.69 | −92.593 | −89.193 | −3.400 |  |
| O 24 | 2.75 | −123.646 | −120.098 | −3.548 |  |
| O 25 | 2.79 | −123.486 | −120.098 | −3.387 |  |
| O 26 | 3.10 | −123.464 | −120.109 | −3.355 |  |
| O 27 | 3.49 | −123.799 | −120.101 | −3.698 |  |
| O 28 | 3.50 | −123.276 | −120.002 | −3.274 |  |
| O 29 | 3.54 | −123.602 | −120.000 | −3.602 |  |
| Cs 61 | 3.66 | −78.888 | −75.063 | −3.825 |  |
| Na 36 | 3.67 | −53.699 | −49.615 | −4.083 |  |
| Cs 60 | 3.78 | −78.621 | −74.543 | −4.078 |  |
| O 30 | 3.80 | −123.655 | −120.004 | −3.651 |  |
| Cs 62 | 3.91 | −78.658 | −74.552 | −4.107 |  |
| O 31 | 3.95 | −123.618 | −120.001 | −3.617 |  |
| O 32 | 4.33 | −123.642 | −120.109 | −3.532 |  |
| Cs 63 | 4.93 | −79.478 | −74.982 | −4.496 |  |
| Cs 64 | 5.45 | −79.092 | −74.994 | −4.098 |  |

The 26 inner atoms' mean shift is −3.515 eV, with a scatter of 0.117.

So the crystal's valence top lies at 1.447 + (−3.515) = −2.068 eV on the slab's zero. The ionisation energy is 2.073 − (−2.068) = 4.141 eV. The electron affinity is that less the gap, 4.141 − 3.538 = 0.603 eV.

To test the mesh, the slab's starting geometry is run on 2×2×1 and on 3×3×1. The cores' potentials and the planar averages, on each in turn:

```
 average (electrostatic) potential at core
       1-123.5835       2-123.6037       3-123.6127       4-123.5970       5-123.2762
       6-123.7451       7-123.4329       8-123.4539       9-123.5621      10-123.5599
      11-123.5157      12-123.5640      13-123.3449      14-123.4195      15-123.5051
      16-123.4308      17-123.4307      18-123.5051      19-123.4195      20-123.3448
      21-123.5640      22-123.5157      23-123.5599      24-123.5620      25-123.4541
      26-123.4329      27-123.7451      28-123.2762      29-123.5971      30-123.6127
      31-123.6038      32-123.5835      33 -53.6738      34 -52.8864      35 -52.8863
      36 -53.6742      37 -92.5731      38 -92.7708      39 -92.6385      40 -92.6576
      41 -92.6576      42 -92.6386      43 -92.7708      44 -92.5731      45 -79.0773
      46 -79.5317      47 -78.6521      48 -78.9075      49 -78.6131      50 -78.0249
      51 -78.6625      52 -77.8544      53 -78.5677      54 -78.4369      55 -78.4370
      56 -78.5677      57 -77.8545      58 -78.6625      59 -78.0249      60 -78.6131
      61 -78.9075      62 -78.6521      63 -79.5317      64 -79.0773

−12.34 2.044; −10.84 2.044; −9.34 2.044; −7.84 2.041; −6.34 1.650; −4.84 −0.096; −3.34 −4.555; −1.84 −3.989; −0.34 −2.355; 1.16 −4.042; 2.66 −4.027; 4.16 −2.499; 5.66 0.461; 7.16 2.021; 8.66 2.044; 10.16 2.044; 11.66 2.044

 average (electrostatic) potential at core
       1-123.5825       2-123.6041       3-123.6135       4-123.5980       5-123.2761
       6-123.7443       7-123.4302       8-123.4521       9-123.5603      10-123.5582
      11-123.5143      12-123.5656      13-123.3460      14-123.4232      15-123.5076
      16-123.4299      17-123.4298      18-123.5076      19-123.4232      20-123.3461
      21-123.5656      22-123.5143      23-123.5582      24-123.5603      25-123.4523
      26-123.4302      27-123.7442      28-123.2762      29-123.5980      30-123.6134
      31-123.6042      32-123.5825      33 -53.6747      34 -52.8870      35 -52.8869
      36 -53.6750      37 -92.5739      38 -92.7714      39 -92.6392      40 -92.6584
      41 -92.6584      42 -92.6392      43 -92.7714      44 -92.5740      45 -79.0778
      46 -79.5320      47 -78.6526      48 -78.9078      49 -78.6136      50 -78.0250
      51 -78.6625      52 -77.8544      53 -78.5676      54 -78.4370      55 -78.4370
      56 -78.5676      57 -77.8544      58 -78.6625      59 -78.0250      60 -78.6136
      61 -78.9078      62 -78.6527      63 -79.5320      64 -79.0778

−12.34 2.044; −10.84 2.045; −9.34 2.045; −7.84 2.041; −6.34 1.649; −4.84 −0.096; −3.34 −4.556; −1.84 −3.989; −0.34 −2.355; 1.16 −4.042; 2.66 −4.027; 4.16 −2.500; 5.66 0.461; 7.16 2.021; 8.66 2.044; 10.16 2.045; 11.66 2.045
```

The vacuum level less the inner cores' mean is 2.044 − (−100.675) = 102.719 eV on the first, and 2.044 − (−100.675) = 102.719 on the second.

At each point of the relaxation the driver returned the mean vacuum level and the held cores' mean potential, in eV.

| Point | Vacuum | Cores | Difference |
| --- | --- | --- | --- |
| 1 | 2.044 | −100.675 | 102.719 |
| 2 | 2.073 | −100.752 | 102.825 |

For both energies the error in eV is 0.117 for the inner cores' scatter, 0.106 for the last step of the relaxation and 0.000 for the mesh, which combine as √(0.117² + 0.106² + 0.000²) = 0.158. The slab's highest filled level lies 0.03 eV above the crystal's valence top. Within the atoms' spheres it is 93% O p, 3% Cs p and 2% Sb f, with 68% on the 41% of the atoms that lie within 2.5 Å of the outermost. The slab's lowest empty level lies 0.08 eV below the crystal's conduction bottom. Within the atoms' spheres it is 31% O p, 29% Cs s and 15% Sb s, with 38% on the 41% of the atoms that lie within 2.5 Å of the outermost.

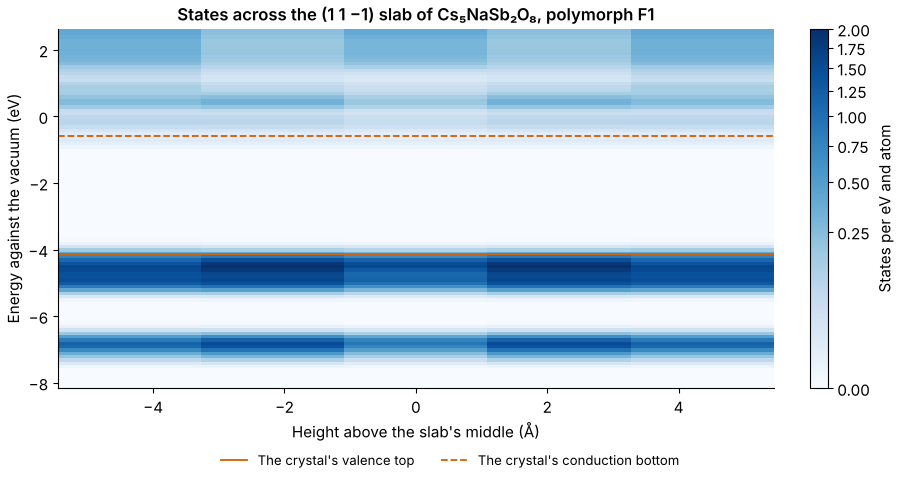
The density of states in slices across the (1 1 −1) slab in r²SCAN+rVV10, counting only what lies within the atoms' spheres, with each atom shared between its two nearest slices. It comes from a 2×2×1 mesh with each level broadened by a Gaussian of 0.1 eV, so edges are blurred and a wide band can show false dips. The colour scale is stretched at its low end, so that faint states show.

These are the states per eV and atom near the edges, by slices of height in Å, for the upper half of the slab. Energies are in eV from the crystal's valence top.

| Energy | −1.1 to 1.1 | 1.1 to 3.3 | 3.3 to 5.4 |
| --- | --- | --- | --- |
| −2.37 | 0.137 | 0.224 | 0.183 |
| −2.17 | 0.002 | 0.003 | 0.003 |
| −1.97 | 0.000 | 0.000 | 0.000 |
| −1.77 | 0.000 | 0.000 | 0.000 |
| −1.57 | 0.000 | 0.000 | 0.000 |
| −1.37 | 0.001 | 0.001 | 0.001 |
| −1.17 | 0.091 | 0.149 | 0.130 |
| −0.97 | 0.619 | 0.964 | 0.861 |
| −0.77 | 1.153 | 1.615 | 1.459 |
| −0.57 | 1.096 | 1.593 | 1.427 |
| −0.37 | 1.547 | 2.004 | 1.594 |
| −0.17 | 1.158 | 1.449 | 1.102 |
| 0.03 | 0.304 | 0.394 | 0.419 |
| 0.23 | 0.018 | 0.022 | 0.029 |
| 0.43 | 0.000 | 0.000 | 0.000 |
| 0.63 | 0.000 | 0.000 | 0.000 |
| 0.83 | 0.000 | 0.000 | 0.000 |
| 2.23 | 0.000 | 0.000 | 0.000 |
| 2.43 | 0.000 | 0.000 | 0.000 |
| 2.63 | 0.000 | 0.000 | 0.000 |
| 2.83 | 0.000 | 0.000 | 0.000 |
| 3.03 | 0.000 | 0.000 | 0.000 |
| 3.23 | 0.001 | 0.001 | 0.001 |
| 3.43 | 0.010 | 0.012 | 0.012 |
| 3.63 | 0.006 | 0.008 | 0.009 |
| 3.83 | 0.039 | 0.058 | 0.060 |
| 4.03 | 0.058 | 0.089 | 0.091 |
| 4.23 | 0.031 | 0.050 | 0.051 |
| 4.43 | 0.115 | 0.201 | 0.162 |
| 4.63 | 0.183 | 0.322 | 0.264 |
| 4.83 | 0.083 | 0.143 | 0.154 |
| 5.03 | 0.047 | 0.080 | 0.140 |
| 5.23 | 0.017 | 0.027 | 0.055 |
| 5.43 | 0.034 | 0.041 | 0.087 |
| 5.63 | 0.137 | 0.098 | 0.170 |
| 5.83 | 0.246 | 0.161 | 0.291 |
| 6.03 | 0.307 | 0.192 | 0.339 |

### The (1 0 −1) face

The slab has 64 atoms in 2 repeats of the crystal, and as cut is 12.7 Å thick. No thicker one was run in DFT.

This is VASP's electrostatic energy of an electron, averaged over planes, on the slab's own zero. Each pair is a height above the slab's middle in Å and the energy in eV.

```
−14.02 3.237; −13.52 3.237; −13.02 3.237; −12.52 3.238; −12.02 3.238; −11.52 3.239; −11.02 3.240; −10.52 3.241; −10.02 3.242; −9.52 3.243; −9.02 3.243; −8.52 3.243; −8.02 3.238; −7.52 3.213; −7.02 3.093; −6.52 2.430; −6.02 0.013; −5.52 −4.370; −5.02 −9.021; −4.52 −9.216; −4.02 −3.301; −3.52 −1.077; −3.02 −0.421; −2.52 −1.533; −2.02 −7.247; −1.52 −10.412; −1.02 −5.495; −0.52 −0.060; −0.02 −0.638; 0.48 0.031; 0.98 −4.864; 1.48 −10.342; 1.98 −7.680; 2.48 −1.926; 2.98 −0.337; 3.48 −1.056; 3.98 −2.941; 4.48 −8.814; 4.98 −9.354; 5.48 −4.764; 5.98 −0.282; 6.48 2.300; 6.98 3.072; 7.48 3.209; 7.98 3.237; 8.48 3.243; 8.98 3.243; 9.48 3.243; 9.98 3.242; 10.48 3.241; 10.98 3.240; 11.48 3.239; 11.98 3.238; 12.48 3.238; 12.98 3.237; 13.48 3.237; 13.98 3.237
```

The vacuum level, read 1.5 Å from the cell's edge, is 3.237 eV. It changes by 0.001 eV over the next 0.7 Å inward.

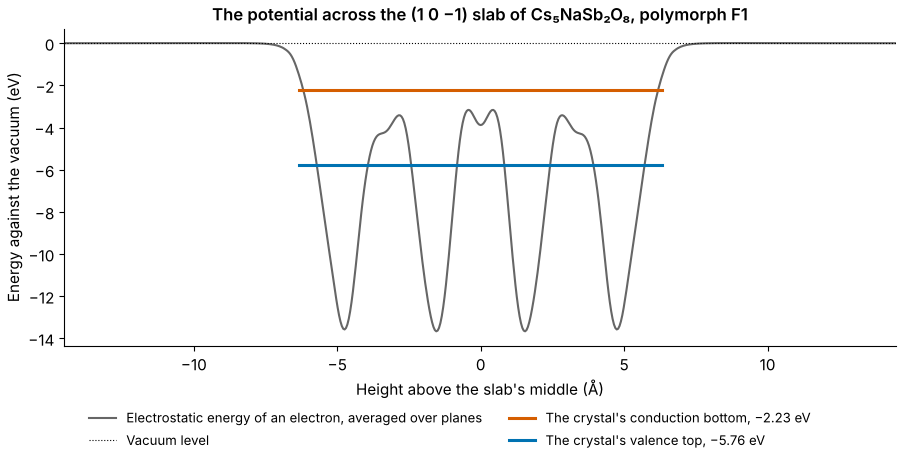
The potential across the (1 0 −1) slab in r²SCAN+rVV10, with the crystal's band edges placed on it.

VASP printed the potential at each atom's core, and the levels at the k-points of the slab's highest filled one and its lowest empty one:

```
 average (electrostatic) potential at core
       1-123.8522       2-123.4251       3-123.8298       4-123.8609       5-123.7403
       6-123.8550       7-123.9592       8-123.6377       9-124.2451      10-124.0691
      11-124.1526      12-124.0049      13-124.0108      14-124.1409      15-124.0718
      16-124.1081      17-124.1081      18-124.0717      19-124.1409      20-124.0109
      21-124.0049      22-124.1526      23-124.0691      24-124.2450      25-123.6377
      26-123.9593      27-123.8549      28-123.7404      29-123.8609      30-123.8298
      31-123.4252      32-123.8522      33 -54.1639      34 -53.5511      35 -53.5511
      36 -54.1639      37 -92.8332      38 -93.0414      39 -93.2317      40 -93.2785
      41 -93.2786      42 -93.2317      43 -93.0413      44 -92.8332      45 -79.0523
      46 -78.9728      47 -79.3179      48 -79.1311      49 -79.7151      50 -78.5346
      51 -78.4397      52 -79.0216      53 -78.6448      54 -78.9112      55 -78.9113
      56 -78.6447      57 -79.0216      58 -78.4398      59 -78.5346      60 -79.7151
      61 -79.1310      62 -79.3180      63 -78.9728      64 -79.0523

 k-point     1 :       0.0000    0.0000    0.0000
  band No.  band energies     occupation 
    258      -2.3204      2.00000
    259      -2.1292      2.00000
    260      -2.1214      2.00000
    261       1.0606      0.00000
    262       1.4804      0.00000
    263       1.9158      0.00000
```

The potential at each atom's core, in eV, is compared with that at the same site of the crystal. The atoms marked as inner give the shift between the two zeros, and the others show how far the face's influence reaches.

| Atom | Height (Å) | In the slab | In the crystal | Shift | Inner |
| --- | --- | --- | --- | --- | --- |
| O 2 | −6.07 | −123.425 | −120.001 | −3.424 |  |
| O 1 | −5.64 | −123.852 | −120.109 | −3.743 |  |
| O 4 | −5.48 | −123.861 | −120.002 | −3.859 |  |
| Cs 45 | −5.15 | −79.052 | −74.982 | −4.070 |  |
| Cs 46 | −4.90 | −78.973 | −74.543 | −4.430 |  |
| Cs 48 | −4.83 | −79.131 | −74.552 | −4.580 |  |
| O 3 | −4.76 | −123.830 | −120.109 | −3.720 |  |
| Sb 37 | −4.75 | −92.833 | −89.195 | −3.639 |  |
| O 5 | −4.68 | −123.740 | −120.004 | −3.737 |  |
| Sb 38 | −4.66 | −93.041 | −89.193 | −3.849 |  |
| Cs 47 | −4.63 | −79.318 | −75.063 | −4.255 |  |
| Na 33 | −4.59 | −54.164 | −49.615 | −4.548 |  |
| Cs 49 | −4.41 | −79.715 | −74.994 | −4.721 |  |
| O 7 | −3.60 | −123.959 | −120.000 | −3.959 |  |
| O 6 | −3.49 | −123.855 | −120.098 | −3.757 |  |
| O 9 | −3.24 | −124.245 | −120.101 | −4.144 |  |
| O 8 | −3.12 | −123.638 | −120.101 | −3.536 |  |
| O 10 | −2.98 | −124.069 | −120.000 | −4.069 |  |
| O 11 | −2.32 | −124.153 | −120.098 | −4.054 | yes |
| Cs 50 | −1.85 | −78.535 | −74.994 | −3.541 | yes |
| Na 34 | −1.68 | −53.551 | −49.615 | −3.936 | yes |
| O 12 | −1.67 | −124.005 | −120.004 | −4.001 | yes |
| Cs 51 | −1.66 | −78.440 | −74.552 | −3.888 | yes |
| Sb 39 | −1.65 | −93.232 | −89.193 | −4.039 | yes |
| Cs 52 | −1.64 | −79.022 | −75.063 | −3.959 | yes |
| Cs 53 | −1.61 | −78.645 | −74.543 | −4.102 | yes |
| Sb 40 | −1.55 | −93.278 | −89.195 | −4.084 | yes |
| O 13 | −1.34 | −124.011 | −120.002 | −4.008 | yes |
| Cs 54 | −1.23 | −78.911 | −74.982 | −3.929 | yes |
| O 14 | −1.21 | −124.141 | −120.109 | −4.032 | yes |
| O 15 | −0.15 | −124.072 | −120.001 | −4.071 | yes |
| O 16 | −0.06 | −124.108 | −120.109 | −3.999 | yes |
| O 17 | 0.06 | −124.108 | −120.109 | −3.999 | yes |
| O 18 | 0.15 | −124.072 | −120.001 | −4.071 | yes |
| O 19 | 1.21 | −124.141 | −120.109 | −4.032 | yes |
| Cs 55 | 1.23 | −78.911 | −74.982 | −3.929 | yes |
| O 20 | 1.34 | −124.011 | −120.002 | −4.009 | yes |
| Sb 41 | 1.55 | −93.279 | −89.195 | −4.084 | yes |
| Cs 56 | 1.61 | −78.645 | −74.543 | −4.102 | yes |
| Cs 57 | 1.64 | −79.022 | −75.063 | −3.959 | yes |
| Sb 42 | 1.65 | −93.232 | −89.193 | −4.039 | yes |
| Cs 58 | 1.66 | −78.440 | −74.552 | −3.888 | yes |
| O 21 | 1.67 | −124.005 | −120.004 | −4.001 | yes |
| Na 35 | 1.68 | −53.551 | −49.615 | −3.936 | yes |
| Cs 59 | 1.85 | −78.535 | −74.994 | −3.541 | yes |
| O 22 | 2.32 | −124.153 | −120.098 | −4.054 | yes |
| O 23 | 2.98 | −124.069 | −120.000 | −4.069 |  |
| O 25 | 3.12 | −123.638 | −120.101 | −3.536 |  |
| O 24 | 3.24 | −124.245 | −120.101 | −4.144 |  |
| O 27 | 3.49 | −123.855 | −120.098 | −3.757 |  |
| O 26 | 3.60 | −123.959 | −120.000 | −3.960 |  |
| Cs 60 | 4.41 | −79.715 | −74.994 | −4.721 |  |
| Na 36 | 4.59 | −54.164 | −49.615 | −4.548 |  |
| Cs 62 | 4.63 | −79.318 | −75.063 | −4.255 |  |
| Sb 43 | 4.66 | −93.041 | −89.193 | −3.848 |  |
| O 28 | 4.68 | −123.740 | −120.004 | −3.737 |  |
| Sb 44 | 4.75 | −92.833 | −89.195 | −3.639 |  |
| O 30 | 4.76 | −123.830 | −120.109 | −3.720 |  |
| Cs 61 | 4.83 | −79.131 | −74.552 | −4.579 |  |
| Cs 63 | 4.90 | −78.973 | −74.543 | −4.430 |  |
| Cs 64 | 5.15 | −79.052 | −74.982 | −4.070 |  |
| O 29 | 5.48 | −123.861 | −120.002 | −3.859 |  |
| O 32 | 5.64 | −123.852 | −120.109 | −3.743 |  |
| O 31 | 6.07 | −123.425 | −120.001 | −3.424 |  |

The 28 inner atoms' mean shift is −3.974 eV, with a scatter of 0.134.

So the crystal's valence top lies at 1.447 + (−3.974) = −2.527 eV on the slab's zero. The ionisation energy is 3.237 − (−2.527) = 5.764 eV. The electron affinity is that less the gap, 5.764 − 3.538 = 2.226 eV.

At each point of the relaxation the driver returned the mean vacuum level and the held cores' mean potential, in eV.

| Point | Vacuum | Cores | Difference |
| --- | --- | --- | --- |
| 1 | 3.244 | −98.440 | 101.684 |
| 2 | 3.237 | −98.436 | 101.673 |

For both energies the error in eV is 0.134 for the inner cores' scatter, 0.011 for the last step of the relaxation and 0.000 for the mesh, which combine as √(0.134² + 0.011² + 0.000²) = 0.134, with the mesh's taken from (1 1 −1). The slab's highest filled level lies 0.41 eV above the crystal's valence top. Within the atoms' spheres it is 93% O p and 2% Cs p, with 76% on the 44% of the atoms that lie within 2.5 Å of the outermost. The slab's lowest empty level lies 0.05 eV above the crystal's conduction bottom. Within the atoms' spheres it is 33% O p, 27% Cs s and 15% Sb s, with 33% on the 44% of the atoms that lie within 2.5 Å of the outermost.

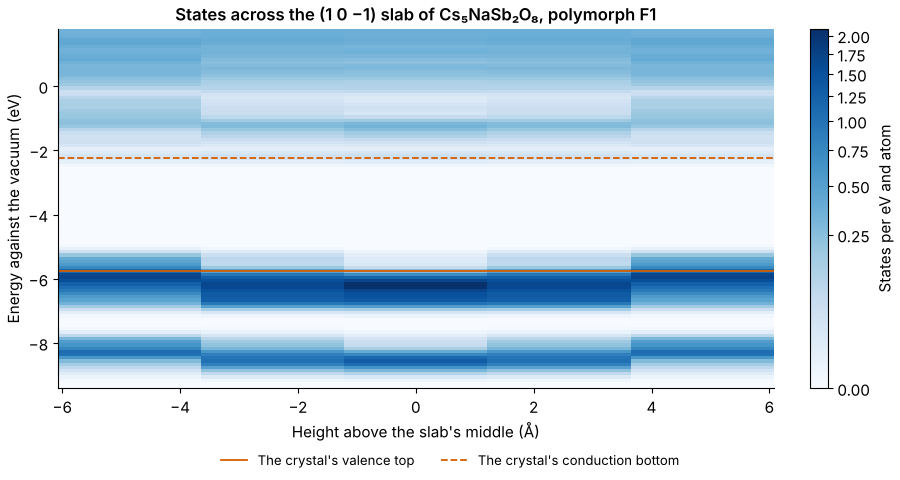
The density of states in slices across the (1 0 −1) slab in r²SCAN+rVV10, counting only what lies within the atoms' spheres, with each atom shared between its two nearest slices. It comes from a 2×1×1 mesh with each level broadened by a Gaussian of 0.1 eV, so edges are blurred and a wide band can show false dips. The colour scale is stretched at its low end, so that faint states show.

These are the states per eV and atom near the edges, by slices of height in Å, for the upper half of the slab. Energies are in eV from the crystal's valence top.

| Energy | −1.2 to 1.2 | 1.2 to 3.6 | 3.6 to 6.1 |
| --- | --- | --- | --- |
| −2.39 | 0.141 | 0.322 | 0.778 |
| −2.19 | 0.048 | 0.178 | 0.530 |
| −1.99 | 0.008 | 0.025 | 0.083 |
| −1.79 | 0.000 | 0.000 | 0.000 |
| −1.59 | 0.000 | 0.000 | 0.000 |
| −1.39 | 0.002 | 0.001 | 0.000 |
| −1.19 | 0.170 | 0.156 | 0.051 |
| −0.99 | 1.004 | 0.946 | 0.338 |
| −0.79 | 1.479 | 1.330 | 0.569 |
| −0.59 | 1.713 | 1.482 | 0.926 |
| −0.39 | 2.101 | 1.672 | 1.247 |
| −0.19 | 1.199 | 1.282 | 1.747 |
| 0.01 | 0.265 | 0.505 | 1.169 |
| 0.21 | 0.018 | 0.084 | 0.556 |
| 0.41 | 0.013 | 0.090 | 0.394 |
| 0.61 | 0.001 | 0.010 | 0.041 |
| 0.81 | 0.000 | 0.000 | 0.000 |
| 2.21 | 0.000 | 0.000 | 0.000 |
| 2.41 | 0.000 | 0.000 | 0.000 |
| 2.61 | 0.000 | 0.000 | 0.000 |
| 2.81 | 0.000 | 0.000 | 0.000 |
| 3.01 | 0.000 | 0.000 | 0.000 |
| 3.21 | 0.000 | 0.000 | 0.000 |
| 3.41 | 0.008 | 0.007 | 0.005 |
| 3.61 | 0.043 | 0.035 | 0.024 |
| 3.81 | 0.007 | 0.006 | 0.007 |
| 4.01 | 0.037 | 0.032 | 0.042 |
| 4.21 | 0.122 | 0.090 | 0.038 |
| 4.41 | 0.257 | 0.202 | 0.104 |
| 4.61 | 0.299 | 0.269 | 0.241 |
| 4.81 | 0.065 | 0.085 | 0.199 |
| 5.01 | 0.032 | 0.053 | 0.168 |
| 5.21 | 0.027 | 0.041 | 0.140 |
| 5.41 | 0.014 | 0.024 | 0.099 |
| 5.61 | 0.075 | 0.069 | 0.048 |
| 5.81 | 0.119 | 0.127 | 0.184 |
| 6.01 | 0.187 | 0.190 | 0.246 |

### The (101) face

The slab has 64 atoms in 2 repeats of the crystal, and as cut is 12.6 Å thick. No thicker one was run in DFT.

This is VASP's electrostatic energy of an electron, averaged over planes, on the slab's own zero. Each pair is a height above the slab's middle in Å and the energy in eV.

```
−14.01 3.237; −13.51 3.237; −13.01 3.237; −12.51 3.238; −12.01 3.238; −11.51 3.239; −11.01 3.239; −10.51 3.240; −10.01 3.241; −9.51 3.242; −9.01 3.242; −8.51 3.241; −8.01 3.236; −7.51 3.211; −7.01 3.088; −6.51 2.399; −6.01 −0.009; −5.51 −4.370; −5.01 −8.982; −4.51 −9.164; −4.01 −3.290; −3.51 −1.146; −3.01 −0.425; −2.51 −1.514; −2.01 −7.337; −1.51 −10.466; −1.01 −5.300; −0.51 −0.055; −0.01 −0.734; 0.49 −0.004; 0.99 −4.957; 1.49 −10.429; 1.99 −7.575; 2.49 −1.735; 2.99 −0.373; 3.49 −1.137; 3.99 −3.097; 4.49 −8.955; 4.99 −9.167; 5.49 −4.582; 5.99 −0.164; 6.49 2.329; 6.99 3.076; 7.49 3.209; 7.99 3.236; 8.49 3.241; 8.99 3.242; 9.49 3.242; 9.99 3.241; 10.49 3.240; 10.99 3.239; 11.49 3.239; 11.99 3.238; 12.49 3.238; 12.99 3.237; 13.49 3.237; 13.99 3.237
```

The vacuum level, read 1.5 Å from the cell's edge, is 3.237 eV. It changes by 0.001 eV over the next 0.7 Å inward.

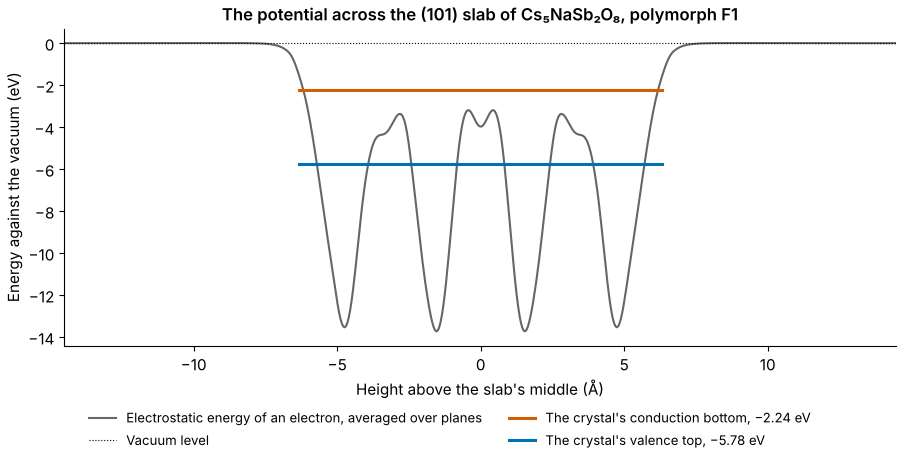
The potential across the (101) slab in r²SCAN+rVV10, with the crystal's band edges placed on it.

VASP printed the potential at each atom's core, and the levels at the k-points of the slab's highest filled one and its lowest empty one:

```
 average (electrostatic) potential at core
       1-123.8598       2-123.4225       3-123.8357       4-123.8685       5-123.7487
       6-123.8616       7-123.9652       8-123.6452       9-124.2429      10-124.0824
      11-124.1679      12-124.0203      13-124.0252      14-124.1386      15-124.0802
      16-124.1202      17-124.1203      18-124.0803      19-124.1385      20-124.0253
      21-124.0202      22-124.1679      23-124.0825      24-124.2429      25-123.6452
      26-123.9653      27-123.8615      28-123.7485      29-123.8685      30-123.8356
      31-123.4224      32-123.8599      33 -54.2053      34 -53.5541      35 -53.5542
      36 -54.2053      37 -92.8379      38 -93.0458      39 -93.2449      40 -93.2825
      41 -93.2825      42 -93.2450      43 -93.0458      44 -92.8378      45 -79.0538
      46 -78.9788      47 -79.3206      48 -79.1506      49 -79.7216      50 -78.5170
      51 -78.4503      52 -79.0511      53 -78.6653      54 -78.9500      55 -78.9500
      56 -78.6654      57 -79.0512      58 -78.4502      59 -78.5169      60 -79.7215
      61 -79.1505      62 -79.3207      63 -78.9789      64 -79.0539

 k-point     1 :       0.0000    0.0000    0.0000
  band No.  band energies     occupation 
    258      -2.3183      2.00000
    259      -2.1271      2.00000
    260      -2.1193      2.00000
    261       1.0515      0.00000
    262       1.4720      0.00000
    263       1.9103      0.00000
```

The potential at each atom's core, in eV, is compared with that at the same site of the crystal. The atoms marked as inner give the shift between the two zeros, and the others show how far the face's influence reaches.

| Atom | Height (Å) | In the slab | In the crystal | Shift | Inner |
| --- | --- | --- | --- | --- | --- |
| O 2 | −6.08 | −123.422 | −120.000 | −3.423 |  |
| O 1 | −5.63 | −123.860 | −120.109 | −3.750 |  |
| O 4 | −5.47 | −123.868 | −120.004 | −3.865 |  |
| Cs 45 | −5.16 | −79.054 | −74.994 | −4.060 |  |
| Cs 46 | −4.89 | −78.979 | −74.543 | −4.436 |  |
| Cs 48 | −4.82 | −79.151 | −74.552 | −4.599 |  |
| Sb 37 | −4.75 | −92.838 | −89.193 | −3.645 |  |
| O 3 | −4.74 | −123.836 | −120.109 | −3.726 |  |
| O 5 | −4.68 | −123.749 | −120.002 | −3.746 |  |
| Sb 38 | −4.65 | −93.046 | −89.195 | −3.851 |  |
| Cs 47 | −4.61 | −79.321 | −75.063 | −4.258 |  |
| Na 33 | −4.59 | −54.205 | −49.615 | −4.590 |  |
| Cs 49 | −4.40 | −79.722 | −74.982 | −4.740 |  |
| O 7 | −3.58 | −123.965 | −120.001 | −3.964 |  |
| O 6 | −3.49 | −123.862 | −120.101 | −3.760 |  |
| O 9 | −3.23 | −124.243 | −120.098 | −4.145 |  |
| O 8 | −3.12 | −123.645 | −120.098 | −3.547 |  |
| O 10 | −3.00 | −124.082 | −120.001 | −4.081 |  |
| O 11 | −2.28 | −124.168 | −120.101 | −4.067 | yes |
| Cs 50 | −1.85 | −78.517 | −74.982 | −3.535 | yes |
| Na 34 | −1.69 | −53.554 | −49.615 | −3.939 | yes |
| Cs 51 | −1.66 | −78.450 | −74.552 | −3.899 | yes |
| O 12 | −1.66 | −124.020 | −120.002 | −4.018 | yes |
| Sb 39 | −1.65 | −93.245 | −89.195 | −4.050 | yes |
| Cs 52 | −1.64 | −79.051 | −75.063 | −3.988 | yes |
| Cs 53 | −1.61 | −78.665 | −74.543 | −4.123 | yes |
| Sb 40 | −1.55 | −93.282 | −89.193 | −4.090 | yes |
| O 13 | −1.35 | −124.025 | −120.004 | −4.022 | yes |
| O 14 | −1.25 | −124.139 | −120.109 | −4.029 | yes |
| Cs 54 | −1.21 | −78.950 | −74.994 | −3.956 | yes |
| O 15 | −0.13 | −124.080 | −120.000 | −4.081 | yes |
| O 16 | −0.05 | −124.120 | −120.109 | −4.011 | yes |
| O 17 | 0.05 | −124.120 | −120.109 | −4.011 | yes |
| O 18 | 0.13 | −124.080 | −120.000 | −4.081 | yes |
| Cs 55 | 1.21 | −78.950 | −74.994 | −3.956 | yes |
| O 19 | 1.25 | −124.138 | −120.109 | −4.029 | yes |
| O 20 | 1.35 | −124.025 | −120.004 | −4.022 | yes |
| Sb 41 | 1.55 | −93.282 | −89.193 | −4.090 | yes |
| Cs 56 | 1.61 | −78.665 | −74.543 | −4.123 | yes |
| Cs 57 | 1.64 | −79.051 | −75.063 | −3.988 | yes |
| Sb 42 | 1.65 | −93.245 | −89.195 | −4.050 | yes |
| O 21 | 1.66 | −124.020 | −120.002 | −4.018 | yes |
| Cs 58 | 1.66 | −78.450 | −74.552 | −3.899 | yes |
| Na 35 | 1.69 | −53.554 | −49.615 | −3.939 | yes |
| Cs 59 | 1.85 | −78.517 | −74.982 | −3.535 | yes |
| O 22 | 2.28 | −124.168 | −120.101 | −4.067 | yes |
| O 23 | 3.00 | −124.082 | −120.001 | −4.081 |  |
| O 25 | 3.12 | −123.645 | −120.098 | −3.547 |  |
| O 24 | 3.23 | −124.243 | −120.098 | −4.145 |  |
| O 27 | 3.49 | −123.862 | −120.101 | −3.760 |  |
| O 26 | 3.58 | −123.965 | −120.001 | −3.964 |  |
| Cs 60 | 4.40 | −79.722 | −74.982 | −4.740 |  |
| Na 36 | 4.59 | −54.205 | −49.615 | −4.590 |  |
| Cs 62 | 4.61 | −79.321 | −75.063 | −4.258 |  |
| Sb 43 | 4.65 | −93.046 | −89.195 | −3.851 |  |
| O 28 | 4.68 | −123.749 | −120.002 | −3.746 |  |
| O 30 | 4.74 | −123.836 | −120.109 | −3.726 |  |
| Sb 44 | 4.75 | −92.838 | −89.193 | −3.645 |  |
| Cs 61 | 4.82 | −79.150 | −74.552 | −4.599 |  |
| Cs 63 | 4.89 | −78.979 | −74.543 | −4.436 |  |
| Cs 64 | 5.16 | −79.054 | −74.994 | −4.060 |  |
| O 29 | 5.47 | −123.868 | −120.004 | −3.865 |  |
| O 32 | 5.63 | −123.860 | −120.109 | −3.751 |  |
| O 31 | 6.08 | −123.422 | −120.000 | −3.423 |  |

The 28 inner atoms' mean shift is −3.986 eV, with a scatter of 0.138.

So the crystal's valence top lies at 1.447 + (−3.986) = −2.539 eV on the slab's zero. The ionisation energy is 3.237 − (−2.539) = 5.776 eV. The electron affinity is that less the gap, 5.776 − 3.538 = 2.238 eV.

At each point of the relaxation the driver returned the mean vacuum level and the held cores' mean potential, in eV.

| Point | Vacuum | Cores | Difference |
| --- | --- | --- | --- |
| 1 | 3.242 | −98.452 | 101.694 |
| 2 | 3.237 | −98.448 | 101.685 |

For both energies the error in eV is 0.138 for the inner cores' scatter, 0.009 for the last step of the relaxation and 0.000 for the mesh, which combine as √(0.138² + 0.009² + 0.000²) = 0.138, with the mesh's taken from (1 1 −1). The slab's highest filled level lies 0.42 eV above the crystal's valence top. Within the atoms' spheres it is 93% O p and 2% Cs p, with 76% on the 44% of the atoms that lie within 2.5 Å of the outermost. The slab's lowest empty level lies 0.05 eV above the crystal's conduction bottom. Within the atoms' spheres it is 33% O p, 27% Cs s and 15% Sb s, with 33% on the 44% of the atoms that lie within 2.5 Å of the outermost.

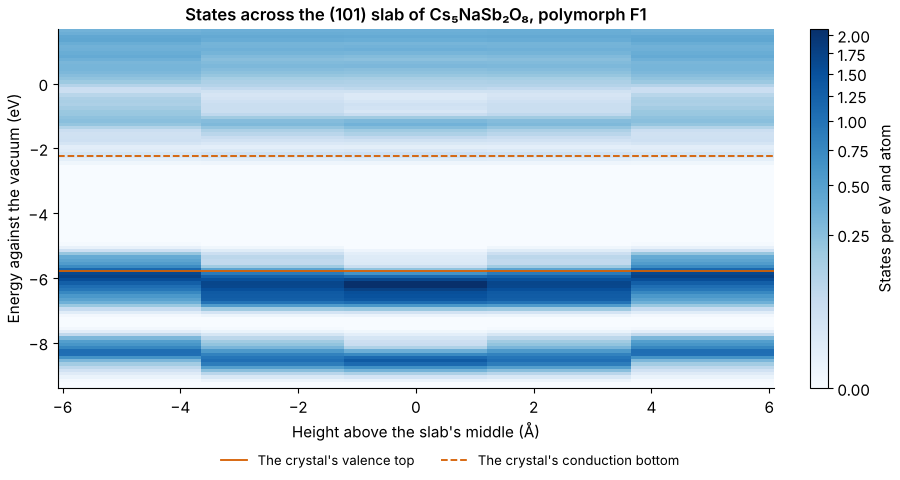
The density of states in slices across the (101) slab in r²SCAN+rVV10, counting only what lies within the atoms' spheres, with each atom shared between its two nearest slices. It comes from a 2×1×1 mesh with each level broadened by a Gaussian of 0.1 eV, so edges are blurred and a wide band can show false dips. The colour scale is stretched at its low end, so that faint states show.

These are the states per eV and atom near the edges, by slices of height in Å, for the upper half of the slab. Energies are in eV from the crystal's valence top.

| Energy | −1.2 to 1.2 | 1.2 to 3.6 | 3.6 to 6.1 |
| --- | --- | --- | --- |
| −2.38 | 0.127 | 0.310 | 0.757 |
| −2.18 | 0.045 | 0.171 | 0.517 |
| −1.98 | 0.007 | 0.023 | 0.079 |
| −1.78 | 0.000 | 0.000 | 0.000 |
| −1.58 | 0.000 | 0.000 | 0.000 |
| −1.38 | 0.002 | 0.002 | 0.000 |
| −1.18 | 0.194 | 0.176 | 0.059 |
| −0.98 | 1.061 | 0.989 | 0.354 |
| −0.78 | 1.481 | 1.319 | 0.574 |
| −0.58 | 1.757 | 1.503 | 0.933 |
| −0.38 | 2.088 | 1.673 | 1.265 |
| −0.18 | 1.124 | 1.246 | 1.763 |
| 0.02 | 0.227 | 0.463 | 1.123 |
| 0.22 | 0.016 | 0.076 | 0.538 |
| 0.42 | 0.012 | 0.088 | 0.396 |
| 0.62 | 0.001 | 0.010 | 0.042 |
| 0.82 | 0.000 | 0.000 | 0.000 |
| 2.22 | 0.000 | 0.000 | 0.000 |
| 2.42 | 0.000 | 0.000 | 0.000 |
| 2.62 | 0.000 | 0.000 | 0.000 |
| 2.82 | 0.000 | 0.000 | 0.000 |
| 3.02 | 0.000 | 0.000 | 0.000 |
| 3.22 | 0.000 | 0.000 | 0.000 |
| 3.42 | 0.010 | 0.008 | 0.006 |
| 3.62 | 0.042 | 0.035 | 0.024 |
| 3.82 | 0.007 | 0.006 | 0.008 |
| 4.02 | 0.039 | 0.034 | 0.043 |
| 4.22 | 0.126 | 0.093 | 0.038 |
| 4.42 | 0.267 | 0.212 | 0.113 |
| 4.62 | 0.291 | 0.263 | 0.244 |
| 4.82 | 0.057 | 0.079 | 0.196 |
| 5.02 | 0.033 | 0.053 | 0.160 |
| 5.22 | 0.026 | 0.041 | 0.140 |
| 5.42 | 0.015 | 0.025 | 0.095 |
| 5.62 | 0.083 | 0.075 | 0.050 |
| 5.82 | 0.123 | 0.130 | 0.185 |
| 6.02 | 0.198 | 0.200 | 0.257 |

### The (011) face

The slab has 64 atoms in 2 repeats of the crystal, and as cut is 12.6 Å thick. No thicker one was run in DFT.

This is VASP's electrostatic energy of an electron, averaged over planes, on the slab's own zero. Each pair is a height above the slab's middle in Å and the energy in eV.

```
−13.98 3.224; −13.48 3.224; −12.98 3.224; −12.48 3.224; −11.98 3.225; −11.48 3.225; −10.98 3.226; −10.48 3.226; −9.98 3.227; −9.48 3.228; −8.98 3.228; −8.48 3.227; −7.98 3.222; −7.48 3.196; −6.98 3.067; −6.48 2.353; −5.98 −0.197; −5.48 −4.541; −4.98 −8.847; −4.48 −8.805; −3.98 −3.176; −3.48 −1.370; −2.98 −0.356; −2.48 −1.051; −1.98 −7.700; −1.48 −10.546; −0.98 −4.949; −0.48 −0.099; 0.02 −0.924; 0.52 −0.170; 1.02 −5.396; 1.52 −10.638; 2.02 −7.291; 2.52 −0.777; 3.02 −0.453; 3.52 −1.376; 4.02 −3.437; 4.52 −9.066; 5.02 −8.600; 5.52 −4.267; 6.02 0.023; 6.52 2.448; 7.02 3.082; 7.52 3.199; 8.02 3.223; 8.52 3.228; 9.02 3.228; 9.52 3.228; 10.02 3.227; 10.52 3.226; 11.02 3.226; 11.52 3.225; 12.02 3.225; 12.52 3.224; 13.02 3.224; 13.52 3.224; 14.02 3.224
```

The vacuum level, read 1.5 Å from the cell's edge, is 3.224 eV. It changes by 0.000 eV over the next 0.7 Å inward.

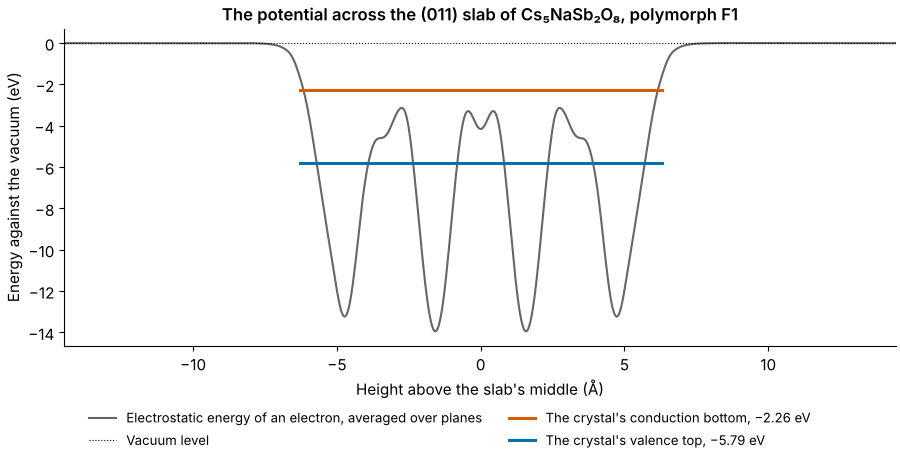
The potential across the (011) slab in r²SCAN+rVV10, with the crystal's band edges placed on it.

VASP printed the potential at each atom's core, and the levels at the k-points of the slab's highest filled one and its lowest empty one:

```
 average (electrostatic) potential at core
       1-123.8477       2-123.4121       3-123.8463       4-123.8330       5-123.7526
       6-123.8667       7-123.9573       8-123.6505       9-124.2717      10-124.1020
      11-124.1878      12-124.0543      13-124.0297      14-124.1956      15-124.1307
      16-124.1227      17-124.1228      18-124.1306      19-124.1954      20-124.0298
      21-124.0542      22-124.1878      23-124.1021      24-124.2716      25-123.6505
      26-123.9574      27-123.8667      28-123.7525      29-123.8330      30-123.8462
      31-123.4121      32-123.8478      33 -54.3562      34 -53.5379      35 -53.5377
      36 -54.3563      37 -92.8463      38 -93.0213      39 -93.2533      40 -93.3249
      41 -93.3248      42 -93.2534      43 -93.0214      44 -92.8462      45 -79.0926
      46 -79.0516      47 -79.1897      48 -79.2334      49 -79.7818      50 -78.4570
      51 -79.2220      52 -78.4568      53 -78.7386      54 -78.9933      55 -78.9934
      56 -78.7386      57 -78.4567      58 -79.2220      59 -78.4570      60 -79.7818
      61 -79.2335      62 -79.1896      63 -79.0517      64 -79.0926

 k-point     1 :       0.0000    0.0000    0.0000
  band No.  band energies     occupation 
    258      -2.3106      2.00000
    259      -2.1213      2.00000
    260      -2.1108      2.00000
    261       1.0169      0.00000
    262       1.4333      0.00000
    263       1.8809      0.00000
```

The potential at each atom's core, in eV, is compared with that at the same site of the crystal. The atoms marked as inner give the shift between the two zeros, and the others show how far the face's influence reaches.

| Atom | Height (Å) | In the slab | In the crystal | Shift | Inner |
| --- | --- | --- | --- | --- | --- |
| O 2 | −6.05 | −123.412 | −120.002 | −3.410 |  |
| O 1 | −5.61 | −123.848 | −120.101 | −3.746 |  |
| O 4 | −5.51 | −123.833 | −120.001 | −3.832 |  |
| Cs 45 | −5.17 | −79.093 | −74.994 | −4.099 |  |
| Cs 46 | −4.87 | −79.052 | −74.552 | −4.500 |  |
| Cs 47 | −4.84 | −79.190 | −74.543 | −4.647 |  |
| O 3 | −4.77 | −123.846 | −120.109 | −3.737 |  |
| Sb 37 | −4.73 | −92.846 | −89.193 | −3.653 |  |
| Sb 38 | −4.65 | −93.021 | −89.195 | −3.827 |  |
| Na 33 | −4.63 | −54.356 | −49.615 | −4.741 |  |
| Cs 48 | −4.63 | −79.233 | −75.063 | −4.170 |  |
| O 5 | −4.62 | −123.753 | −120.000 | −3.753 |  |
| Cs 49 | −4.29 | −79.782 | −74.982 | −4.800 |  |
| O 7 | −3.55 | −123.957 | −120.004 | −3.954 |  |
| O 6 | −3.52 | −123.867 | −120.109 | −3.757 |  |
| O 9 | −3.20 | −124.272 | −120.098 | −4.173 |  |
| O 8 | −3.11 | −123.650 | −120.098 | −3.552 |  |
| O 10 | −3.08 | −124.102 | −120.004 | −4.098 |  |
| O 11 | −1.95 | −124.188 | −120.109 | −4.078 | yes |
| Cs 50 | −1.94 | −78.457 | −74.982 | −3.475 | yes |
| O 12 | −1.68 | −124.054 | −120.000 | −4.055 | yes |
| Sb 39 | −1.62 | −93.253 | −89.195 | −4.059 | yes |
| Na 34 | −1.60 | −53.538 | −49.615 | −3.922 | yes |
| Cs 51 | −1.59 | −79.222 | −75.063 | −4.159 | yes |
| Cs 52 | −1.59 | −78.457 | −74.543 | −3.914 | yes |
| Cs 53 | −1.58 | −78.739 | −74.552 | −4.187 | yes |
| Sb 40 | −1.54 | −93.325 | −89.193 | −4.132 | yes |
| O 13 | −1.46 | −124.030 | −120.001 | −4.029 | yes |
| O 14 | −1.25 | −124.196 | −120.109 | −4.086 | yes |
| Cs 54 | −1.21 | −78.993 | −74.994 | −3.999 | yes |
| O 15 | −0.10 | −124.131 | −120.002 | −4.128 | yes |
| O 16 | −0.03 | −124.123 | −120.101 | −4.021 | yes |
| O 17 | 0.03 | −124.123 | −120.101 | −4.022 | yes |
| O 18 | 0.10 | −124.131 | −120.002 | −4.128 | yes |
| Cs 55 | 1.21 | −78.993 | −74.994 | −3.999 | yes |
| O 19 | 1.25 | −124.195 | −120.109 | −4.086 | yes |
| O 20 | 1.46 | −124.030 | −120.001 | −4.029 | yes |
| Sb 41 | 1.54 | −93.325 | −89.193 | −4.132 | yes |
| Cs 56 | 1.58 | −78.739 | −74.552 | −4.187 | yes |
| Cs 57 | 1.59 | −78.457 | −74.543 | −3.914 | yes |
| Cs 58 | 1.59 | −79.222 | −75.063 | −4.159 | yes |
| Na 35 | 1.60 | −53.538 | −49.615 | −3.922 | yes |
| Sb 42 | 1.62 | −93.253 | −89.195 | −4.059 | yes |
| O 21 | 1.68 | −124.054 | −120.000 | −4.054 | yes |
| Cs 59 | 1.94 | −78.457 | −74.982 | −3.475 | yes |
| O 22 | 1.95 | −124.188 | −120.109 | −4.078 | yes |
| O 23 | 3.08 | −124.102 | −120.004 | −4.098 |  |
| O 25 | 3.11 | −123.650 | −120.098 | −3.552 |  |
| O 24 | 3.20 | −124.272 | −120.098 | −4.173 |  |
| O 27 | 3.52 | −123.867 | −120.109 | −3.757 |  |
| O 26 | 3.55 | −123.957 | −120.004 | −3.954 |  |
| Cs 60 | 4.29 | −79.782 | −74.982 | −4.800 |  |
| O 28 | 4.62 | −123.752 | −120.000 | −3.753 |  |
| Cs 61 | 4.63 | −79.234 | −75.063 | −4.171 |  |
| Na 36 | 4.63 | −54.356 | −49.615 | −4.741 |  |
| Sb 43 | 4.65 | −93.021 | −89.195 | −3.827 |  |
| Sb 44 | 4.73 | −92.846 | −89.193 | −3.653 |  |
| O 30 | 4.77 | −123.846 | −120.109 | −3.737 |  |
| Cs 62 | 4.84 | −79.190 | −74.543 | −4.647 |  |
| Cs 63 | 4.87 | −79.052 | −74.552 | −4.500 |  |
| Cs 64 | 5.17 | −79.093 | −74.994 | −4.099 |  |
| O 29 | 5.51 | −123.833 | −120.001 | −3.832 |  |
| O 32 | 5.61 | −123.848 | −120.101 | −3.747 |  |
| O 31 | 6.05 | −123.412 | −120.002 | −3.410 |  |

The 28 inner atoms' mean shift is −4.018 eV, with a scatter of 0.169.

So the crystal's valence top lies at 1.447 + (−4.018) = −2.571 eV on the slab's zero. The ionisation energy is 3.224 − (−2.571) = 5.795 eV. The electron affinity is that less the gap, 5.795 − 3.538 = 2.257 eV.

At each point of the relaxation the driver returned the mean vacuum level and the held cores' mean potential, in eV.

| Point | Vacuum | Cores | Difference |
| --- | --- | --- | --- |
| 1 | 3.230 | −98.485 | 101.715 |
| 2 | 3.224 | −98.479 | 101.703 |

For both energies the error in eV is 0.169 for the inner cores' scatter, 0.012 for the last step of the relaxation and 0.000 for the mesh, which combine as √(0.169² + 0.012² + 0.000²) = 0.169, with the mesh's taken from (1 1 −1). The slab's highest filled level lies 0.46 eV above the crystal's valence top. Within the atoms' spheres it is 93% O p and 2% Cs p, with 75% on the 41% of the atoms that lie within 2.5 Å of the outermost. The slab's lowest empty level lies 0.05 eV above the crystal's conduction bottom. Within the atoms' spheres it is 33% O p, 27% Cs s and 15% Sb s, with 31% on the 41% of the atoms that lie within 2.5 Å of the outermost.

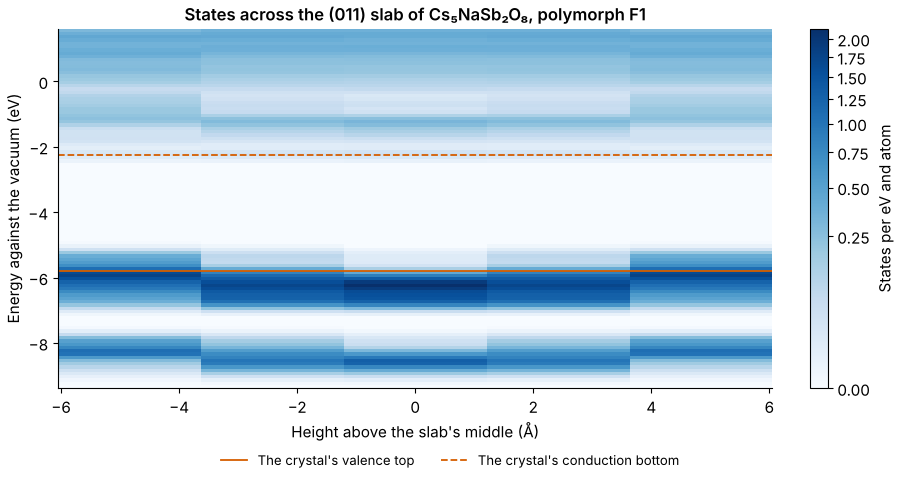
The density of states in slices across the (011) slab in r²SCAN+rVV10, counting only what lies within the atoms' spheres, with each atom shared between its two nearest slices. It comes from a 2×1×1 mesh with each level broadened by a Gaussian of 0.1 eV, so edges are blurred and a wide band can show false dips. The colour scale is stretched at its low end, so that faint states show.

These are the states per eV and atom near the edges, by slices of height in Å, for the upper half of the slab. Energies are in eV from the crystal's valence top.

| Energy | −1.2 to 1.2 | 1.2 to 3.6 | 3.6 to 6.1 |
| --- | --- | --- | --- |
| −2.34 | 0.115 | 0.327 | 0.781 |
| −2.14 | 0.040 | 0.166 | 0.503 |
| −1.94 | 0.005 | 0.020 | 0.069 |
| −1.74 | 0.000 | 0.000 | 0.000 |
| −1.54 | 0.000 | 0.000 | 0.000 |
| −1.34 | 0.005 | 0.003 | 0.001 |
| −1.14 | 0.305 | 0.238 | 0.072 |
| −0.94 | 1.262 | 1.060 | 0.379 |
| −0.74 | 1.540 | 1.290 | 0.561 |
| −0.54 | 1.898 | 1.595 | 0.945 |
| −0.34 | 1.909 | 1.592 | 1.247 |
| −0.14 | 0.868 | 1.158 | 1.787 |
| 0.06 | 0.142 | 0.410 | 1.084 |
| 0.26 | 0.014 | 0.073 | 0.547 |
| 0.46 | 0.012 | 0.090 | 0.394 |
| 0.66 | 0.001 | 0.010 | 0.041 |
| 0.86 | 0.000 | 0.000 | 0.000 |
| 2.06 | 0.000 | 0.000 | 0.000 |
| 2.26 | 0.000 | 0.000 | 0.000 |
| 2.46 | 0.000 | 0.000 | 0.000 |
| 2.66 | 0.000 | 0.000 | 0.000 |
| 2.86 | 0.000 | 0.000 | 0.000 |
| 3.06 | 0.000 | 0.000 | 0.000 |
| 3.26 | 0.000 | 0.000 | 0.000 |
| 3.46 | 0.019 | 0.016 | 0.011 |
| 3.66 | 0.033 | 0.028 | 0.019 |
| 3.86 | 0.011 | 0.010 | 0.013 |
| 4.06 | 0.054 | 0.044 | 0.040 |
| 4.26 | 0.143 | 0.107 | 0.037 |
| 4.46 | 0.277 | 0.229 | 0.128 |
| 4.66 | 0.250 | 0.238 | 0.244 |
| 4.86 | 0.039 | 0.067 | 0.196 |
| 5.06 | 0.045 | 0.065 | 0.167 |
| 5.26 | 0.024 | 0.039 | 0.139 |
| 5.46 | 0.038 | 0.041 | 0.080 |
| 5.66 | 0.096 | 0.096 | 0.100 |
| 5.86 | 0.130 | 0.139 | 0.186 |

### The hybrid's correction

A semilocal functional usually puts a crystal's filled levels too high and its gap too narrow. The effect of the hybrid HSE06 is found on a thin slab of 32 atoms cut on (1 0 −1) and relaxed in PET-MAD, and on the crystal. Each is run in both functionals at one geometry, cutoff (500 eV) and mesh, so that those errors cancel. The slab gives the move of the valence top against the vacuum, and the crystal the change of the gap.

The thin slab in r²SCAN+rVV10, with its cycles, its levels at the two edges and its planar average:

```
       N       E                     dE             d eps       ncg     rms          rms(c)
DAV:   1    -0.514811837397E+03   -0.51481E+03   -0.65614E+00   870   0.205E+01    0.433E+00
DAV:   2    -0.514880062659E+03   -0.68225E-01   -0.10197E+00  1275   0.599E+00    0.404E+00
DAV:   3    -0.514864980020E+03    0.15083E-01   -0.44687E-02  1185   0.168E+00    0.371E+00
DAV:   4    -0.514839843035E+03    0.25137E-01   -0.58777E-02  1230   0.210E+00    0.217E+00
DAV:   5    -0.514838716427E+03    0.11266E-02   -0.84947E-02  1095   0.210E+00    0.560E-01
DAV:   6    -0.514835797035E+03    0.29194E-02   -0.23363E-02  1230   0.123E+00    0.337E-01
DAV:   7    -0.514835801611E+03   -0.45762E-05   -0.15898E-03  1290   0.305E-01    0.316E-01
DAV:   8    -0.514835665460E+03    0.13615E-03   -0.11040E-03  1140   0.188E-01    0.894E-02
DAV:   9    -0.514835708565E+03   -0.43105E-04   -0.38026E-04  1110   0.856E-02    0.339E-02
DAV:  10    -0.514835699844E+03    0.87207E-05   -0.14607E-05   600   0.753E-02
   1 F= -.51483570E+03 E0= -.51483570E+03  d E =-.537813E-15

 k-point     1 :       0.0000    0.0000    0.0000
  band No.  band energies     occupation 
    128      -3.0891      2.00000
    129      -3.0392      2.00000
    130      -2.9655      2.00000
    131       0.5837      0.00000
    132       1.3418      0.00000
    133       1.5174      0.00000

−10.83 1.770; −10.33 1.770; −9.83 1.770; −9.33 1.770; −8.83 1.770; −8.33 1.770; −7.83 1.770; −7.33 1.770; −6.83 1.770; −6.33 1.770; −5.83 1.769; −5.33 1.768; −4.83 1.765; −4.33 1.751; −3.83 1.685; −3.33 1.329; −2.83 −0.462; −2.33 −5.118; −1.83 −8.423; −1.33 −8.184; −0.83 −4.533; −0.33 −1.658; 0.17 −1.494; 0.67 −3.184; 1.17 −7.487; 1.67 −8.596; 2.17 −6.600; 2.67 −1.633; 3.17 1.031; 3.67 1.630; 4.17 1.741; 4.67 1.763; 5.17 1.768; 5.67 1.769; 6.17 1.770; 6.67 1.770; 7.17 1.770; 7.67 1.770; 8.17 1.770; 8.67 1.770; 9.17 1.770; 9.67 1.770; 10.17 1.770; 10.67 1.770
```

The crystal in r²SCAN+rVV10:

```
       N       E                     dE             d eps       ncg     rms          rms(c)
DAV:   1    -0.519409399519E+03   -0.51941E+03   -0.67603E+00  3570   0.222E+01    0.477E+00
DAV:   2    -0.519320165093E+03    0.89234E-01   -0.84791E-01  4905   0.115E+01    0.299E+00
DAV:   3    -0.519307925777E+03    0.12239E-01   -0.16046E-01  4965   0.291E+00    0.217E+00
DAV:   4    -0.519307437693E+03    0.48808E-03   -0.38489E-02  5025   0.210E+00    0.130E+00
DAV:   5    -0.519305087124E+03    0.23506E-02   -0.12243E-02  4710   0.144E+00    0.926E-02
DAV:   6    -0.519305221064E+03   -0.13394E-03   -0.17669E-03  4530   0.369E-01    0.783E-02
DAV:   7    -0.519305217917E+03    0.31467E-05   -0.11605E-04  4125   0.743E-02    0.303E-02
DAV:   8    -0.519305230222E+03   -0.12304E-04   -0.19710E-05  2490   0.496E-02    0.762E-03
DAV:   9    -0.519305226452E+03    0.37694E-05   -0.70009E-06  2175   0.434E-02
   1 F= -.51930523E+03 E0= -.51930523E+03  d E =-.486791E-28

 k-point     1 :       0.0000    0.0000    0.0000
  band No.  band energies     occupation 
    128       1.3031      2.00000
    129       1.3065      2.00000
    130       1.4467      2.00000
    131       4.9859      0.00000
    132       5.9670      0.00000
    133       5.9850      0.00000
```

The thin slab in HSE06, with its cycles, its levels at the two edges and its planar average:

```
       N       E                     dE             d eps       ncg     rms          rms(c)
DAV:   1    -0.209517935011E+03   -0.20952E+03   -0.90023E+00  1065   0.212E+01    0.273E+01
DAV:   2    -0.209694816523E+03   -0.17688E+00   -0.12567E+00  1245   0.587E+00    0.345E+01
DAV:   3    -0.210061145052E+03   -0.36633E+00   -0.85934E-01  1140   0.788E+00    0.625E+01
DAV:   4    -0.209555982334E+03    0.50516E+00   -0.11129E+00  1215   0.127E+01    0.290E+00
DAV:   5    -0.209618341273E+03   -0.62359E-01   -0.34316E-01  1155   0.205E+00    0.327E+00
DAV:   6    -0.209629259032E+03   -0.10918E-01   -0.43559E-02  1320   0.848E-01    0.336E+00
DAV:   7    -0.209623287948E+03    0.59711E-02   -0.37170E-03  1215   0.845E-01    0.325E+00
DAV:   8    -0.209617976123E+03    0.53118E-02   -0.57258E-02  1260   0.228E+00    0.214E+00
DAV:   9    -0.209622830461E+03   -0.48543E-02   -0.20483E-02  1260   0.736E-01    0.175E+00
DAV:  10    -0.209623728180E+03   -0.89772E-03   -0.22107E-03  1245   0.255E-01    0.151E+00
DAV:  11    -0.209617583335E+03    0.61448E-02   -0.24479E-02  1200   0.145E+00    0.284E-01
DAV:  12    -0.209619467626E+03   -0.18843E-02   -0.18046E-03  1110   0.564E-01    0.434E-01
DAV:  13    -0.209621308605E+03   -0.18410E-02   -0.40901E-03  1245   0.483E-01    0.455E-01
DAV:  14    -0.209621016270E+03    0.29233E-03   -0.28654E-04  1125   0.122E-01    0.432E-01
DAV:  15    -0.209620340593E+03    0.67568E-03   -0.30280E-04  1050   0.182E-01    0.453E-01
DAV:  16    -0.209619435048E+03    0.90555E-03   -0.21113E-03  1215   0.400E-01    0.289E-01
DAV:  17    -0.209619679906E+03   -0.24486E-03   -0.44486E-04  1110   0.763E-02    0.246E-01
DAV:  18    -0.209619650332E+03    0.29574E-04   -0.25840E-04  1110   0.123E-01    0.172E-01
DAV:  19    -0.209619747193E+03   -0.96861E-04   -0.15238E-03  1140   0.329E-01    0.117E-01
DAV:  20    -0.209620104760E+03   -0.35757E-03   -0.15666E-03  1200   0.228E-01    0.171E-01
DAV:  21    -0.209620177018E+03   -0.72257E-04   -0.17900E-04  1245   0.488E-02    0.167E-01
DAV:  22    -0.209620180448E+03   -0.34305E-05   -0.37254E-06   540   0.149E-02    0.160E-01
DAV:  23    -0.209619963758E+03    0.21669E-03   -0.55793E-04  1065   0.231E-01    0.760E-02
DAV:  24    -0.209620024554E+03   -0.60796E-04   -0.25449E-04  1005   0.717E-02    0.584E-02
DAV:  25    -0.209620039708E+03   -0.15154E-04   -0.23678E-05   690   0.267E-02    0.586E-02
DAV:  26    -0.209620054357E+03   -0.14649E-04   -0.10782E-05   690   0.538E-02    0.770E-02
DAV:  27    -0.209620117413E+03   -0.63056E-04   -0.17386E-04  1050   0.902E-02    0.976E-02
DAV:  28    -0.209620108024E+03    0.93895E-05   -0.88003E-06   510   0.453E-02    0.715E-02
DAV:  29    -0.209620081491E+03    0.26532E-04   -0.10555E-04   765   0.956E-02    0.361E-02
DAV:  30    -0.209620087042E+03   -0.55514E-05   -0.36657E-05   900   0.270E-02    0.297E-02
DAV:  31    -0.209620090943E+03   -0.39002E-05   -0.20892E-06   570   0.189E-02    0.290E-02
DAV:  32    -0.209620091995E+03   -0.10527E-05   -0.11979E-06   600   0.132E-02
   1 F= -.20962009E+03 E0= -.20962009E+03  d E =-.197873E-24

 k-point     1 :       0.0000    0.0000    0.0000
  band No.  band energies     occupation 
    128      -3.8631      2.00000
    129      -3.8146      2.00000
    130      -3.7428      2.00000
    131       0.6576      0.00000
    132       1.2129      0.00000
    133       1.6421      0.00000

−10.83 1.757; −10.33 1.757; −9.83 1.757; −9.33 1.757; −8.83 1.757; −8.33 1.757; −7.83 1.757; −7.33 1.757; −6.83 1.757; −6.33 1.756; −5.83 1.756; −5.33 1.755; −4.83 1.752; −4.33 1.740; −3.83 1.676; −3.33 1.325; −2.83 −0.453; −2.33 −5.077; −1.83 −8.370; −1.33 −8.134; −0.83 −4.504; −0.33 −1.656; 0.17 −1.490; 0.67 −3.169; 1.17 −7.436; 1.67 −8.543; 2.17 −6.554; 2.67 −1.611; 3.17 1.030; 3.67 1.622; 4.17 1.730; 4.67 1.750; 5.17 1.755; 5.67 1.756; 6.17 1.756; 6.67 1.756; 7.17 1.757; 7.67 1.757; 8.17 1.757; 8.67 1.757; 9.17 1.757; 9.67 1.757; 10.17 1.757; 10.67 1.757
```

The crystal in HSE06:

```
       N       E                     dE             d eps       ncg     rms          rms(c)
DAV:   1    -0.211883323663E+03   -0.21188E+03   -0.77883E+00  4350   0.212E+01    0.300E+01
DAV:   2    -0.212022448591E+03   -0.13912E+00   -0.93592E-01  4950   0.590E+00    0.349E+01
DAV:   3    -0.212577826692E+03   -0.55538E+00   -0.10316E+00  5040   0.106E+01    0.756E+01
DAV:   4    -0.211872236055E+03    0.70559E+00   -0.12009E+00  4905   0.155E+01    0.291E+00
DAV:   5    -0.211959512954E+03   -0.87277E-01   -0.40295E-01  4410   0.246E+00    0.225E+00
DAV:   6    -0.211971233012E+03   -0.11720E-01   -0.48091E-02  5085   0.999E-01    0.235E+00
DAV:   7    -0.211977704006E+03   -0.64710E-02   -0.79762E-03  4995   0.612E-01    0.293E+00
DAV:   8    -0.211965267876E+03    0.12436E-01   -0.56412E-03  4785   0.107E+00    0.223E+00
DAV:   9    -0.211956965731E+03    0.83021E-02   -0.15102E-01  5040   0.410E+00    0.690E-01
DAV:  10    -0.211968600734E+03   -0.11635E-01   -0.35556E-02  4500   0.804E-01    0.858E-01
DAV:  11    -0.211963644264E+03    0.49565E-02   -0.16142E-03  4950   0.527E-01    0.783E-01
DAV:  12    -0.211955165616E+03    0.84786E-02   -0.23209E-02  4890   0.152E+00    0.302E-01
DAV:  13    -0.211956560066E+03   -0.13945E-02   -0.37777E-03  4410   0.203E-01    0.107E-01
DAV:  14    -0.211957169504E+03   -0.60944E-03   -0.56851E-04  4590   0.218E-01    0.207E-01
DAV:  15    -0.211957009595E+03    0.15991E-03   -0.59702E-05  4215   0.565E-02    0.174E-01
DAV:  16    -0.211956556509E+03    0.45309E-03   -0.80108E-04  4650   0.262E-01    0.776E-02
DAV:  17    -0.211956545019E+03    0.11490E-04   -0.51521E-04  4665   0.160E-01    0.227E-02
DAV:  18    -0.211956572200E+03   -0.27181E-04   -0.23972E-05  3825   0.236E-02    0.246E-02
DAV:  19    -0.211956569935E+03    0.22651E-05   -0.23196E-06  2115   0.358E-02
   1 F= -.21195657E+03 E0= -.21195657E+03  d E =-.227502E-16

 k-point     1 :       0.0000    0.0000    0.0000
  band No.  band energies     occupation 
    128       0.5157      2.00000
    129       0.5308      2.00000
    130       0.6697      2.00000
    131       5.3056      0.00000
    132       6.4117      0.00000
    133       6.4302      0.00000
```

| eV | r²SCAN+rVV10 | HSE06 |
| --- | --- | --- |
| Slab (2×1×1): vacuum level | 1.770 | 1.757 |
| Slab: highest filled level | −2.966 | −3.743 |
| Slab: their difference | 4.736 | 5.500 |
| Crystal (2×2×2): highest filled level | 1.447 | 0.670 |
| Crystal: lowest empty level | 4.986 | 5.306 |
| Crystal: gap on that mesh | 3.539 | 4.636 |

HSE06 changes the ionisation energy by 5.500 − 4.736 = +0.764 eV, and the gap by +1.097 eV, to 4.63. The electron affinity therefore changes by −0.333 eV. These changes are applied to every face, which assumes that the thin slab's levels respond as the crystal's do. As a test, the thin slab's own gap goes from 3.550 to 4.401 eV, a change that differs from the crystal's by 0.246 eV. That is taken as the error of the shift, though it tests the gap and not the valence top alone.

### The alignment

| Face | Ionisation energy, r²SCAN+rVV10 (eV) | Electron affinity (eV) | Ionisation energy, shifted by HSE06 (eV) | Electron affinity (eV) |
| --- | --- | --- | --- | --- |
| (1 1 −1) | 4.14 | 0.60 | 4.90 | 0.27 |
| (1 0 −1) | 5.76 | 2.23 | 6.53 | 1.89 |
| (101) | 5.78 | 2.24 | 6.54 | 1.90 |
| (011) | 5.79 | 2.26 | 6.56 | 1.92 |

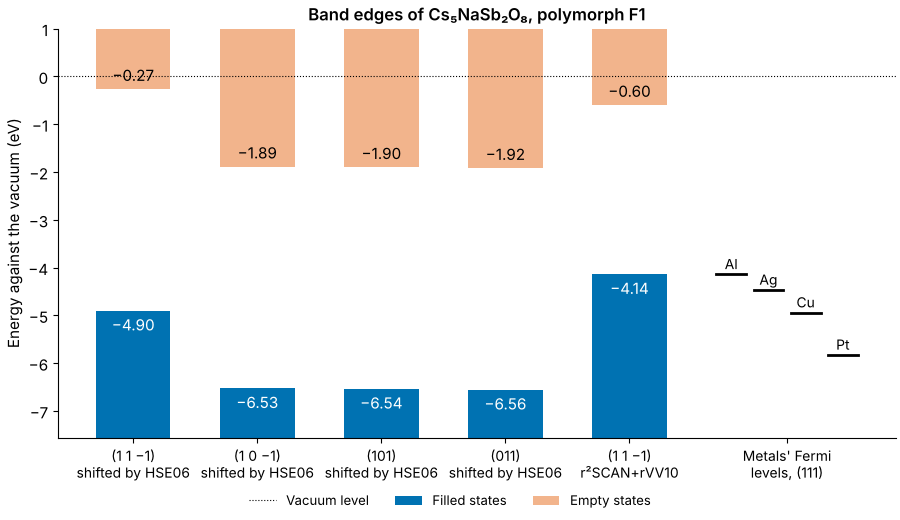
The band edges against the vacuum, face by face, beside the Fermi levels of metals as calculated in r²SCAN+rVV10.

In r²SCAN+rVV10 the (1 1 −1) slab has no state as much as 0.15 eV inside the crystal's gap, on its k-mesh.

By the Schottky–Mott rule a metal of work function Φ has a barrier of Φ less the affinity for electrons, and of the ionisation energy less Φ for holes. A negative barrier means that carriers spill in. Real interfaces have states of their own, which draw the barriers toward a common value. The metals' work functions come from (111) slabs, calculated in r²SCAN+rVV10 by the same method. For each, the Fermi level and the planar average were:

```
Al, 9 layers, 20×20×1 mesh

 E-fermi :   4.0038     XC(G=0):  -7.6679     alpha+bet : -9.9940

−14.64 8.146; −13.14 8.146; −11.64 8.032; −10.14 3.371; −8.64 −3.695; −7.14 −11.490; −5.64 3.044; −4.14 −6.661; −2.64 −9.401; −1.14 3.188; 0.36 −9.142; 1.86 −6.858; 3.36 3.047; 4.86 −11.383; 6.36 −4.547; 7.86 2.814; 9.36 −13.411; 10.86 7.278; 12.36 8.130; 13.86 8.147; 15.36 8.145
```

So Al has 8.146 − (4.004) = 4.14 eV.

```
Ag, 9 layers, 20×20×1 mesh

 E-fermi :   3.0705     XC(G=0):  -8.9833     alpha+bet : -6.3007

−15.12 7.538; −13.62 7.537; −12.12 7.489; −10.62 5.384; −9.12 −10.134; −7.62 −4.396; −6.12 2.654; −4.62 −13.264; −3.12 0.235; −1.62 −0.237; −0.12 −13.071; 1.38 2.918; 2.88 −5.026; 4.38 −9.917; 5.88 3.656; 7.38 −9.875; 8.88 −4.741; 10.38 3.585; 11.88 7.450; 13.38 7.536; 14.88 7.538
```

So Ag has 7.538 − (3.070) = 4.47 eV.

```
Cu, 10 layers, 22×22×1 mesh

 E-fermi :   1.7365     XC(G=0):  -9.4817     alpha+bet : -7.3724

−14.81 6.679; −13.31 6.674; −11.81 6.627; −10.31 4.255; −8.81 −5.879; −7.31 −8.695; −5.81 −1.137; −4.31 0.255; −2.81 −7.567; −1.31 −7.301; 0.19 0.661; 1.69 −1.623; 3.19 −9.003; 4.69 −5.147; 6.19 1.355; 7.69 −3.765; 9.19 −9.046; 10.69 5.743; 12.19 6.656; 13.69 6.675; 15.19 6.680
```

So Cu has 6.679 − (1.736) = 4.94 eV.

```
Pt, 9 layers, 20×20×1 mesh

 E-fermi :   4.3449     XC(G=0): -10.1580     alpha+bet : -9.2344

−14.69 10.172; −13.19 10.170; −11.69 10.127; −10.19 6.765; −8.69 −10.223; −7.19 −10.721; −5.69 3.965; −4.19 −12.144; −2.69 −10.215; −1.19 3.995; 0.31 −12.902; 1.81 −9.117; 3.31 3.831; 4.81 −13.684; 6.31 −8.427; 7.81 4.113; 9.31 −14.334; 10.81 9.616; 12.31 10.164; 13.81 10.171; 15.31 10.172
```

So Pt has 10.172 − (4.345) = 5.83 eV.

The barriers are those on (1 1 −1) in the HSE06-shifted levels, whose ionisation energy is 4.90 eV and affinity 0.27 eV. Another face's differ as its edges do.

| Metal | Φ on (111) (eV) | Barrier for electrons (eV) | Barrier for holes (eV) |
| --- | --- | --- | --- |
| Al | 4.14 | 3.87 | 0.76 |
| Ag | 4.47 | 4.20 | 0.44 |
| Cu | 4.94 | 4.67 | −0.04 |
| Pt | 5.83 | 5.56 | −0.92 |



### Result

On (1 1 −1), the lowest of the faces that give band edges in DFT, the ionisation energy is 4.90 ± 0.29 eV and the electron affinity 0.27 ± 0.29 eV in the HSE06-shifted levels, with a gap of 4.63 eV. The error in eV is 0.117 for the inner cores' scatter, 0.106 for the last step of the relaxation, 0.000 for the mesh and 0.246 for the hybrid's shift, which combine as √(0.117² + 0.106² + 0.000² + 0.246²) = 0.292, and leaves out the functional's own. In r²SCAN+rVV10 they are 4.14 and 0.60 eV, which shows how much the functional matters. In the HSE06-shifted levels they are 6.53 and 1.89 eV on (1 0 −1), 6.54 and 1.90 eV on (101) and 6.56 and 1.92 eV on (011).

By the Schottky–Mott rule, which ignores the interface's own states, the barrier for electrons from Al is 3.87 eV, and that for holes from Pt is none. Water's redox levels weren't simulated, so nothing is claimed about splitting it.

### Limits

The faces are clean and in vacuum. Water, adsorbates or another termination add dipoles, which would move these levels. Spin–orbit coupling is left out, and would move an edge that lies on a heavy element.

Further known sources of error: the slab's atoms that were held still.

## Adsorption of small molecules on Cs₅NaSb₂O₈, polymorph F1

### Set-up

The slabs are cut from polymorph F1, in its state F1-1, as DFT relaxed it. Its indices are those of the surface energies.

The adsorption energy is E = E_both − E_slab − E_molecule, which is negative where the molecule binds. It bears on how the crystal takes to air, and on its use as a sensor or a catalyst.

The face is (1 0 −1), on its best cut. It is in a slab of 64 atoms whose surface cell is 8.77 by 12.77 Å at 90.9°, with one molecule in it. The sites are searched in PET-MAD, an open machine-learned potential trained on r²SCAN, with the D3 dispersion correction added. In each try the molecule is turned at random, lowered at a random place until it touches, and relaxed together with 19 of the slab's atoms. Those over 4 Å under the top are held. Water is also started split, as OH and H. A molecule counts as split if its own bonds have changed. After each try the molecule is taken away and the face relaxed again. If that lies over 0.05 eV under the clean face, the molecule has also set off a change of the face, and E_slab is the changed face's energy. A try doesn't count if it gains over 6 eV, if it only swaps an H with the slab, or if the molecule or a piece of it ends over 4.5 Å from the slab.

### The search

PET-MAD returned −349.0980 eV for the clean slab, and the following for the molecules alone.

| Molecule | Energy (eV) | Bonds (Å) |
| --- | --- | --- |
| H₂O | −15.3019 | O–H 0.96, O–H 0.96 |
| CO₂ | −24.7570 | C–O 1.16, C–O 1.16 |
| CO | −16.0395 | O–C 1.13 |
| NH₃ | −20.7768 | N–H 1.01, N–H 1.01, N–H 1.01 |

#### H₂O

The contacts are the shortest distance from each of the molecule's elements to the slab, and name the molecule's atom first. The height is its mean above the face's outermost atom.

| Started | Ended | Energy (eV) | E_slab (eV) | Adsorption energy (eV) | Its bonds (Å) | Closest contacts (Å) | Height (Å) | Face's largest move (Å) | Counts |
| --- | --- | --- | --- | --- | --- | --- | --- | --- | --- |
| split | whole | −365.4466 | −349.0980 | −1.047 | O–H 0.96, O–H 1.03 | H–O 1.52, O–O 2.54 | 0.98 | 0.19 | yes |
| split | whole | −365.4465 | −349.0980 | −1.047 | O–H 0.96, O–H 1.03 | H–O 1.51, O–O 2.53 | 0.97 | 0.19 | yes |
| whole | whole | −365.4464 | −349.0980 | −1.046 | O–H 0.96, O–H 1.03 | H–O 1.51, O–O 2.53 | 0.97 | 0.18 | yes |
| whole | whole | −365.4459 | −349.0980 | −1.046 | O–H 0.96, O–H 1.03 | H–O 1.51, O–O 2.53 | 0.98 | 0.21 | yes |
| split | whole | −365.4455 | −349.0980 | −1.046 | O–H 0.96, O–H 1.03 | H–O 1.52, O–O 2.54 | 1.00 | 0.16 | yes |
| split | whole | −365.4454 | −349.0980 | −1.045 | O–H 0.96, O–H 1.03 | H–O 1.52, O–O 2.54 | 0.97 | 0.20 | yes |
| whole | whole | −365.4452 | −349.0980 | −1.045 | O–H 0.96, O–H 1.03 | H–O 1.51, O–O 2.53 | 0.98 | 0.20 | yes |
| whole | whole | −365.4441 | −349.0980 | −1.044 | O–H 0.96, O–H 1.04 | H–O 1.49, O–Na 2.30 | 0.88 | 0.84 | yes |
| whole | whole | −365.4431 | −349.0980 | −1.043 | O–H 0.96, O–H 1.04 | H–O 1.49, O–Na 2.30 | 0.84 | 0.82 | yes |
| whole | whole | −365.3838 | −349.0980 | −0.984 | O–H 0.96, O–H 1.02 | H–O 1.54, O–O 2.55 | 0.36 | 0.30 | yes |
| whole | whole | −365.3104 | −349.0980 | −0.910 | O–H 0.96, O–H 1.02 | H–O 1.53, O–O 2.52 | 0.70 | 0.09 | yes |
| split | whole | −365.3102 | −349.0980 | −0.910 | O–H 0.96, O–H 1.02 | H–O 1.52, O–O 2.52 | 0.67 | 0.10 | yes |
| split | split | −365.2951 | −349.0980 | −0.895 | O–H 0.96 | H–O 0.97, O–Sb 2.11 | 0.60 | 0.86 | yes |
| whole | whole | −365.2837 | −349.0980 | −0.884 | O–H 0.96, O–H 1.02 | H–O 1.55, O–O 2.55 | 1.39 | 0.71 | yes |
| whole | whole | −365.2837 | −349.0980 | −0.884 | O–H 0.96, O–H 1.02 | H–O 1.56, O–O 2.56 | 1.41 | 0.71 | yes |
| split | whole | −365.2811 | −349.0980 | −0.881 | O–H 0.96, O–H 1.02 | H–O 1.55, O–O 2.55 | 1.00 | 0.59 | yes |
| whole | whole | −365.2747 | −349.0980 | −0.875 | O–H 0.96, O–H 1.02 | H–O 1.55, O–O 2.55 | 1.38 | 0.45 | yes |
| whole | whole | −365.2534 | −349.0980 | −0.853 | O–H 0.98, O–H 0.98 | H–O 1.89, O–O 2.80 | 0.62 | 0.16 | yes |
| split | whole | −365.2476 | −349.0980 | −0.848 | O–H 0.97, O–H 0.99 | H–O 1.69, O–O 2.67 | 0.56 | 0.40 | yes |
| whole | whole | −365.0468 | −349.0980 | −0.647 | O–H 0.96, O–H 1.00 | H–O 1.71, O–O 2.69 | 1.73 | 1.23 | yes |
| whole | whole | −365.0246 | −349.0980 | −0.625 | O–H 0.96, O–H 0.99 | H–O 1.64, O–O 2.58 | 1.79 | 0.23 | yes |
| whole | whole | −365.0155 | −349.0980 | −0.616 | O–H 0.96, O–H 1.00 | H–O 1.68, O–O 2.66 | 1.27 | 0.59 | yes |
| split | split | −364.9226 | −349.0980 | −0.523 | O–H 0.96 | H–O 0.97, O–Sb 2.08 | 0.73 | 0.64 | yes |
| split | whole | −364.7787 | −349.0980 | −0.379 | O–H 0.96, O–H 0.96 | O–Cs 3.21, H–Cs 3.46 | 1.14 | 0.12 | yes |
| split | whole | −363.9423 | −349.0980 | 0.458 | O–H 0.98, O–H 1.01 | H–Cs 2.95, O–Cs 3.13 | 1.55 | 0.58 | yes, though still falling |
| split | split | −360.2618 | −349.0980 | 4.138 | O–H 0.98 | H–O 2.03, O–Sb 2.06 | 0.47 | 0.61 | yes, though still falling |
| split | split | −360.0797 | −349.0980 | 4.320 | O–H 1.14 | H–O 1.16, O–Cs 2.59 | 0.85 | 0.90 | yes, though still falling |
| split | split | −359.5401 | −349.0980 | 4.860 | O–H 0.97 | O–Cs 2.75, H–Cs 2.82 | 1.49 | 0.39 | yes, though still falling |

#### CO₂

| Started | Ended | Energy (eV) | E_slab (eV) | Adsorption energy (eV) | Its bonds (Å) | Closest contacts (Å) | Height (Å) | Face's largest move (Å) | Counts |
| --- | --- | --- | --- | --- | --- | --- | --- | --- | --- |
| whole | whole | −374.6950 | −349.0980 | −0.840 | C–O 1.24, C–O 1.24 | C–O 1.45, O–O 2.25 | 0.43 | 0.51 | yes |
| whole | whole | −374.4061 | −349.0980 | −0.551 | C–O 1.16, C–O 1.16 | C–O 2.57, O–O 2.89 | 1.06 | 0.15 | yes |
| whole | whole | −374.4058 | −349.0980 | −0.551 | C–O 1.16, C–O 1.16 | C–O 2.58, O–O 2.90 | 1.09 | 0.16 | yes |
| whole | whole | −374.3853 | −349.0980 | −0.530 | C–O 1.16, C–O 1.16 | C–O 2.78, O–O 3.03 | 1.51 | 0.17 | yes |
| whole | whole | −374.3729 | −349.0980 | −0.518 | C–O 1.16, C–O 1.17 | C–O 2.67, O–O 2.94 | 1.61 | 0.13 | yes |
| whole | whole | −374.3038 | −349.0980 | −0.449 | C–O 1.16, C–O 1.16 | C–O 2.60, O–O 2.84 | 1.86 | 0.49 | yes |
| whole | whole | −374.3005 | −349.0980 | −0.445 | C–O 1.16, C–O 1.17 | C–O 2.67, O–O 2.91 | 1.70 | 0.78 | yes |
| whole | whole | −374.2919 | −349.0980 | −0.437 | C–O 1.16, C–O 1.16 | C–O 2.66, O–O 2.86 | 1.71 | 0.09 | yes |
| whole | whole | −374.2712 | −349.0980 | −0.416 | C–O 1.16, C–O 1.17 | C–O 2.50, O–O 2.81 | 2.34 | 0.22 | yes, though still falling |
| whole | whole | −374.2471 | −349.0980 | −0.392 | C–O 1.16, C–O 1.17 | C–O 2.72, O–O 2.93 | 1.89 | 0.18 | yes |
| whole | whole | −374.2453 | −349.0980 | −0.390 | C–O 1.16, C–O 1.17 | C–O 2.72, O–O 2.91 | 1.88 | 0.21 | yes |
| whole | whole | −374.1890 | −349.0980 | −0.334 | C–O 1.16, C–O 1.16 | C–O 2.85, O–O 3.07 | 1.99 | 0.15 | yes |
| whole | whole | −374.0743 | −349.0980 | −0.219 | C–O 1.16, C–O 1.17 | O–Cs 3.32, C–Cs 3.92 | 2.55 | 0.53 | yes |
| whole | whole | −374.0390 | −349.0980 | −0.184 | C–O 1.16, C–O 1.17 | O–Cs 3.38, C–Cs 4.41 | 3.17 | 0.09 | yes |

#### CO

| Started | Ended | Energy (eV) | E_slab (eV) | Adsorption energy (eV) | Its bonds (Å) | Closest contacts (Å) | Height (Å) | Face's largest move (Å) | Counts |
| --- | --- | --- | --- | --- | --- | --- | --- | --- | --- |
| whole | whole | −365.3874 | −349.0980 | −0.250 | O–C 1.13 | C–O 2.49, O–O 2.93 | 1.83 | 0.16 | yes |
| whole | whole | −365.3584 | −349.0980 | −0.221 | O–C 1.13 | C–O 2.60, O–O 2.99 | 1.83 | 0.18 | yes |
| whole | whole | −365.3405 | −349.0980 | −0.203 | O–C 1.12 | C–O 3.07, O–O 3.37 | 1.74 | 0.07 | yes |
| whole | whole | −365.3331 | −349.0980 | −0.196 | O–C 1.13 | C–O 2.95, O–O 3.29 | 1.57 | 0.41 | yes |
| whole | whole | −365.3215 | −349.0980 | −0.184 | O–C 1.13 | C–O 2.64, O–O 3.14 | 1.39 | 0.07 | yes |
| whole | whole | −365.2960 | −349.0980 | −0.159 | O–C 1.13 | C–O 2.92, O–O 3.20 | 1.70 | 0.16 | yes |
| whole | whole | −365.2888 | −349.0980 | −0.151 | O–C 1.13 | C–O 2.83, O–O 3.25 | 2.69 | 0.08 | yes |
| whole | whole | −365.2681 | −349.0980 | −0.131 | O–C 1.13 | C–O 2.72, O–O 3.08 | 2.11 | 0.24 | yes |
| whole | whole | −365.2627 | −349.0980 | −0.125 | O–C 1.13 | C–O 2.69, O–O 3.15 | 1.95 | 0.15 | yes |
| whole | whole | −365.2388 | −349.0980 | −0.101 | O–C 1.13 | O–O 3.33, C–O 3.49 | 1.94 | 0.07 | yes |
| whole | whole | −365.2295 | −349.0980 | −0.092 | O–C 1.13 | C–O 2.90, O–O 3.31 | 2.04 | 0.13 | yes |
| whole | whole | −365.2115 | −349.0980 | −0.074 | O–C 1.13 | C–O 3.07, O–O 3.36 | 2.42 | 0.08 | yes |
| whole | whole | −365.1651 | −349.0980 | −0.028 | O–C 1.13 | O–Cs 3.93, C–O 4.33 | 3.16 | 0.17 | yes |
| whole | whole | −365.1168 | −349.0980 | 0.021 | O–C 1.13 | C–Cs 3.47, O–Cs 4.55 | 2.68 | 0.06 | yes |

#### NH₃

| Started | Ended | Energy (eV) | E_slab (eV) | Adsorption energy (eV) | Its bonds (Å) | Closest contacts (Å) | Height (Å) | Face's largest move (Å) | Counts |
| --- | --- | --- | --- | --- | --- | --- | --- | --- | --- |
| whole | whole | −370.5696 | −349.0980 | −0.695 | N–H 1.01, N–H 1.02, N–H 1.03 | H–O 2.02, N–Na 2.40 | 1.01 | 0.67 | yes |
| whole | whole | −370.5410 | −349.0980 | −0.666 | N–H 1.01, N–H 1.01, N–H 1.04 | H–O 1.81, N–O 2.83 | 1.33 | 0.21 | yes |
| whole | whole | −370.5204 | −349.0980 | −0.646 | N–H 1.01, N–H 1.02, N–H 1.03 | H–O 2.02, N–O 2.99 | 1.22 | 0.15 | yes |
| whole | whole | −370.5160 | −349.0980 | −0.641 | N–H 1.01, N–H 1.01, N–H 1.03 | H–O 1.94, N–O 2.95 | 1.34 | 0.14 | yes |
| whole | whole | −370.4565 | −349.0980 | −0.582 | N–H 1.01, N–H 1.02, N–H 1.03 | H–O 2.06, N–O 3.00 | 1.15 | 0.17 | yes |
| whole | whole | −370.4441 | −349.0980 | −0.569 | N–H 1.01, N–H 1.01, N–H 1.03 | H–O 1.90, N–O 2.90 | 1.41 | 0.79 | yes |
| whole | whole | −370.4206 | −349.0980 | −0.546 | N–H 1.01, N–H 1.02, N–H 1.02 | H–O 2.32, N–O 3.26 | 0.99 | 0.88 | yes |
| whole | whole | −370.4108 | −349.0980 | −0.536 | N–H 1.01, N–H 1.01, N–H 1.03 | H–O 1.88, N–O 2.88 | 1.76 | 0.71 | yes |
| whole | whole | −370.4037 | −349.0980 | −0.529 | N–H 1.01, N–H 1.01, N–H 1.03 | H–O 1.88, N–O 2.87 | 1.70 | 0.27 | yes |
| whole | whole | −370.3699 | −349.0980 | −0.495 | N–H 1.01, N–H 1.02, N–H 1.02 | H–O 2.16, N–O 3.01 | 1.62 | 0.16 | yes |
| whole | whole | −370.3206 | −349.0980 | −0.446 | N–H 1.01, N–H 1.01, N–H 1.03 | H–O 2.03, N–O 2.98 | 1.44 | 0.11 | yes |
| whole | whole | −370.3068 | −349.0980 | −0.432 | N–H 1.01, N–H 1.01, N–H 1.02 | H–O 2.17, N–O 3.13 | 1.66 | 0.57 | yes |
| whole | whole | −370.2115 | −349.0980 | −0.337 | N–H 1.01, N–H 1.01, N–H 1.01 | N–Cs 3.33, H–Cs 3.35 | 1.92 | 0.48 | yes |
| whole | whole | −370.0729 | −349.0980 | −0.198 | N–H 1.01, N–H 1.01, N–H 1.02 | H–O 1.95, N–O 2.97 | 2.20 | 0.10 | yes |

For the most strongly bound try, H₂O, E = −365.4466 − (−349.0980) − (−15.3019) = −1.047 eV.

### The check in DFT

These lowest tries are run as they are in r²SCAN+rVV10, with a dipole correction, a 600 eV cutoff and a 2×1×1 mesh. Forces remain, since DFT relaxes nothing here and the held atoms never moved. For the clean slab VASP printed:

```
       N       E                     dE             d eps       ncg     rms          rms(c)
DAV:   1    -0.103272997431E+04   -0.10327E+04   -0.12474E+01  1965   0.225E+01    0.566E+00
DAV:   2    -0.103279868138E+04   -0.68707E-01   -0.19259E+00  2625   0.821E+00    0.465E+00
DAV:   3    -0.103277111568E+04    0.27566E-01   -0.15359E-01  2640   0.298E+00    0.356E+00
DAV:   4    -0.103276018321E+04    0.10932E-01   -0.41018E-02  2520   0.103E+00    0.131E+00
DAV:   5    -0.103275797176E+04    0.22114E-02   -0.29603E-02  2580   0.134E+00    0.281E-01
DAV:   6    -0.103275824671E+04   -0.27495E-03   -0.71224E-03  2475   0.402E-01    0.218E-01
DAV:   7    -0.103275822433E+04    0.22379E-04   -0.42280E-04  1500   0.133E-01
   1 F= -.10327582E+04 E0= -.10327582E+04  d E =-.596627E-21

  FREE ENERGIE OF THE ION-ELECTRON SYSTEM (eV)
  ---------------------------------------------------
  free  energy   TOTEN  =     -1032.75822433 eV

  energy  without entropy=    -1032.75822433  energy(sigma->0) =    -1032.75822433

 dipolmoment           0.000000      0.000000      0.016547 electrons x Angstroem
```

With H₂O:

```
       N       E                     dE             d eps       ncg     rms          rms(c)
DAV:   1    -0.104883389261E+04   -0.10488E+04   -0.12861E+01  1965   0.230E+01    0.581E+00
DAV:   2    -0.104888771136E+04   -0.53819E-01   -0.19955E+00  2610   0.889E+00    0.444E+00
DAV:   3    -0.104885110401E+04    0.36607E-01   -0.21103E-01  2625   0.383E+00    0.323E+00
DAV:   4    -0.104884857395E+04    0.25301E-02   -0.43406E-02  2535   0.130E+00    0.175E+00
DAV:   5    -0.104884392396E+04    0.46500E-02   -0.27652E-02  2430   0.147E+00    0.279E-01
DAV:   6    -0.104884460945E+04   -0.68549E-03   -0.83359E-03  2580   0.390E-01    0.202E-01
DAV:   7    -0.104884459854E+04    0.10913E-04   -0.40258E-04  1635   0.111E-01
   1 F= -.10488446E+04 E0= -.10488446E+04  d E =-.454633E-32

  FREE ENERGIE OF THE ION-ELECTRON SYSTEM (eV)
  ---------------------------------------------------
  free  energy   TOTEN  =     -1048.84459854 eV

  energy  without entropy=    -1048.84459854  energy(sigma->0) =    -1048.84459854

 dipolmoment           0.000000      0.000000     -0.053373 electrons x Angstroem

 POSITION                                       TOTAL-FORCE (eV/Angst)
 -----------------------------------------------------------------------------------
      0.89239      4.40286     22.59732         0.006777      0.010922      0.024581
      8.58130      4.64002     21.45942        -0.038640      0.021002      0.035873
      0.68132      0.66266      9.11753         0.060710      0.023750      0.045722
      1.59597      6.29453      8.70226         0.022949      0.072284      0.029931
      1.31040      9.20243      9.99903        -0.023930      0.015488      0.009654
      3.90908      1.26780      9.28210        -0.050410      0.002592      0.033138
      4.05398      7.72761     10.06485        -0.010614      0.008977      0.023822
      2.11287     12.37377     11.28050         0.016861     -0.013154      0.052354
      1.96199      2.65160     11.15124        -0.010773      0.022387      0.067943
      1.67624      6.67358     11.65244        -0.025770      0.014013      0.057637
      7.13445     11.18336     11.54000         0.016156     -0.002366     -0.024320
      6.85232      2.73505     11.78765        -0.007335     -0.028599      0.029224
      7.19185      5.70745     12.45161         0.037152      0.135986     -0.152201
      4.63362     10.23604     13.10023         0.136190      0.037439     -0.144007
      4.73420      4.13507     13.43152        -0.040355     -0.011255     -0.049425
      7.39791      8.90266     13.56757        -0.033888     -0.044190     -0.019223
      6.77586     11.75367     14.62263         0.067509     -0.027439     -0.278835
      7.51888      3.64290     14.71786        -0.000140      0.010788     -0.152972
      1.40286      7.52379     14.83019        -0.013279     -0.027963      0.184320
      1.94660     12.18243     14.92542        -0.064254      0.035223      0.236849
      1.52383      2.26403     15.98048         0.032713      0.020090     -0.041697
      4.18754      7.03162     16.11653         0.038472     -0.018744      0.040119
      4.28813      0.93065     16.44782        -0.113489     -0.030423      0.122398
      1.72299      5.46797     17.12493         0.017887     -0.007777     -0.002147
      2.06834      8.44389     17.75060         0.023770      0.009566     -0.036177
      1.58596     12.73866     18.00247         0.005203     -0.014673     -0.020444
      7.30711      4.49845     17.96101         0.010412      0.027478     -0.058404
      6.89950      8.52672     18.36872        -0.007995     -0.001780     -0.047412
      6.60460     11.57820     18.25925        -0.027985     -0.013734     -0.041368
      4.86390      3.41755     19.43776        -0.008952     -0.024054     -0.028375
      4.99938      9.94215     20.27664         0.088050     -0.022932     -0.062028
      7.60445      1.94547     19.60812         0.009532     -0.039417     -0.016887
      7.17141      4.83079     20.93204         0.010946     -0.046456     -0.012066
      8.23170     10.48829     20.40391        -0.059069     -0.029201     -0.051895
      0.82358      4.63292     21.66907         0.039795     -0.022048     -0.012341
      0.34378     11.25088     10.16705        -0.035302     -0.020783     -0.001643
      0.01206      7.19032     13.08922         0.135644     -0.011494      0.088149
      0.14066      3.97637     16.45883        -0.045228     -0.009143     -0.034813
      8.39003     12.67463     19.37188         0.023604      0.051666      0.018153
      2.16481      7.50098     10.01005         0.019210     -0.062730     -0.044589
      2.22843      1.09334     10.10429         0.000549     -0.003532     -0.126996
      6.59288      4.04602     13.12364        -0.042564      0.016119     -0.081116
      6.49400     10.52297     13.22140         0.009443      0.046525     -0.376567
      2.42774      0.64373     16.32665        -0.068603     -0.047521      0.446203
      2.32887      7.12067     16.42442         0.010027     -0.053689      0.146850
      6.67167     10.08209     19.42860         0.007327      0.005045      0.137298
      6.73973      3.62892     19.54779        -0.054107      0.033090      0.048028
      6.69446      0.88913      9.65100        -0.007768     -0.011224     -0.033293
     -0.03706      4.31331      9.86634         0.014383     -0.013007      0.000070
      4.13195      4.35331     10.10266         0.018810      0.018428      0.018440
      4.09589     10.68243      9.92279         0.026065      0.004660      0.010298
      7.09886      8.00282     10.33659        -0.018339     -0.014631      0.040256
      1.75238     10.10186     12.92798         0.014705     -0.224479      0.334256
      4.41795      7.21980     13.11277        -0.065008      0.030938     -0.005862
      4.50530      0.84908     13.13329        -0.102241     -0.123307      0.156109
      0.13965      0.87761     13.15918        -0.006090      0.093802      0.041068
      1.85400      4.32512     13.54596        -0.061190      0.041033      0.007059
      7.06775      6.84157     16.00209         0.038338     -0.034150     -0.010533
      0.01307     10.28908     16.38887         0.020017     -0.084981     -0.030776
      4.41644     10.31761     16.41476         0.077451      0.109090     -0.152015
      4.50379      3.94689     16.43528         0.034238     -0.023282      0.001770
      7.16937      1.06483     16.62007        -0.013391      0.218914     -0.308825
      1.87086      3.16493     19.23272         0.027657      0.018829     -0.012893
      4.78440      0.44899     19.61870        -0.014283      0.019356     -0.013643
      4.75082      6.81473     19.48531        -0.023779     -0.033043     -0.013587
      0.18471      6.85075     19.60788        -0.024265      0.008253     -0.001592
      2.21278     10.24251     19.93903         0.000487      0.013474      0.013390
 -----------------------------------------------------------------------------------
    total drift:                                0.008677     -0.001314     -0.094611
```

For H₂O alone:

```
  FREE ENERGIE OF THE ION-ELECTRON SYSTEM (eV)
  ---------------------------------------------------
  free  energy   TOTEN  =       -15.06444121 eV

  energy  without entropy=      -15.06444121  energy(sigma->0) =      -15.06444121
```

So E = −1048.8446 − (−1032.7582) − (−15.0644) = −1.022 eV, against PET-MAD's −1.047. The largest force on the molecule's atoms is 0.06 eV/Å.

With H₂O, split:

```
       N       E                     dE             d eps       ncg     rms          rms(c)
DAV:   1    -0.104872921050E+04   -0.10487E+04   -0.13056E+01  1980   0.230E+01    0.580E+00
DAV:   2    -0.104877731356E+04   -0.48103E-01   -0.18441E+00  2595   0.893E+00    0.445E+00
DAV:   3    -0.104874406244E+04    0.33251E-01   -0.19540E-01  2610   0.370E+00    0.320E+00
DAV:   4    -0.104874136329E+04    0.26991E-02   -0.40914E-02  2520   0.119E+00    0.172E+00
DAV:   5    -0.104873715967E+04    0.42036E-02   -0.24777E-02  2430   0.135E+00    0.285E-01
DAV:   6    -0.104873790146E+04   -0.74180E-03   -0.74887E-03  2565   0.361E-01    0.179E-01
DAV:   7    -0.104873789656E+04    0.49045E-05   -0.18711E-04  1230   0.106E-01
   1 F= -.10487379E+04 E0= -.10487379E+04  d E =-.208446E-12

  FREE ENERGIE OF THE ION-ELECTRON SYSTEM (eV)
  ---------------------------------------------------
  free  energy   TOTEN  =     -1048.73789656 eV

  energy  without entropy=    -1048.73789656  energy(sigma->0) =    -1048.73789656

 dipolmoment           0.000000      0.000000     -0.109006 electrons x Angstroem

 POSITION                                       TOTAL-FORCE (eV/Angst)
 -----------------------------------------------------------------------------------
      7.15951      8.82473     21.74597         0.050606     -0.000239      0.050570
      5.16837      9.95441     21.33207        -0.081384     -0.031597      0.073975
      0.68132      0.66266      9.11753         0.058609      0.023999      0.041417
      1.59597      6.29453      8.70226         0.022029      0.068381      0.027378
      1.31040      9.20243      9.99903        -0.024328      0.014701      0.009118
      3.90908      1.26780      9.28210        -0.047205      0.004450      0.030023
      4.05398      7.72761     10.06485        -0.009322      0.006440      0.023780
      2.11287     12.37377     11.28050         0.016928     -0.012141      0.048829
      1.96199      2.65160     11.15124        -0.009864      0.027522      0.069103
      1.67624      6.67358     11.65244        -0.027205      0.010132      0.062892
      7.13445     11.18336     11.54000         0.019049      0.001533     -0.035574
      6.85232      2.73505     11.78765        -0.014508     -0.022004      0.029618
      7.19185      5.70745     12.45161         0.033360      0.133638     -0.151200
      4.63362     10.23604     13.10023         0.135136      0.035486     -0.159054
      4.73420      4.13507     13.43152        -0.062274     -0.010952      0.003855
      7.39791      8.90266     13.56757        -0.019521     -0.045383     -0.030800
      6.77586     11.75367     14.62263         0.082413     -0.047903     -0.290842
      7.51888      3.64290     14.71786        -0.007284      0.008131     -0.167991
      1.40286      7.52379     14.83019        -0.029395     -0.052005      0.208889
      1.94660     12.18243     14.92542        -0.082385      0.040955      0.234864
      1.52383      2.26403     15.98048         0.043600      0.043535     -0.016784
      4.18754      7.03162     16.11653        -0.006214     -0.039085      0.013736
      4.28813      0.93065     16.44782        -0.116290      0.045999      0.126517
      1.75587      5.46019     17.14098        -0.015915      0.005586     -0.021129
      2.05953      8.45088     17.74149         0.024499     -0.009097     -0.053940
      1.58967     12.73143     17.99498        -0.006593      0.010231     -0.029700
      7.23233      4.58918     17.90332         0.023310     -0.003276     -0.038186
      6.62676      8.67206     18.26893         0.017611     -0.027999     -0.082395
      6.50947     11.55924     18.41709         0.023917      0.025453     -0.053757
      5.09681      3.65728     19.78595         0.049518      0.005755     -0.025486
      5.09010     10.59303     20.61021         0.068264      0.024284     -0.057685
      7.62610      1.90284     19.36294         0.032711     -0.017848     -0.019174
      8.12264      4.53034     20.76799        -0.054407     -0.055252     -0.025273
      8.41244     10.56049     20.30296        -0.021229      0.000287     -0.050680
      6.60478      8.52308     21.01929        -0.031963     -0.056485     -0.017658
      0.34378     11.25088     10.16705        -0.036628     -0.020860      0.000290
      0.01206      7.19032     13.08922         0.128066     -0.008697      0.087113
      0.14066      3.97637     16.45883        -0.050032      0.036317      0.016775
      8.38800     12.67393     19.30752         0.025241      0.013294      0.030598
      2.16481      7.50098     10.01005         0.020876     -0.057700     -0.047819
      2.22843      1.09334     10.10429        -0.000129     -0.008377     -0.125174
      6.59288      4.04602     13.12364        -0.003358      0.006470     -0.082096
      6.49400     10.52297     13.22140         0.000585      0.037412     -0.356022
      2.42774      0.64373     16.32665        -0.042248      0.032025      0.357074
      2.32887      7.12067     16.42442         0.053030     -0.174126      0.147007
      6.75200     10.04780     19.56476        -0.026549      0.037967      0.080143
      6.98195      3.67333     19.55464        -0.079640      0.071264      0.107355
      6.69446      0.88913      9.65100        -0.007035     -0.012906     -0.033734
     -0.03706      4.31331      9.86634         0.014103     -0.013335     -0.002086
      4.13195      4.35331     10.10266         0.018724      0.018178      0.015609
      4.09589     10.68243      9.92279         0.027852      0.004837      0.011001
      7.09886      8.00282     10.33659        -0.018723     -0.012273      0.040972
      1.75238     10.10186     12.92798         0.020780     -0.220015      0.333687
      4.41795      7.21980     13.11277        -0.059422      0.042317     -0.002968
      4.50530      0.84908     13.13329        -0.099506     -0.133036      0.159579
      0.13965      0.87761     13.15918        -0.011079      0.091080      0.046426
      1.85400      4.32512     13.54596        -0.066749      0.037702     -0.001167
      7.06775      6.84157     16.00209         0.018265      0.059650     -0.026427
      0.01307     10.28908     16.38887        -0.146121     -0.054585      0.013548
      4.41644     10.31761     16.41476         0.261387      0.115286     -0.131707
      4.50379      3.94689     16.43528         0.069396     -0.052265      0.096604
      7.16937      1.06483     16.62007        -0.042070      0.017854     -0.421991
      1.80201      3.23610     19.37562         0.049387      0.046341     -0.025977
      4.84292      0.66237     19.61410        -0.013508     -0.017267     -0.004713
      4.79178      6.69121     19.37875        -0.040603      0.004228     -0.017465
      0.10788      6.98886     19.63286         0.008675      0.013333     -0.019214
      2.28473     10.39221     19.72674        -0.007241     -0.005345      0.027527
 -----------------------------------------------------------------------------------
    total drift:                                0.002598      0.008821     -0.148684
```

So E = −1048.7379 − (−1032.7582) − (−15.0644) = −0.915 eV, against PET-MAD's −0.895. The largest force on the molecule's atoms is 0.11 eV/Å.

With CO₂:

```
       N       E                     dE             d eps       ncg     rms          rms(c)
DAV:   1    -0.105867430885E+04   -0.10587E+04   -0.13572E+01  1995   0.232E+01    0.597E+00
DAV:   2    -0.105871057700E+04   -0.36268E-01   -0.17801E+00  2610   0.893E+00    0.471E+00
DAV:   3    -0.105868502773E+04    0.25549E-01   -0.15962E-01  2640   0.279E+00    0.365E+00
DAV:   4    -0.105867363467E+04    0.11393E-01   -0.44588E-02  2565   0.999E-01    0.125E+00
DAV:   5    -0.105867228518E+04    0.13495E-02   -0.27310E-02  2580   0.107E+00    0.262E-01
DAV:   6    -0.105867234093E+04   -0.55754E-04   -0.49250E-03  2505   0.359E-01    0.155E-01
DAV:   7    -0.105867231989E+04    0.21040E-04   -0.11147E-03  1995   0.131E-01    0.102E-01
DAV:   8    -0.105867232124E+04   -0.13446E-05   -0.79322E-05  1110   0.114E-01
   1 F= -.10586723E+04 E0= -.10586723E+04  d E =-.939045E-23

  FREE ENERGIE OF THE ION-ELECTRON SYSTEM (eV)
  ---------------------------------------------------
  free  energy   TOTEN  =     -1058.67232124 eV

  energy  without entropy=    -1058.67232124  energy(sigma->0) =    -1058.67232124

 dipolmoment           0.000000      0.000000      0.558464 electrons x Angstroem

 POSITION                                       TOTAL-FORCE (eV/Angst)
 -----------------------------------------------------------------------------------
      0.11740      4.09822     21.48645        -0.027214      0.106095     -0.086196
      0.68132      0.66266      9.11753         0.062343      0.026757      0.042859
      1.59597      6.29453      8.70226         0.023369      0.069653      0.031442
      1.31040      9.20243      9.99903        -0.023328      0.007827      0.003348
      3.90908      1.26780      9.28210        -0.050437      0.005939      0.031407
      4.05398      7.72761     10.06485        -0.011763      0.003070      0.022076
      2.11287     12.37377     11.28050         0.018511     -0.002480      0.035427
      1.96199      2.65160     11.15124        -0.008224      0.027081      0.057981
      1.67624      6.67358     11.65244        -0.025994      0.009832      0.055382
      7.13445     11.18336     11.54000         0.019231     -0.007761     -0.041380
      6.85232      2.73505     11.78765        -0.011959     -0.001593      0.054536
      7.19185      5.70745     12.45161         0.031297      0.117847     -0.137371
      4.63362     10.23604     13.10023         0.140009      0.026830     -0.168543
      4.73420      4.13507     13.43152        -0.042421     -0.010284      0.012691
      7.39791      8.90266     13.56757        -0.028957     -0.082088     -0.015093
      6.77586     11.75367     14.62263         0.072195     -0.061781     -0.325098
      7.51888      3.64290     14.71786        -0.025296      0.058496     -0.064194
      1.40286      7.52379     14.83019        -0.026239      0.007333      0.201035
      1.94660     12.18243     14.92542        -0.059575      0.045504      0.198463
      1.52383      2.26403     15.98048         0.075915      0.062493     -0.072952
      4.18754      7.03162     16.11653         0.059506     -0.046271      0.016667
      4.28813      0.93065     16.44782        -0.112116      0.083744      0.144527
      1.74687      5.44935     17.09196         0.009960     -0.006668      0.000505
      2.07112      8.42012     17.77734         0.016935     -0.027314     -0.099886
      1.58310     12.72962     17.99687         0.004083      0.006660     -0.046372
      7.46710      4.47351     18.13515         0.040214     -0.003095     -0.024567
      6.77181      8.51595     18.31592         0.020121     -0.014671     -0.066111
      6.55434     11.57044     18.24443         0.008154     -0.014560     -0.056441
      4.92882      3.70818     19.62178         0.026869      0.001742     -0.022657
      4.94936      9.94224     20.27278         0.098356      0.012216     -0.128874
      7.24775      1.70098     19.46168        -0.017513      0.010483     -0.063722
      7.54814      4.50045     21.11531        -0.042803      0.021302     -0.040699
      8.18776     10.40882     20.36360        -0.074217     -0.032953     -0.135777
      0.88287      5.05426     21.68302         0.044673      0.090830     -0.000850
      0.34124      2.88189     21.47172        -0.026768     -0.210980      0.021395
      0.34378     11.25088     10.16705        -0.034261     -0.021200      0.001174
      0.01206      7.19032     13.08922         0.141356     -0.002657      0.081872
      0.14066      3.97637     16.45883         0.037237     -0.053754      0.030430
      8.37833     12.65709     19.43454         0.008937      0.022003      0.034194
      2.16481      7.50098     10.01005         0.016321     -0.055018     -0.035440
      2.22843      1.09334     10.10429        -0.003316     -0.016928     -0.110991
      6.59288      4.04602     13.12364        -0.033341      0.016240     -0.149213
      6.49400     10.52297     13.22140        -0.006016      0.076841     -0.337225
      2.42774      0.64373     16.32665        -0.186215     -0.161413      0.496021
      2.32887      7.12067     16.42442        -0.010803     -0.034225      0.108577
      6.60943     10.06668     19.39623         0.001869     -0.006912      0.230270
      6.78874      3.50090     19.59800        -0.075354     -0.014402      0.085443
      6.69446      0.88913      9.65100        -0.006837     -0.015176     -0.027498
     -0.03706      4.31331      9.86634         0.020989     -0.013004      0.002598
      4.13195      4.35331     10.10266         0.014163      0.016523      0.017836
      4.09589     10.68243      9.92279         0.026322      0.005924      0.020323
      7.09886      8.00282     10.33659        -0.019063     -0.009550      0.038515
      1.75238     10.10186     12.92798         0.021865     -0.211907      0.342792
      4.41795      7.21980     13.11277        -0.070756      0.048085     -0.011282
      4.50530      0.84908     13.13329        -0.103552     -0.143017      0.162310
      0.13965      0.87761     13.15918        -0.005964      0.079643      0.059782
      1.85400      4.32512     13.54596        -0.067775      0.040443      0.002973
      7.06775      6.84157     16.00209         0.022742     -0.005960      0.006699
      0.01307     10.28908     16.38887         0.017121     -0.049895      0.040590
      4.41644     10.31761     16.41476         0.036059      0.111481     -0.147414
      4.50379      3.94689     16.43528         0.096317     -0.014007     -0.003400
      7.16937      1.06483     16.62007         0.009661      0.053633     -0.425159
      2.06841      3.20855     19.20293         0.018285      0.044800      0.043413
      4.67164      0.36397     19.65459         0.009281      0.016365      0.015133
      4.56835      6.88336     19.45779        -0.016092     -0.024673      0.015830
      0.11111      6.91450     19.60339        -0.016472     -0.003260      0.029047
      2.16027     10.17065     20.05085         0.000371      0.045745      0.048842
 -----------------------------------------------------------------------------------
    total drift:                               -0.002616      0.015366     -0.018260
```

For CO₂ alone:

```
  FREE ENERGIE OF THE ION-ELECTRON SYSTEM (eV)
  ---------------------------------------------------
  free  energy   TOTEN  =       -25.19075556 eV

  energy  without entropy=      -25.19075556  energy(sigma->0) =      -25.19075556
```

So E = −1058.6723 − (−1032.7582) − (−25.1908) = −0.723 eV, against PET-MAD's −0.840. The largest force on the molecule's atoms is 0.21 eV/Å.

With NH₃:

```
       N       E                     dE             d eps       ncg     rms          rms(c)
DAV:   1    -0.105367624511E+04   -0.10537E+04   -0.12959E+01  1995   0.230E+01    0.583E+00
DAV:   2    -0.105372226531E+04   -0.46020E-01   -0.19429E+00  2610   0.879E+00    0.463E+00
DAV:   3    -0.105369106263E+04    0.31203E-01   -0.18075E-01  2640   0.318E+00    0.352E+00
DAV:   4    -0.105368120273E+04    0.98599E-02   -0.42906E-02  2505   0.995E-01    0.125E+00
DAV:   5    -0.105367951610E+04    0.16866E-02   -0.29491E-02  2595   0.127E+00    0.251E-01
DAV:   6    -0.105367964988E+04   -0.13378E-03   -0.64688E-03  2490   0.389E-01    0.204E-01
DAV:   7    -0.105367959240E+04    0.57479E-04   -0.52594E-04  1560   0.138E-01
   1 F= -.10536796E+04 E0= -.10536796E+04  d E =-.253533E-16

  FREE ENERGIE OF THE ION-ELECTRON SYSTEM (eV)
  ---------------------------------------------------
  free  energy   TOTEN  =     -1053.67959240 eV

  energy  without entropy=    -1053.67959240  energy(sigma->0) =    -1053.67959240

 dipolmoment           0.000000      0.000000     -0.065775 electrons x Angstroem

 POSITION                                       TOTAL-FORCE (eV/Angst)
 -----------------------------------------------------------------------------------
      0.22418     12.73801     22.61832         0.096166      0.008565      0.115392
      8.16057      0.62411     21.55758        -0.089430      0.059694     -0.020557
      8.24303     11.74881     21.55265        -0.014986     -0.078046     -0.020488
     -0.09358     12.67607     21.66169         0.064225     -0.006317     -0.083601
      0.68132      0.66266      9.11753         0.067911      0.023333      0.051197
      1.59597      6.29453      8.70226         0.024402      0.075288      0.031984
      1.31040      9.20243      9.99903        -0.021221      0.013993      0.011193
      3.90908      1.26780      9.28210        -0.057311     -0.000565      0.037960
      4.05398      7.72761     10.06485        -0.018434      0.010746      0.022011
      2.11287     12.37377     11.28050         0.015524     -0.007432      0.052025
      1.96199      2.65160     11.15124        -0.010647      0.011270      0.063714
      1.67624      6.67358     11.65244        -0.023706      0.019118      0.047562
      7.13445     11.18336     11.54000         0.011214      0.003234     -0.007686
      6.85232      2.73505     11.78765        -0.007870     -0.040491      0.018678
      7.19185      5.70745     12.45161         0.034453      0.128881     -0.166768
      4.63362     10.23604     13.10023         0.142623      0.049572     -0.129590
      4.73420      4.13507     13.43152        -0.039791     -0.016317     -0.063331
      7.39791      8.90266     13.56757        -0.044172     -0.001504     -0.039709
      6.77586     11.75367     14.62263         0.056140     -0.002335     -0.232697
      7.51888      3.64290     14.71786         0.008491     -0.033441     -0.209581
      1.40286      7.52379     14.83019         0.002423     -0.052218      0.178524
      1.94660     12.18243     14.92542        -0.066295      0.058982      0.269091
      1.52383      2.26403     15.98048        -0.004434     -0.002575      0.048830
      4.18754      7.03162     16.11653         0.017710      0.012329      0.024690
      4.28813      0.93065     16.44782        -0.059397     -0.052453      0.098410
      1.74258      5.46083     17.13280         0.002462     -0.001889      0.006729
      2.06075      8.44485     17.75028         0.027650      0.008426     -0.044834
      1.62618     12.74422     18.00538         0.011488      0.004292     -0.003194
      7.22210      4.47148     17.87254         0.006719     -0.000239     -0.050549
      6.83632      8.57562     18.26525        -0.027257     -0.036225     -0.061496
      6.89797     11.61647     18.46337         0.003103      0.047448     -0.032415
      4.82899      3.48802     19.49410         0.024639      0.002959     -0.049909
      4.87136     10.02992     20.07884         0.057609     -0.002479     -0.062955
      7.56517      2.01377     19.61926        -0.009662     -0.005640     -0.025489
      7.29720      4.92452     20.84056        -0.038631     -0.040782     -0.049026
      8.06119      9.92064     20.71565        -0.087355      0.021948     -0.070140
      0.34378     11.25088     10.16705        -0.034049     -0.022292     -0.004041
      0.01206      7.19032     13.08922         0.128686     -0.016267      0.098925
      0.14066      3.97637     16.45883        -0.085379      0.054470     -0.054874
      8.74712      0.15780     19.27894        -0.016089      0.004869      0.075847
      2.16481      7.50098     10.01005         0.018156     -0.069300     -0.033532
      2.22843      1.09334     10.10429        -0.000350      0.000085     -0.128965
      6.59288      4.04602     13.12364        -0.030570      0.031714     -0.046484
      6.49400     10.52297     13.22140         0.018734     -0.011052     -0.404593
      2.42774      0.64373     16.32665         0.143190      0.052273      0.180034
      2.32887      7.12067     16.42442        -0.140080     -0.046498      0.273662
      6.65445     10.02731     19.47173         0.003831     -0.045820      0.145645
      6.71898      3.71471     19.54201        -0.023703      0.033462      0.095230
      6.69446      0.88913      9.65100        -0.008166     -0.008378     -0.028060
     -0.03706      4.31331      9.86634         0.013033     -0.011527      0.005907
      4.13195      4.35331     10.10266         0.019787      0.020356      0.024592
      4.09589     10.68243      9.92279         0.026208      0.003114      0.012732
      7.09886      8.00282     10.33659        -0.018875     -0.018741      0.046185
      1.75238     10.10186     12.92798         0.010346     -0.234594      0.330462
      4.41795      7.21980     13.11277        -0.057751      0.021974      0.000574
      4.50530      0.84908     13.13329        -0.100436     -0.113035      0.143839
      0.13965      0.87761     13.15918        -0.008245      0.100778      0.025257
      1.85400      4.32512     13.54596        -0.058442      0.049632      0.007086
      7.06775      6.84157     16.00209         0.069744     -0.063930     -0.037626
      0.01307     10.28908     16.38887         0.007225     -0.129529     -0.049194
      4.41644     10.31761     16.41476         0.102287      0.057872     -0.031010
      4.50379      3.94689     16.43528         0.038917     -0.020885     -0.004653
      7.16937      1.06483     16.62007        -0.059329      0.204271     -0.288519
      1.83502      3.25890     19.26880         0.023026      0.021545     -0.019047
      4.82614      0.47572     19.57462        -0.017331     -0.011609      0.022939
      4.70066      6.86187     19.37356        -0.034719     -0.015192     -0.006791
      0.11424      6.96709     19.74037        -0.007518      0.019595     -0.007934
      2.06151     10.37273     19.93897         0.023505     -0.016492      0.002431
 -----------------------------------------------------------------------------------
    total drift:                                0.004071     -0.000756     -0.051541
```

For NH₃ alone:

```
  FREE ENERGIE OF THE ION-ELECTRON SYSTEM (eV)
  ---------------------------------------------------
  free  energy   TOTEN  =       -20.19720939 eV

  energy  without entropy=      -20.19720939  energy(sigma->0) =      -20.19720939
```

So E = −1053.6796 − (−1032.7582) − (−20.1972) = −0.724 eV, against PET-MAD's −0.695. The largest force on the molecule's atoms is 0.15 eV/Å.

### Result

| Molecule | PET-MAD (eV) | DFT at that geometry, where checked (eV) | Closest contacts (Å) |
| --- | --- | --- | --- |
| H₂O | −1.05 | −1.02 | H–O 1.52, O–O 2.54 |
| H₂O, split | −0.90 | −0.92 | H–O 0.97, O–Sb 2.11 |
| CO₂ | −0.84 | −0.72 | C–O 1.45, O–O 2.25 |
| NH₃ | −0.69 | −0.72 | H–O 2.02, N–Na 2.40 |
| CO | −0.25 |  | C–O 2.49, O–O 2.93 |

DFT differs from PET-MAD by +0.02, −0.02, +0.12 and −0.03 eV. The largest in size, 0.12 eV, is taken as PET-MAD's error bar for the molecules that were checked.

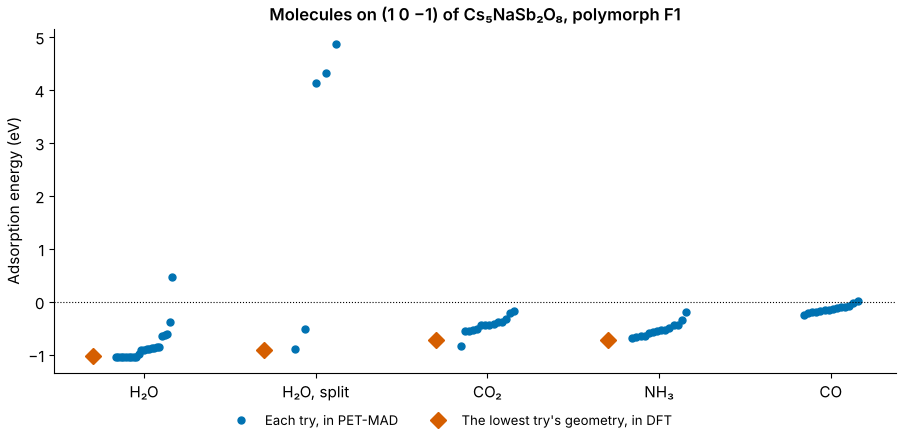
The adsorption energy at the end of each try that counts. Below zero the molecule is bound.

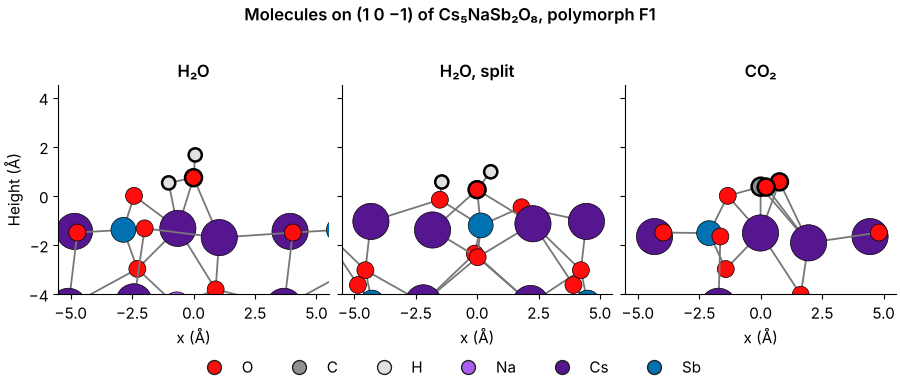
The geometries of the most strongly bound molecules in PET-MAD, seen along y, with a slice of the slab 7.2 Å deep. The molecule's atoms have heavy outlines and are drawn in front, and heights are from the face's outermost atom, which can lie outside the slice.

### Limits

These are static energies at 0 K for one molecule in each cell, with no zero-point energy or entropy. No barrier to splitting was calculated, and a search from random starts can miss the lowest site. Molecules with a spin, such as O₂, were left out, as PET-MAD has none.
